# Simulated properties of CsRbAgBrF2, polymorph F1

The nominal charges in CsRbAgBrF2 are Cs +1, Rb +1, Ag +1, Br -1 and F -1. A structure search gave the polymorphs and their orderings their names. “The learned potential” is the interatomic potential of that search. PET-MAD and PET-OMat are open learned potentials, and are named wherever they're used. Our DFT code, like VASP, is a plane-wave DFT code. These logs supplement a report on the compound, whose other calculations supply the inputs that aren't derived here.

S1, one ordering of polymorph F1, as relaxed in r²SCAN+rVV10 with no U, in fractional coordinates:
Pmmn (origin choice 1); a 4.346, b 6.578, c 10.457, α 90.0, β 90.0, γ 90.0
Cs 2a 0.000 0.000 0.775
Rb 2b 0.000 0.500 0.558
Ag 2a 0.000 0.000 0.189
Br 2b 0.000 0.500 0.948
F 4e 0.000 0.757 0.353
Cs has 8 Br/F at 3.06–3.75 Å; Rb has 6 F at 2.73–2.85 Å; Ag has 4 Br/F at 2.34–2.60 Å.
By those neighbours, the Cs polyhedra share corners, edges and faces with one another and form sheets; the Rb polyhedra share edges with one another and form sheets; the Ag polyhedra share corners with one another and form chains. All the bonds between cations and anions together form a three-dimensional network.

A calculation below may use another cell or other axes, or relax the structure again.

## Elastic constants of CsRbAgBrF2, polymorph F1

The elastic tensor says how hard the crystal is to deform in each way, and so whether it is mechanically stable, how stiff a polycrystal or a film of it would be, and how fast sound travels in it. It is found here by straining the cell a little, relaxing the atoms and reading the stress.

The values are for this polymorph's structure S1.

### The set-up

The calculations are in VASP, with the projector augmented-wave method, plane waves up to 600 eV and r²SCAN+rVV10. The cell has 12 atoms, and its k-mesh is 4×3×2, centred on Γ. There is no spin polarisation or spin–orbit coupling. Every distorted cell keeps that mesh and the same Fourier grids, of which the finer is 64×96×150, so that the errors of the grids cancel between cells. VASP calculates one fixed geometry at a time, which is called a point, and a quasi-Newton optimiser outside it moves the atoms between points, with a first guess at the curvatures that it corrects as it goes. The first point of a run starts from rough orbitals in PBE.

The cell had already been relaxed, and the atoms were now relaxed again within it. A soft crystal's stress depends strongly on where its atoms sit, so the limit on forces is 3 meV/Å, or 6 after eight points. VASP's input for the last of these points was:

```
ENCUT = 600
PREC = Normal
LASPH = True
GGA_COMPAT = False
LMAXMIX = 6
LREAL = False
ISIF = 2
ALGO = Normal
EDIFF = 6e-07
NELM = 100
NELMIN = 5
NBANDS = 69
ISMEAR = 0
SIGMA = 0.03
NGXF = 64
NGYF = 96
NGZF = 150
NGX = 30
NGY = 48
NGZ = 72
AMIX = 0.4
AMIX_MAG = 0.6
BMIX_MAG = 0.3
AMIN = 0.1
METAGGA = R2SCAN
LUSE_VDW = True
IVDW_NL = 2
BPARAM = 11.95
CPARAM = 0.0093
```

At the first point the electrons settled in these cycles, whose columns are the step, the energy in eV, its change, the change of the band energy, the number of evaluations, and the residuals of the orbitals and of the density:

```
DAV:   1    -0.184483415570E+03   -0.18448E+03   -0.65729E+00  2808   0.228E+01    0.888E+00
DAV:   2    -0.184281996065E+03    0.20142E+00   -0.13617E+00  2632   0.758E+00    0.664E+00
DAV:   3    -0.184049259601E+03    0.23274E+00   -0.61754E-01  3032   0.827E+00    0.776E+00
DAV:   4    -0.184084899978E+03   -0.35640E-01   -0.15656E-01  2512   0.374E+00    0.287E+00
DAV:   5    -0.184065179994E+03    0.19720E-01   -0.25916E-02  3176   0.113E+00    0.266E+00
DAV:   6    -0.184037445552E+03    0.27734E-01   -0.24663E-02  3040   0.203E+00    0.104E+00
DAV:   7    -0.184018933430E+03    0.18512E-01   -0.40846E-02  2968   0.172E+00    0.623E+00
DAV:   8    -0.184017622947E+03    0.13105E-02   -0.11097E-02  2680   0.776E-01    0.496E+00
DAV:   9    -0.184016874208E+03    0.74874E-03   -0.82346E-03  3064   0.751E-01    0.479E-01
DAV:  10    -0.184016986021E+03   -0.11181E-03   -0.13723E-03  2792   0.191E-01    0.849E-01
DAV:  11    -0.184017028982E+03   -0.42961E-04   -0.75565E-05  3192   0.521E-02    0.684E-01
DAV:  12    -0.184017610536E+03   -0.58155E-03   -0.46570E-03  2952   0.559E-01    0.470E+00
DAV:  13    -0.184017049294E+03    0.56124E-03   -0.42662E-03  2792   0.440E-01    0.210E-01
DAV:  14    -0.184017048300E+03    0.99422E-06   -0.36692E-04  2696   0.161E-01    0.171E-01
DAV:  15    -0.184017045504E+03    0.27957E-05   -0.93705E-05  3008   0.774E-02    0.678E-02
DAV:  16    -0.184017041523E+03    0.39813E-05   -0.21298E-05  2944   0.380E-02    0.223E-01
DAV:  17    -0.184017041652E+03   -0.12910E-06   -0.24673E-06  2008   0.169E-02 
```

For each point the next listing has VASP's last cycle, its energy in eV and its stress, and then the largest force. The stress is in kbar, in the order xx, yy, zz, xy, yz, zx, and is positive in compression. Below, stresses are multiplied by −0.1, to be in GPa and positive in tension, and are put in the order xx, yy, zz, yz, xz, xy.

```
point 1
DAV:  17    -0.184017041652E+03   -0.12910E-06   -0.24673E-06  2008   0.169E-02 
   1 F= -.18401704E+03 E0= -.18401704E+03  d E =-.724266E-12
  in kB       -2.3050214     -2.1431163     -2.3052563      0.0000000      0.0000000      0.0000000
  largest force 19.9 meV/Å
point 2
DAV:   9    -0.184017233521E+03    0.35248E-07   -0.62173E-07  1160   0.904E-03 
   1 F= -.18401723E+03 E0= -.18401723E+03  d E =-.113472E-97
  in kB       -1.9069457     -2.1443829     -2.3188587      0.0000000      0.0000000      0.0000000
  largest force 6.4 meV/Å
point 3
DAV:   8    -0.184017224260E+03   -0.45453E-07   -0.64286E-07  1152   0.126E-02 
   1 F= -.18401722E+03 E0= -.18401722E+03  d E =-.147093E-97
  in kB       -1.8968783     -2.0409526     -2.2093783      0.0000000      0.0000000      0.0000000
  largest force 11.6 meV/Å
point 4
DAV:   7    -0.184017233235E+03    0.50020E-06   -0.40760E-06  2120   0.241E-02 
   1 F= -.18401723E+03 E0= -.18401723E+03  d E =-.507097E-98
  in kB       -1.9342611     -2.1211787     -2.3014523      0.0000000      0.0000000      0.0000000
  largest force 3.8 meV/Å
point 5
DAV:   6    -0.184017230269E+03   -0.41706E-07   -0.17264E-06  1432   0.121E-02 
   1 F= -.18401723E+03 E0= -.18401723E+03  d E =-.569324E-98
  in kB       -1.9624932     -2.1014544     -2.2686376      0.0000000      0.0000000      0.0000000
  largest force 2.6 meV/Å
point 6
DAV:   8    -0.184017189868E+03   -0.25004E-06   -0.17209E-06  1552   0.985E-03 
   1 F= -.18401719E+03 E0= -.18401719E+03  d E =-.805920E-98
  in kB       -1.9689122     -1.9495778     -2.0672438      0.0000000      0.0000000      0.0000000
  largest force 4.4 meV/Å
point 7
DAV:   6    -0.184017218946E+03    0.29487E-06   -0.38608E-06  2072   0.217E-02 
   1 F= -.18401722E+03 E0= -.18401722E+03  d E =-.667739E-98
  in kB       -1.9550594     -2.0505061     -2.1929699      0.0000000      0.0000000      0.0000000
  largest force 10.8 meV/Å
point 8
DAV:   7    -0.184017228744E+03    0.17695E-07   -0.98010E-07  1224   0.971E-03 
   1 F= -.18401723E+03 E0= -.18401723E+03  d E =-.708433E-98
  in kB       -1.9352864     -2.0781187     -2.2370681      0.0000000      0.0000000      0.0000000
  largest force 2.7 meV/Å
```

The last point's cell, and its atoms' positions in Å and forces in eV/Å, follow. The atoms are in the order 4 F, 2 Br, 2 Rb, 2 Ag and 2 Cs.

```
  volume of cell :      298.96
      direct lattice vectors                 reciprocal lattice vectors
     4.346323000  0.000000000  0.000000000     0.230079541  0.000000000  0.000000000
     0.000000000  6.577723000  0.000000000     0.000000000  0.152028293  0.000000000
     0.000000000  0.000000000 10.457300000     0.000000000  0.000000000  0.095626978

 POSITION                                       TOTAL-FORCE (eV/Angst)
 -----------------------------------------------------------------------------------
      0.00000      4.98260      3.69122         0.000000     -0.001203      0.000787
      0.00000      1.59513      3.69122         0.000000      0.001203      0.000787
      2.17316      1.69374      6.76608        -0.000000     -0.001203     -0.000787
      2.17316      4.88399      6.76608         0.000000      0.001203     -0.000787
      0.00000      3.28886      9.90782         0.000000      0.000000     -0.000211
      2.17316      0.00000      0.54948         0.000000      0.000000      0.000211
      0.00000      3.28886      5.82974         0.000000      0.000000      0.000313
      2.17316      0.00000      4.62756         0.000000      0.000000     -0.000313
      0.00000      0.00000      1.97326         0.000000      0.000000     -0.002719
      2.17316      3.28886      8.48404         0.000000      0.000000      0.002719
      0.00000      0.00000      8.10358         0.000000      0.000000      0.000080
      2.17316      3.28886      2.35372         0.000000      0.000000     -0.000080
 -----------------------------------------------------------------------------------
    total drift:                                0.000000      0.000000      0.000000
```

This is the unstrained structure of polymorph F1. Reduced by its symmetry, with the conventional cell in Å and degrees and one atom of each site, it is:

```
Pmmn (origin choice 1); a 4.346, b 6.578, c 10.457, α 90.0, β 90.0, γ 90.0
Cs 2a 0.000 0.000 0.775
Rb 2b 0.000 0.500 0.557
Ag 2a 0.000 0.000 0.189
Br 2b 0.000 0.500 0.947
F 4e 0.000 0.757 0.353
Cs has 8 Br/F at 3.06–3.75 Å; Rb has 6 F at 2.73–2.85 Å; Ag has 4 Br/F at 2.34–2.60 Å.
```

Tensors and directions refer to the frame that has x along a, y along b and z along c. In it the conventional cell's vectors, in Å, are:

```
a = 4.3463 0.0000 0.0000
b = 0.0000 6.5777 0.0000
c = 0.0000 0.0000 10.4573
```

### The strained cells

Hooke's law in Voigt's notation is σ = C ε, where the indices 1 to 6 stand for xx, yy, zz, yz, xz and xy, and a shear is the engineering strain, twice the tensor's entry. The symmetry of this cell leaves 9 independent constants. Each strain gives six stresses, and 3 strains fix them all. Each is taken with both signs, and half the difference of the two stresses is used, which cancels the stress at rest and the term of second order. In each run the first point has the atoms carried along by the strain, and the later ones relax them at a fixed cell. The last geometry is calculated again, from its own orbitals, since the stress settles later than the energy. The forces' change between such repeats is their noise, and can take them a little over the limit.

Strain 1 is ε₁ = 1%, ε₄ = 1.5%.

```
point 1
DAV:  21    -0.184008379608E+03   -0.49524E-06   -0.17433E-06  1576   0.829E-03
   1 F= -.18400838E+03 E0= -.18400838E+03  d E =-.612636E-99
  in kB      -8.25523    -3.28884    -5.36948     0.00000    -2.42138     0.00000
  largest force 66.9 meV/Å
point 2
DAV:  15    -0.184011578918E+03   -0.42637E-08   -0.56400E-07  1128   0.135E-02
   1 F= -.18401158E+03 E0= -.18401158E+03  d E =-.331705E-18
  in kB      -6.93649    -3.27941    -5.09758     0.00000    -0.90194     0.00000
  largest force 8.0 meV/Å
point 3
DAV:   9    -0.184011617835E+03    0.56891E-07   -0.65165E-07  1232   0.793E-03
   1 F= -.18401162E+03 E0= -.18401162E+03  d E =-.228294E-18
  in kB      -6.95227    -3.39282    -5.27545     0.00000    -0.88644     0.00000
  largest force 2.6 meV/Å
point 4
DAV:   9    -0.184011625191E+03   -0.29783E-06   -0.42821E-06  1824   0.151E-02
   1 F= -.18401163E+03 E0= -.18401163E+03  d E =-.174084E-18
  in kB      -6.92881    -3.48371    -5.38915     0.00000    -0.99622     0.00000
  largest force 5.5 meV/Å
point 5
DAV:   7    -0.184011638083E+03    0.41656E-06   -0.54440E-06  2104   0.251E-02
   1 F= -.18401164E+03 E0= -.18401164E+03  d E =-.178392E-18
  in kB      -6.96438    -3.44208    -5.33050     0.00000    -0.98428     0.00000
  largest force 4.0 meV/Å
point 6
DAV:  11    -0.184010681142E+03   -0.46920E-06   -0.23817E-06  1824   0.208E-02
   1 F= -.18401068E+03 E0= -.18401068E+03  d E =-.164312E-18
  in kB      -7.09506    -2.82451    -4.51004     0.00000    -0.76810     0.00000
  largest force 30.5 meV/Å
point 7
DAV:  13    -0.184011629209E+03    0.27802E-06   -0.18093E-06  1480   0.115E-02
   1 F= -.18401163E+03 E0= -.18401163E+03  d E =-.167519E-18
  in kB      -6.96277    -3.35758    -5.21849     0.00000    -0.96921     0.00000
  largest force 1.4 meV/Å
point 8
DAV:   5    -0.184011629273E+03   -0.31469E-09   -0.96243E-08  1080   0.285E-03
   1 F= -.18401163E+03 E0= -.18401163E+03  d E =-.166622E-18
  in kB      -6.96928    -3.36741    -5.22486     0.00000    -0.96764     0.00000
  largest force 3.8 meV/Å
```

The last point's cell, positions and forces are:

```
  volume of cell :      301.94
      direct lattice vectors                 reciprocal lattice vectors
     4.389786200  0.000000000  0.000000000     0.227801527  0.000000000  0.000000000
     0.000000000  6.577723000  0.049332900     0.000000000  0.152036845 -0.001140276
     0.000000000  0.078429700 10.457300000     0.000000000 -0.000717242  0.095632358

 POSITION                                       TOTAL-FORCE (eV/Angst)
 -----------------------------------------------------------------------------------
      0.00000      5.02520      3.72595        -0.000000      0.000290      0.000519
      0.00000      1.63663      3.70414        -0.000000     -0.000323     -0.000636
      2.19489      1.73066      6.77783         0.000000      0.000323      0.000636
      2.19489      4.91981      6.80535         0.000000     -0.000290     -0.000519
      0.00000      3.34772      9.91621        -0.000000      0.000034     -0.000089
      2.19489      0.01957      0.56576         0.000000     -0.000034      0.000089
      0.00000      3.32925      5.85908         0.000000     -0.000048      0.000096
      2.19489      0.03804      4.62289        -0.000000      0.000048     -0.000096
      0.00000      0.06257      1.96909        -0.000000     -0.001439     -0.003537
      2.19489      3.30472      8.51288         0.000000      0.001439      0.003537
      0.00000      6.61444      8.15213         0.000000      0.000165     -0.000130
      2.19489      3.33057      2.37917         0.000000     -0.000165      0.000130
 -----------------------------------------------------------------------------------
    total drift:                                0.000000      0.000000      0.000000
```

Strain 1 reversed is ε₁ = −1%, ε₄ = −1.5%.

```
point 1
DAV:  16    -0.184006885337E+03    0.14224E-06   -0.45848E-07  1224   0.615E-03
   1 F= -.18400689E+03 E0= -.18400689E+03  d E =-.100209E-23
  in kB       4.94825    -0.51110     1.39781     0.00000     2.52732     0.00000
  largest force 76.0 meV/Å
point 2
DAV:  15    -0.184010515401E+03    0.13246E-07   -0.41716E-07  1152   0.141E-02
   1 F= -.18401052E+03 E0= -.18401052E+03  d E =-.115527E-14
  in kB       3.15955    -0.48961     0.93052     0.00000     0.76577     0.00000
  largest force 6.7 meV/Å
point 3
DAV:   9    -0.184010561702E+03   -0.17583E-06   -0.17178E-06  1336   0.108E-02
   1 F= -.18401056E+03 E0= -.18401056E+03  d E =-.234635E-14
  in kB       3.21448    -0.49627     0.88012     0.00000     0.76701     0.00000
  largest force 5.8 meV/Å
point 4
DAV:  18    -0.184008232037E+03   -0.45976E-06   -0.35550E-06  2168   0.220E-02
   1 F= -.18400823E+03 E0= -.18400823E+03  d E =-.136777E-12
  in kB       3.65713    -0.57187     0.60900     0.00000     1.30193     0.00000
  largest force 46.4 meV/Å
point 5
DAV:  12    -0.184010565362E+03    0.54198E-06   -0.92637E-07  1472   0.134E-02
   1 F= -.18401057E+03 E0= -.18401057E+03  d E =-.334965E-14
  in kB       3.27431    -0.50941     0.89049     0.00000     0.84576     0.00000
  largest force 7.7 meV/Å
point 6
DAV:   8    -0.184010568017E+03   -0.56423E-07   -0.54585E-07  1152   0.102E-02
   1 F= -.18401057E+03 E0= -.18401057E+03  d E =-.253429E-14
  in kB       3.22125    -0.51267     0.87194     0.00000     0.79884     0.00000
  largest force 7.7 meV/Å
point 7
DAV:  12    -0.184009936948E+03   -0.28836E-06   -0.25881E-06  1488   0.114E-02
   1 F= -.18400994E+03 E0= -.18400994E+03  d E =-.385628E-14
  in kB       3.35618    -0.60195     0.86159     0.00000     1.41017     0.00000
  largest force 20.4 meV/Å
point 8
DAV:  11    -0.184010430085E+03    0.26950E-06   -0.18030E-06  1512   0.167E-02
   1 F= -.18401043E+03 E0= -.18401043E+03  d E =-.357584E-14
  in kB       3.28660    -0.57008     0.86144     0.00000     1.18083     0.00000
  largest force 13.2 meV/Å
point 9
DAV:  10    -0.184010572458E+03    0.29198E-07   -0.77984E-07  1216   0.115E-02
   1 F= -.18401057E+03 E0= -.18401057E+03  d E =-.262101E-14
  in kB       3.18443    -0.55955     0.84739     0.00000     0.91800     0.00000
  largest force 14.6 meV/Å
point 10
DAV:  13    -0.184008286668E+03    0.29855E-06   -0.49441E-06  2240   0.299E-02
   1 F= -.18400829E+03 E0= -.18400829E+03  d E =-.277087E-14
  in kB       3.41835    -0.41764     1.00036     0.00000     2.25635     0.00000
  largest force 42.0 meV/Å
point 11
DAV:  14    -0.184010434711E+03    0.83357E-07   -0.29398E-06  1928   0.266E-02
   1 F= -.18401043E+03 E0= -.18401043E+03  d E =-.285604E-14
  in kB       3.28325    -0.55102     0.90605     0.00000     1.23112     0.00000
  largest force 13.6 meV/Å
point 12
DAV:   9    -0.184010529019E+03    0.22830E-06   -0.42790E-06  1944   0.258E-02
   1 F= -.18401053E+03 E0= -.18401053E+03  d E =-.248255E-14
  in kB       3.25767    -0.52103     0.91846     0.00000     1.07212     0.00000
  largest force 8.8 meV/Å
point 13
DAV:   8    -0.184010556179E+03   -0.95737E-07   -0.54851E-07  1184   0.946E-03
   1 F= -.18401056E+03 E0= -.18401056E+03  d E =-.241667E-14
  in kB       3.21742    -0.54297     0.88875     0.00000     1.01460     0.00000
  largest force 1.0 meV/Å
point 14
DAV:   5    -0.184010556163E+03    0.21224E-07   -0.82858E-08  1032   0.398E-03
   1 F= -.18401056E+03 E0= -.18401056E+03  d E =-.242204E-14
  in kB       3.23566    -0.52095     0.90799     0.00000     1.01539     0.00000
  largest force 1.9 meV/Å
```

The last point's cell, positions and forces are:

```
  volume of cell :      295.96
      direct lattice vectors                 reciprocal lattice vectors
     4.302859800  0.000000000  0.000000000     0.232403575  0.000000000  0.000000000
    -0.000000000  6.577723000 -0.049332900    -0.000000000  0.152036845  0.001140277
     0.000000000 -0.078429800 10.457300000    -0.000000000  0.000717242  0.095632358

 POSITION                                       TOTAL-FORCE (eV/Angst)
 -----------------------------------------------------------------------------------
      0.00000      4.93989      3.65629        -0.000000      0.000379     -0.000442
      0.00000      1.55324      3.68080        -0.000000     -0.000008     -0.000866
      2.15143      1.65719      6.75184         0.000000      0.000008      0.000866
      2.15143      4.84826      6.72701         0.000000     -0.000379      0.000442
      0.00000      3.22665      9.89921        -0.000000     -0.000524      0.000176
      2.15143      6.56151      0.48409         0.000000      0.000524     -0.000176
      0.00000      3.24957      5.80046        -0.000000     -0.000456     -0.000354
      2.15143      6.53859      4.58284        -0.000000      0.000456      0.000354
      0.00000      6.51689      1.92909        -0.000000     -0.000886     -0.001632
      2.15143      3.27127      8.45421         0.000000      0.000886      0.001632
      0.00000     -0.03533      8.10245         0.000000      0.000133      0.000432
      2.15143      3.24576      2.33018         0.000000     -0.000133     -0.000432
 -----------------------------------------------------------------------------------
    total drift:                                0.000000      0.000000     -0.000000
```

Strain 2 is ε₂ = 1%, ε₅ = 1.5%.

```
point 1
DAV:  14    -0.184007915546E+03    0.54407E-06   -0.11480E-06  1400   0.103E-02
   1 F= -.18400792E+03 E0= -.18400792E+03  d E =-.697376E-23
  in kB      -3.09932    -6.50300    -4.13468     0.00000     0.00000    -3.98849
  largest force 97.9 meV/Å
point 2
DAV:  13    -0.184010731915E+03   -0.46132E-06   -0.11041E-06  1392   0.109E-02
   1 F= -.18401073E+03 E0= -.18401073E+03  d E =-.517366E-20
  in kB      -3.16293    -5.94580    -3.40531     0.00000     0.00000    -2.42544
  largest force 11.4 meV/Å
point 3
DAV:  10    -0.184010619089E+03    0.24274E-06   -0.29906E-06  1840   0.152E-02
   1 F= -.18401062E+03 E0= -.18401062E+03  d E =-.969756E-21
  in kB      -3.23815    -5.94354    -3.47047     0.00000     0.00000    -2.51623
  largest force 14.2 meV/Å
point 4
DAV:  10    -0.184010714572E+03    0.14560E-06   -0.33196E-06  1840   0.178E-02
   1 F= -.18401071E+03 E0= -.18401071E+03  d E =-.143102E-20
  in kB      -3.26967    -5.94333    -3.46634     0.00000     0.00000    -2.49498
  largest force 3.0 meV/Å
point 5
DAV:   9    -0.184010692413E+03    0.63665E-08   -0.11482E-06  1352   0.914E-03
   1 F= -.18401069E+03 E0= -.18401069E+03  d E =-.866608E-21
  in kB      -3.28371    -5.86853    -3.37421     0.00000     0.00000    -2.49597
  largest force 13.4 meV/Å
point 6
DAV:   7    -0.184010720400E+03   -0.78608E-07   -0.47364E-06  2184   0.181E-02
   1 F= -.18401072E+03 E0= -.18401072E+03  d E =-.135956E-20
  in kB      -3.26891    -5.91124    -3.41898     0.00000     0.00000    -2.46941
  largest force 4.7 meV/Å
point 7
DAV:   9    -0.184010694696E+03    0.37585E-06   -0.63194E-07  1152   0.130E-02
   1 F= -.18401069E+03 E0= -.18401069E+03  d E =-.100274E-20
  in kB      -3.30082    -5.81424    -3.28663     0.00000     0.00000    -2.40715
  largest force 6.3 meV/Å
point 8
DAV:   8    -0.184010727445E+03   -0.27574E-06   -0.17384E-06  1456   0.106E-02
   1 F= -.18401073E+03 E0= -.18401073E+03  d E =-.133170E-20
  in kB      -3.26017    -5.85633    -3.33803     0.00000     0.00000    -2.43992
  largest force 10.0 meV/Å
point 9
DAV:   6    -0.184010730179E+03   -0.17611E-06   -0.25560E-06  1592   0.179E-02
   1 F= -.18401073E+03 E0= -.18401073E+03  d E =-.148054E-20
  in kB      -3.23798    -5.87684    -3.37395     0.00000     0.00000    -2.43296
  largest force 11.8 meV/Å
point 10
DAV:  11    -0.184010652616E+03   -0.20663E-06   -0.12302E-06  1240   0.820E-03
   1 F= -.18401065E+03 E0= -.18401065E+03  d E =-.197858E-20
  in kB      -3.25712    -5.91201    -3.38640     0.00000     0.00000    -2.25709
  largest force 10.0 meV/Å
point 11
DAV:   9    -0.184010737607E+03    0.53919E-06   -0.52439E-07  1152   0.131E-02
   1 F= -.18401074E+03 E0= -.18401074E+03  d E =-.156821E-20
  in kB      -3.27601    -5.90119    -3.39409     0.00000     0.00000    -2.40429
  largest force 2.1 meV/Å
point 12
DAV:   5    -0.184010737400E+03   -0.35170E-07   -0.12092E-07  1032   0.303E-03
   1 F= -.18401074E+03 E0= -.18401074E+03  d E =-.160284E-20
  in kB      -3.27575    -5.90240    -3.39819     0.00000     0.00000    -2.39974
  largest force 4.3 meV/Å
```

The last point's cell, positions and forces are:

```
  volume of cell :      301.94
      direct lattice vectors                 reciprocal lattice vectors
     4.346323000 -0.000000000  0.032597400     0.230092483  0.000000000 -0.001725693
    -0.000000000  6.643500200  0.000000000     0.000000000  0.150523063  0.000000000
     0.078429700 -0.000000000 10.457300000    -0.000717242 -0.000000000  0.095632358

 POSITION                                       TOTAL-FORCE (eV/Angst)
 -----------------------------------------------------------------------------------
      4.36241      5.03424      3.72496         0.000863      0.000200     -0.000250
      4.36241      1.60926      3.72496         0.000863     -0.000200     -0.000250
      2.23550      1.71249      6.78124        -0.000863      0.000200      0.000250
      2.23550      4.93101      6.78124        -0.000863     -0.000200      0.000250
      4.41411      3.32175      9.93110         0.000858     -0.000000      0.000589
      2.18381      0.00000      0.57510        -0.000858     -0.000000     -0.000589
      0.06023      3.32175      5.82442        -0.001301     -0.000000      0.000507
      2.19136      0.00000      4.64918         0.001301     -0.000000     -0.000507
      4.34713      0.00000      2.01654        -0.003897     -0.000000      0.001795
      2.25078      3.32175      8.48966         0.003897     -0.000000     -0.001795
      0.06787      0.00000      8.10526        -0.000254     -0.000000     -0.000020
      2.18373      3.32175      2.36834         0.000254     -0.000000      0.000020
 -----------------------------------------------------------------------------------
    total drift:                               -0.000000      0.000000     -0.000000
```

Strain 2 reversed is ε₂ = −1%, ε₅ = −1.5%.

```
point 1
DAV:  18    -0.184007042579E+03    0.39532E-07   -0.24956E-07  1208   0.424E-03
   1 F= -.18400704E+03 E0= -.18400704E+03  d E =-.119935E-11
  in kB      -0.29203     2.64511     0.12504     0.00000     0.00000     4.08700
  largest force 98.8 meV/Å
point 2
DAV:  11    -0.184010060580E+03   -0.28533E-06   -0.19681E-06  1600   0.156E-02
   1 F= -.18401006E+03 E0= -.18401006E+03  d E =-.395224E-13
  in kB      -0.31126     1.84893    -0.91392     0.00000     0.00000     2.42441
  largest force 18.8 meV/Å
point 3
DAV:  10    -0.184009965233E+03   -0.36453E-08   -0.10772E-06  1360   0.743E-03
   1 F= -.18400997E+03 E0= -.18400997E+03  d E =-.552596E-14
  in kB      -0.42416     1.91560    -0.83537     0.00000     0.00000     2.54050
  largest force 13.0 meV/Å
point 4
DAV:  10    -0.184010061484E+03    0.70972E-07   -0.11701E-06  1392   0.890E-03
   1 F= -.18401006E+03 E0= -.18401006E+03  d E =-.834228E-14
  in kB      -0.43201     1.89497    -0.86918     0.00000     0.00000     2.51450
  largest force 5.1 meV/Å
point 5
DAV:   7    -0.184010077276E+03   -0.50662E-07   -0.58850E-06  2136   0.243E-02
   1 F= -.18401008E+03 E0= -.18401008E+03  d E =-.106609E-13
  in kB      -0.37841     1.87649    -0.90027     0.00000     0.00000     2.48332
  largest force 3.6 meV/Å
point 6
DAV:   6    -0.184010074820E+03    0.74073E-07   -0.17494E-06  1440   0.126E-02
   1 F= -.18401007E+03 E0= -.18401007E+03  d E =-.989445E-14
  in kB      -0.42152     1.86989    -0.90504     0.00000     0.00000     2.48535
  largest force 1.3 meV/Å
point 7
DAV:   5    -0.184010074922E+03    0.47185E-08   -0.59385E-08  1032   0.251E-03
   1 F= -.18401007E+03 E0= -.18401007E+03  d E =-.978946E-14
  in kB      -0.40347     1.88383    -0.88716     0.00000     0.00000     2.48262
  largest force 3.0 meV/Å
```

The last point's cell, positions and forces are:

```
  volume of cell :      295.96
      direct lattice vectors                 reciprocal lattice vectors
     4.346323000  0.000000000 -0.032597400     0.230092483 -0.000000000  0.001725695
     0.000000000  6.511945800  0.000000000     0.000000000  0.153563932  0.000000000
    -0.078429800 -0.000000000 10.457300000     0.000717242 -0.000000000  0.095632358

 POSITION                                       TOTAL-FORCE (eV/Angst)
 -----------------------------------------------------------------------------------
     -0.01581      4.93124      3.68981        -0.000191     -0.000043     -0.000211
     -0.01581      1.58070      3.68981        -0.000191      0.000043     -0.000211
      2.11054      1.67527      6.75120         0.000191     -0.000043      0.000211
      2.11054      4.83667      6.75120         0.000191      0.000043      0.000211
     -0.06945      3.25597      9.91707        -0.000148      0.000000      0.000329
      2.16418      0.00000      0.52393         0.000148     -0.000000     -0.000329
      4.28616      3.25597      5.80184        -0.000237      0.000000     -0.000508
      2.15490      0.00000      4.60657         0.000237     -0.000000      0.000508
      0.00086      0.00000      1.96142         0.002256     -0.000000     -0.001956
      2.09388      3.25597      8.47958        -0.002256     -0.000000      0.001956
      4.27900      0.00000      8.06880         0.000066     -0.000000      0.000058
      2.16205      3.25597      2.33960        -0.000066      0.000000     -0.000058
 -----------------------------------------------------------------------------------
    total drift:                                0.000000     -0.000000     -0.000000
```

Strain 3 is ε₃ = 1%, ε₆ = 1.5%.

```
point 1
DAV:  22    -0.184010781005E+03   -0.42785E-06   -0.15230E-06  1704   0.100E-02
   1 F= -.18401078E+03 E0= -.18401078E+03  d E =-.587166E-17
  in kB      -5.18426    -4.06953    -6.99457    -1.47944     0.00000     0.00000
  largest force 33.1 meV/Å
point 2
DAV:  11    -0.184012389382E+03   -0.87093E-08   -0.44186E-07  1384   0.774E-03
   1 F= -.18401239E+03 E0= -.18401239E+03  d E =-.290498E-14
  in kB      -4.78424    -3.16383    -5.50626    -1.33375     0.00000     0.00000
  largest force 56.3 meV/Å
point 3
DAV:  16    -0.183919402988E+03    0.18727E-06   -0.21150E-06  2224   0.150E-02
   1 F= -.18391940E+03 E0= -.18391940E+03  d E =-.218040E-63
  in kB      -2.84147     6.88580     7.18480    -0.35360     0.00000     0.00000
  largest force 398.3 meV/Å
point 4
DAV:  14    -0.184011661346E+03    0.26270E-06   -0.18589E-06  1784   0.137E-02
   1 F= -.18401166E+03 E0= -.18401166E+03  d E =-.171661E-13
  in kB      -4.82028    -2.60548    -4.53657    -1.20976     0.00000     0.00000
  largest force 30.6 meV/Å
point 5
DAV:  11    -0.184012165554E+03    0.19080E-06   -0.19723E-06  1984   0.192E-02
   1 F= -.18401217E+03 E0= -.18401217E+03  d E =-.678180E-14
  in kB      -4.86673    -2.84769    -4.91011    -1.28105     0.00000     0.00000
  largest force 24.6 meV/Å
point 6
DAV:  11    -0.184012327964E+03   -0.16256E-06   -0.78390E-07  1480   0.122E-02
   1 F= -.18401233E+03 E0= -.18401233E+03  d E =-.172811E-14
  in kB      -4.91362    -3.37540    -5.71119    -1.35229     0.00000     0.00000
  largest force 22.0 meV/Å
point 7
DAV:  10    -0.184012353518E+03    0.88066E-07   -0.53262E-07  1360   0.906E-03
   1 F= -.18401235E+03 E0= -.18401235E+03  d E =-.422148E-14
  in kB      -4.83510    -3.08672    -5.28764    -1.32925     0.00000     0.00000
  largest force 3.0 meV/Å
point 8
DAV:   7    -0.184012360386E+03    0.27518E-06   -0.55051E-06  2664   0.309E-02
   1 F= -.18401236E+03 E0= -.18401236E+03  d E =-.333597E-14
  in kB      -4.87370    -3.13424    -5.34622    -1.31986     0.00000     0.00000
  largest force 6.1 meV/Å
point 9
DAV:   6    -0.184012355096E+03    0.11856E-07   -0.27132E-06  2008   0.163E-02
   1 F= -.18401236E+03 E0= -.18401236E+03  d E =-.346853E-14
  in kB      -4.88480    -3.12174    -5.32605    -1.31650     0.00000     0.00000
  largest force 5.4 meV/Å
point 10
DAV:   9    -0.184012277734E+03    0.82380E-07   -0.12574E-06  1680   0.110E-02
   1 F= -.18401228E+03 E0= -.18401228E+03  d E =-.642734E-14
  in kB      -4.83029    -2.95361    -5.09215    -1.32042     0.00000     0.00000
  largest force 20.5 meV/Å
point 11
DAV:   9    -0.184012345483E+03    0.12623E-06   -0.24096E-06  1952   0.112E-02
   1 F= -.18401235E+03 E0= -.18401235E+03  d E =-.413170E-14
  in kB      -4.85086    -3.06058    -5.25181    -1.32019     0.00000     0.00000
  largest force 0.8 meV/Å
point 12
DAV:   5    -0.184012345510E+03    0.39508E-08   -0.97963E-08  1152   0.246E-03
   1 F= -.18401235E+03 E0= -.18401235E+03  d E =-.415593E-14
  in kB      -4.88060    -3.09685    -5.28699    -1.32008     0.00000     0.00000
  largest force 5.4 meV/Å
```

The last point's cell, positions and forces are:

```
  volume of cell :      301.94
      direct lattice vectors                 reciprocal lattice vectors
     4.346323000  0.032597400  0.000000000     0.230092483 -0.001725693  0.000000000
     0.049332900  6.577723000  0.000000000    -0.001140276  0.152036845  0.000000000
     0.000000000  0.000000000 10.561873000     0.000000000  0.000000000  0.094680177

 POSITION                                       TOTAL-FORCE (eV/Angst)
 -----------------------------------------------------------------------------------
      0.04555      4.98049      3.72882         0.000204     -0.000389      0.000859
      4.35010      1.62983      3.72882        -0.000204      0.000389      0.000859
      2.19405      1.70792      6.83305         0.000204     -0.000389     -0.000859
      2.20161      4.90240      6.83305        -0.000204      0.000389     -0.000859
      0.02467      3.28886      9.98506         0.000000      0.000000      0.000387
      2.17316      0.01630      0.57681        -0.000000     -0.000000     -0.000387
      0.02467      3.28886      5.87828         0.000000      0.000000      0.000440
      2.17316      0.01630      4.68359         0.000000      0.000000     -0.000440
      0.00000      0.00000      2.01229         0.000000     -0.000000     -0.005364
      2.19783      3.30516      8.54959        -0.000000      0.000000      0.005364
      0.00000      0.00000      8.19930        -0.000000      0.000000     -0.000337
      2.19783      3.30516      2.36257         0.000000     -0.000000      0.000337
 -----------------------------------------------------------------------------------
    total drift:                                0.000000      0.000000     -0.000000
```

Strain 3 reversed is ε₃ = −1%, ε₆ = −1.5%.

```
point 1
DAV:  16    -0.184010394133E+03   -0.19866E-06   -0.89008E-07  1600   0.604E-03
   1 F= -.18401039E+03 E0= -.18401039E+03  d E =-.663605E-16
  in kB       1.68239     0.26183     2.86474     1.52656     0.00000     0.00000
  largest force 44.5 meV/Å
point 2
DAV:  15    -0.184012086140E+03   -0.25077E-06   -0.51068E-07  1352   0.994E-03
   1 F= -.18401209E+03 E0= -.18401209E+03  d E =-.104784E-18
  in kB       1.41565    -0.75605     1.20367     1.47517     0.00000     0.00000
  largest force 13.9 meV/Å
point 3
DAV:   9    -0.184011941268E+03    0.15379E-06   -0.17386E-06  1728   0.957E-03
   1 F= -.18401194E+03 E0= -.18401194E+03  d E =-.766485E-19
  in kB       1.42891    -1.02617     0.81865     1.46984     0.00000     0.00000
  largest force 19.9 meV/Å
point 4
DAV:   8    -0.184012057960E+03   -0.48449E-07   -0.22153E-06  2064   0.136E-02
   1 F= -.18401206E+03 E0= -.18401206E+03  d E =-.848644E-19
  in kB       1.42641    -0.85010     1.05670     1.46899     0.00000     0.00000
  largest force 5.3 meV/Å
point 5
DAV:   6    -0.184012072994E+03    0.47143E-07   -0.30230E-06  2232   0.185E-02
   1 F= -.18401207E+03 E0= -.18401207E+03  d E =-.801638E-19
  in kB       1.37511    -0.86814     1.05011     1.47102     0.00000     0.00000
  largest force 15.0 meV/Å
point 6
DAV:  10    -0.184011003410E+03   -0.30982E-06   -0.85957E-07  1536   0.893E-03
   1 F= -.18401100E+03 E0= -.18401100E+03  d E =-.450750E-19
  in kB       1.25146    -0.11710     2.04430     1.47842     0.00000     0.00000
  largest force 59.7 meV/Å
point 7
DAV:  10    -0.184012089951E+03   -0.30463E-06   -0.40363E-06  2480   0.259E-02
   1 F= -.18401209E+03 E0= -.18401209E+03  d E =-.771119E-19
  in kB       1.35118    -0.71632     1.25042     1.47277     0.00000     0.00000
  largest force 10.9 meV/Å
point 8
DAV:  10    -0.184010996453E+03   -0.29272E-06   -0.27202E-06  2056   0.125E-02
   1 F= -.18401100E+03 E0= -.18401100E+03  d E =-.257480E-18
  in kB       1.36020    -0.09581     2.09448     1.47219     0.00000     0.00000
  largest force 54.1 meV/Å
point 9
DAV:  10    -0.184012039800E+03   -0.72732E-07   -0.13637E-06  1648   0.994E-03
   1 F= -.18401204E+03 E0= -.18401204E+03  d E =-.984222E-19
  in kB       1.33120    -0.62435     1.38402     1.47253     0.00000     0.00000
  largest force 3.3 meV/Å
point 10
DAV:   5    -0.184012039692E+03    0.42204E-07   -0.60070E-08  1248   0.291E-03
   1 F= -.18401204E+03 E0= -.18401204E+03  d E =-.967009E-19
  in kB       1.34078    -0.62773     1.37197     1.47200     0.00000     0.00000
  largest force 12.6 meV/Å
```

The last point's cell, positions and forces are:

```
  volume of cell :      295.96
      direct lattice vectors                 reciprocal lattice vectors
     4.346323000 -0.032597400  0.000000000     0.230092483  0.001725693 -0.000000000
    -0.049332900  6.577723000 -0.000000000     0.001140276  0.152036845 -0.000000000
     0.000000000  0.000000000 10.352727000     0.000000000  0.000000000  0.096592907

 POSITION                                       TOTAL-FORCE (eV/Angst)
 -----------------------------------------------------------------------------------
      4.30176      4.95051      3.65672        -0.000397      0.001063     -0.001187
     -0.00477      1.59462      3.65672         0.000397     -0.001063     -0.001187
      2.15326      1.67794      6.69601        -0.000397      0.001063      0.001187
      2.14373      4.86718      6.69601         0.000397     -0.001063      0.001187
     -0.02467      3.28886      9.82435        -0.000000     -0.000000      0.001232
      2.17316     -0.01630      0.52838         0.000000      0.000000     -0.001232
     -0.02467      3.28886      5.78150         0.000000     -0.000000     -0.000540
      2.17316     -0.01630      4.57123         0.000000     -0.000000      0.000540
      0.00000      0.00000      1.94188         0.000000     -0.000000     -0.012568
      2.14850      3.27256      8.41085         0.000000     -0.000000      0.012568
      0.00000      0.00000      8.00964        -0.000000     -0.000000     -0.000092
      2.14850      3.27256      2.34309        -0.000000      0.000000      0.000092
 -----------------------------------------------------------------------------------
    total drift:                                0.000000     -0.000000     -0.000000
```

### From the stresses to their changes

With a finite basis, VASP's normal stresses carry an offset, which its energies don't, and which falls as one over the volume. It can be read from any strain that changes the volume, provided that both its cells settled and stayed in the same state. Between the two signs, Simpson's rule gives the work per volume as (σ₊ + 4σ₀ + σ₋)·ε/3, and the excess of that over the rise in energy per volume, divided by the change in relative volume, is the offset.

| strain | work (MPa) | rise in energy (MPa) | change in relative volume | offset (GPa) |
| --- | --- | --- | --- | --- |
| 1 | 3.80 | -0.58 | 0.020 | 0.219 |
| 2 | 4.07 | -0.36 | 0.020 | 0.221 |
| 3 | 4.21 | -0.16 | 0.020 | 0.219 |

Their median, 0.219 GPa, times the unstrained volume over the cell's own, is taken off every normal stress from here on. The values span 0.002 GPa. That leaves the unstrained cell with a stress of -0.025 -0.011 0.005 0.000 0.000 0.000 GPa.

Strain 1. Less the offset, the relaxed stress is 0.480 0.120 0.306 0.097 0.000 0.000 GPa, and the opposite strain's -0.545 -0.169 -0.312 -0.102 0.000 0.000. Half their difference is 0.512 0.145 0.309 0.099 0.000 0.000 GPa. From the first points, with the atoms clamped, it is 0.662 0.141 0.341 0.247 0.000 0.000 GPa. The atoms relaxed away from where the strain put them. Taking half the difference between the two signs, the root mean square and the largest shift of each element are, in mÅ: F 14.6 and 15.2; Br 21.2 and 21.2; Rb 6.0 and 6.0; Ag 47.1 and 47.1; Cs 24.8 and 24.8.

Strain 2. Less the offset, the relaxed stress is 0.111 0.374 0.123 0.000 0.240 0.000 GPa, and the opposite strain's -0.181 -0.409 -0.132 0.000 -0.248 0.000. Half their difference is 0.146 0.391 0.128 0.000 0.244 0.000 GPa. From the first points, with the atoms clamped, it is 0.143 0.460 0.215 0.000 0.404 0.000 GPa. The atoms relaxed away from where the strain put them. Taking half the difference between the two signs, the root mean square and the largest shift of each element are, in mÅ: F 11.9 and 11.9; Br 10.9 and 10.9; Rb 17.2 and 17.2; Ag 18.6 and 18.6; Cs 7.1 and 7.1.

Strain 3. Less the offset, the relaxed stress is 0.271 0.093 0.312 0.000 0.000 0.132 GPa, and the opposite strain's -0.355 -0.158 -0.358 0.000 0.000 -0.147. Half their difference is 0.313 0.126 0.335 0.000 0.000 0.140 GPa. From the first points, with the atoms clamped, it is 0.346 0.219 0.495 0.000 0.000 0.150 GPa. The atoms relaxed away from where the strain put them. Taking half the difference between the two signs, the root mean square and the largest shift of each element are, in mÅ: F 7.8 and 7.8; Br 18.7 and 18.7; Rb 9.9 and 9.9; Ag 15.5 and 15.5; Cs 13.8 and 13.8.

### Checks

The energies give a second estimate of each strain's stiffness, ε·Cε/|ε|², which owes nothing to the stresses. It can be much noisier, since the number of plane waves changes in steps with the cell, and so is only a check against gross errors. The sag is the work done on a cell, by the trapezoid rule, less its rise in energy, as a mean over the two signs. It is near zero if the response is linear, and large if the atoms or electrons fell into another state.

| strain | stiffness from the stresses (GPa) | from the energies (GPa) | mean sag (meV/atom) | largest shift of an atom (mÅ) | largest stress that the fit misses (GPa) |
| --- | --- | --- | --- | --- | --- |
| 1 | 20.3 | 20.2 | 0.003 | 48.0 | 0.002 |
| 2 | 23.3 | 22.5 | 0.021 | 19.6 | 0.001 |
| 3 | 16.8 | 16.6 | 0.004 | 21.8 | 0.002 |

To test the k-mesh, strain 1's relaxed cells were calculated again on a 6×4×3 mesh, without relaxing further. Less the offset, the stress came out, in GPa, as:

```
strain 1          0.4962 0.1212 0.3088 0.0973 0.0000 0.0000
strain 1 reversed -0.5290 -0.1694 -0.3105 -0.1021 0.0000 0.0000
```

Divided by the strain's smallest component, 1%, the change in half their difference moves a constant by at most 0.09 GPa.

To test the strain's size, strain 3 was repeated at half of it.

For ε₃ = 0.5%, ε₆ = 0.75%, the points were:

```
point 1
DAV:  12    -0.184015757638E+03   -0.18896E-06   -0.30135E-06  2408   0.148E-02
   1 F= -.18401576E+03 E0= -.18401576E+03  d E =-.386078E-21
  in kB      -3.59369    -3.11678    -4.65991    -0.74044     0.00000     0.00000
  largest force 16.9 meV/Å
point 2
DAV:  12    -0.184016110405E+03   -0.13841E-06   -0.13049E-06  1496   0.819E-03
   1 F= -.18401611E+03 E0= -.18401611E+03  d E =-.378112E-19
  in kB      -3.40542    -2.74855    -3.95099    -0.67910     0.00000     0.00000
  largest force 5.5 meV/Å
point 3
DAV:   8    -0.184016094318E+03   -0.81016E-07   -0.46061E-07  1320   0.792E-03
   1 F= -.18401609E+03 E0= -.18401609E+03  d E =-.548204E-19
  in kB      -3.37685    -2.79730    -4.03852    -0.67146     0.00000     0.00000
  largest force 9.7 meV/Å
point 4
DAV:   7    -0.184016106819E+03    0.16919E-06   -0.22872E-06  2032   0.195E-02
   1 F= -.18401611E+03 E0= -.18401611E+03  d E =-.511007E-19
  in kB      -3.38596    -2.73788    -3.97721    -0.66980     0.00000     0.00000
  largest force 1.4 meV/Å
point 5
DAV:   5    -0.184016106910E+03    0.34925E-08   -0.66806E-08  1272   0.249E-03
   1 F= -.18401611E+03 E0= -.18401611E+03  d E =-.510269E-19
  in kB      -3.38062    -2.73762    -3.97440    -0.66945     0.00000     0.00000
  largest force 1.8 meV/Å
```

For ε₃ = −0.5%, ε₆ = −0.75%, the points were:

```
point 1
DAV:  20    -0.184015742403E+03   -0.15566E-06   -0.37829E-06  2440   0.255E-02
   1 F= -.18401574E+03 E0= -.18401574E+03  d E =-.110343E-12
  in kB      -0.17189    -0.94866     0.26882     0.75860     0.00000     0.00000
  largest force 21.0 meV/Å
point 2
DAV:  12    -0.184016197544E+03    0.11202E-06   -0.25684E-06  2040   0.152E-02
   1 F= -.18401620E+03 E0= -.18401620E+03  d E =-.921532E-14
  in kB      -0.32902    -1.45669    -0.56984     0.72342     0.00000     0.00000
  largest force 2.0 meV/Å
point 3
DAV:   5    -0.184016197907E+03    0.11294E-07   -0.11044E-07  1272   0.315E-03
   1 F= -.18401620E+03 E0= -.18401620E+03  d E =-.904672E-14
  in kB      -0.29420    -1.43022    -0.54112     0.72291     0.00000     0.00000
  largest force 3.8 meV/Å
```

Less the offset, the relaxed stress is 0.120 0.056 0.180 0.000 0.000 0.067 GPa, and the opposite strain's -0.190 -0.077 -0.166 0.000 0.000 -0.072. Half their difference is 0.155 0.066 0.173 0.000 0.000 0.070 GPa. Doubled, that is 0.311 0.133 0.346 0.000 0.000 0.139 GPa, against the whole strain's 0.313 0.126 0.335 0.000 0.000 0.140. The difference has a part of 0.0051 GPa that is common to the three normal stresses, and at most 0.0075 GPa besides. The first is read as noise in the pressure, which any strain would have, and over a normal strain of 1% it is 0.51 GPa in a constant. The second holds noise as well as any curvature, and over the whole strain's smallest component, 1%, it is 0.75 GPa.

### The tensor

A least-squares fit of a tensor with the crystal's symmetry to all these stresses has 3 to spare. It leaves at most 0.22 GPa unexplained in a constant, and a standard deviation of 0.21 GPa. With the atoms relaxed it is, in GPa:

```
    51.2     14.5     31.1      0.0      0.0      0.0
    14.5     39.1     12.7      0.0      0.0      0.0
    31.1     12.7     33.5      0.0      0.0      0.0
     0.0      0.0      0.0      6.6      0.0      0.0
     0.0      0.0      0.0      0.0     16.3      0.0
     0.0      0.0      0.0      0.0      0.0      9.3
```

With the atoms clamped it is:

```
    66.2     14.2     34.3      0.0      0.0      0.0
    14.2     46.0     21.7      0.0      0.0      0.0
    34.3     21.7     49.5      0.0      0.0      0.0
     0.0      0.0      0.0     16.5      0.0      0.0
     0.0      0.0      0.0      0.0     26.9      0.0
     0.0      0.0      0.0      0.0      0.0     10.0
```

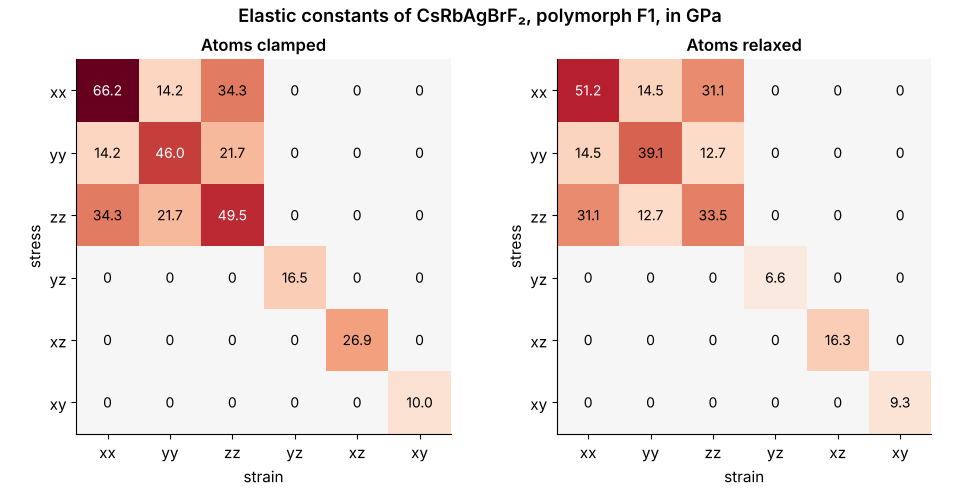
The elastic constants of polymorph F1 in GPa, with the atoms carried along by the strain (left) and after they relax (right). The atoms' own relaxation lowers the six diagonal constants by 7 to 60%.

The error bar of a constant is taken as the root of the summed squares of the fit's scatter, the change with the mesh and the change with the size of the strain, which is √(0.21² + 0.09² + 0.75²) = 0.78 GPa. A constant with an index of 1, 2 or 3 also has the noise in the pressure, which makes √(0.78² + 0.51²) = 0.93 GPa. It covers those alone, as far as the runs here test them. It leaves out the cutoff, the Fourier grids, the limit on forces, the stress left in the unstrained cell, the functional's error and the effect of temperature.

A crystal is mechanically stable if every strain costs energy, which needs all six eigenvalues to be positive in Kelvin's form, where each shear's row and column is multiplied by √2. They are 10.0, 13.2, 18.6, 30.8, 32.5 and 83.1 GPa. It is mechanically stable, since the tensor's least eigenvalue is 10.0 GPa, for a strain in the proportions ε₁ = −0.73, ε₂ = −0.07, ε₃ = 1. This tests uniform strains only. The atoms relax within each strained cell's own size and symmetry, so an unstable vibration need not show.

### A polycrystal's moduli

The compliance is the tensor's inverse. In 1/TPa it is:

```
   45.14    -3.62   -40.52     0.00     0.00     0.00
   -3.62    29.39    -7.75     0.00     0.00     0.00
  -40.52    -7.75    70.38     0.00     0.00     0.00
    0.00     0.00     0.00   151.28     0.00     0.00
    0.00     0.00     0.00     0.00    61.45     0.00
    0.00     0.00     0.00     0.00     0.00   107.45
```

Voigt's bound gives every grain the same strain. With A = C₁₁ + C₂₂ + C₃₃ = 123.9, B = C₁₂ + C₁₃ + C₂₃ = 58.3 and D = C₄₄ + C₅₅ + C₆₆ = 32.2 GPa, the bulk modulus is (A + 2B)/9 = 26.7 GPa and the shear modulus (A − B + 3D)/15 = 10.8 GPa. Reuss's bound gives every grain the same stress. The same sums of the compliance are A′ = 144.91, B′ = -51.90 and D′ = 320.18 per TPa, so the bulk modulus is 1/(A′ + 2B′) = 24.3 GPa and the shear modulus 15/(4A′ − 4B′ + 3D′) = 8.6 GPa.

Hill's means of the two bounds are K = 25.5 GPa and G = 9.7 GPa. Young's modulus is then 9KG/(3K + G) = 25.8 GPa, and Poisson's ratio (3K − 2G)/(6K + 2G) = 0.331. The universal index of anisotropy comes from the ratios of the bounds, as 5 × 10.813/8.582 + 26.721/24.320 − 6 = 1.40, where an isotropic solid has 0.

Pugh's ratio K/G is 2.63. The larger it is, the more easily the crystal shears for its resistance to compression.

### How it depends on direction

Written with four indices, C_ijkl is the entry of Voigt's matrix, and S_ijkl is that of the compliance above, halved for each of its two pairs of indices that is a shear. Along a unit vector n, Young's modulus is 1/(S_ijkl n_i n_j n_k n_l), and the linear compressibility, by which a pressure shortens that direction, is S_ijkk n_i n_j. The shear modulus and Poisson's ratio also depend on a second direction at right angles, so the table has their ranges. The squares of the three sound speeds are the eigenvalues of C_ijkl n_j n_l over the density. The directions are those of the conventional cell.

| direction | Young's modulus (GPa) | linear compressibility (1/TPa) | shear modulus (GPa) | Poisson's ratio | sound speeds (km/s) |
| --- | --- | --- | --- | --- | --- |
| [1 0 0] | 22.2 | 0.99 | 9.3 to 16.3 | 0.08 to 0.90 | 1.37, 1.82, 3.22 |
| [0 1 0] | 34.0 | 18.02 | 6.6 to 9.3 | 0.12 to 0.26 | 1.16, 1.37, 2.82 |
| [0 0 1] | 14.2 | 22.11 | 6.6 to 16.3 | 0.11 to 0.58 | 1.16, 1.82, 2.61 |
| [1 1 0] | 25.2 | 12.85 | 8.1 to 11.7 | 0.23 to 0.45 | 1.39, 1.71, 2.77 |
| [1 0 1] | 20.1 | 19.00 | 6.9 to 7.7 | 0.14 to 0.47 | 1.19, 1.33, 2.97 |
| [0 1 1] | 15.1 | 20.95 | 8.2 to 13.4 | 0.23 to 0.45 | 1.48, 1.70, 2.50 |
| [1 1 1] | 18.4 | 18.75 | 6.8 to 11.9 | 0.24 to 0.42 | 1.28, 1.59, 2.77 |

Over all directions, given as Cartesian unit vectors, Young's modulus runs from 14.2 GPa along (0.00, 0.00, 1.00) to 43.9 GPa along (0.77, 0.00, -0.64), and the linear compressibility runs from 0.99 per TPa along (1.00, 0.00, 0.00) to 22.11 per TPa along (0.00, 0.00, 1.00). The shear modulus runs from 5.1 to 16.3 GPa, and Poisson's ratio from 0.08 to 0.90.

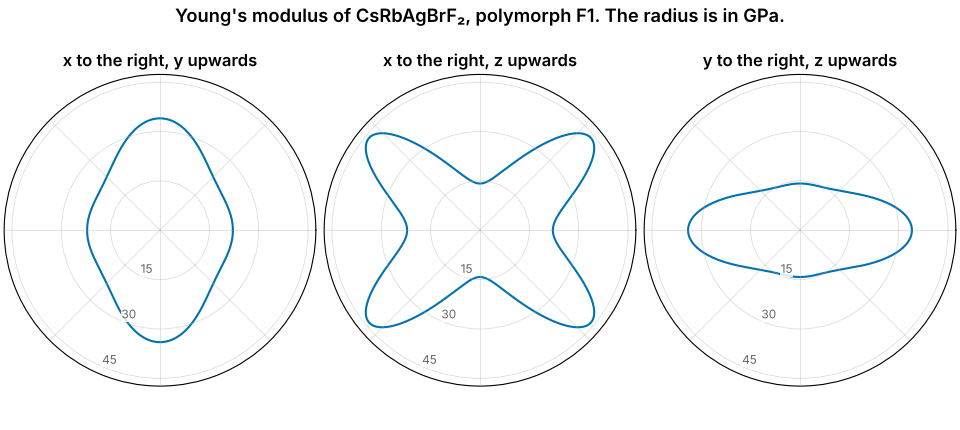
Young's modulus of polymorph F1 along each direction in the three Cartesian planes. An isotropic solid would give three equal circles. Over all directions, in these planes or not, it runs from 14.2 to 43.9 GPa.

### Sound and the Debye temperature

With the standard atomic masses, the cell's 888.28 u in 298.96 Å³ make a density ρ of 4.934 g/cm³. In a polycrystal the longitudinal speed is √((K + 4G/3)/ρ) = 2.792 km/s and the transverse √(G/ρ) = 1.402 km/s. With these as v_l and v_t, Debye's mean speed is v = [(2/v_t³ + 1/v_l³)/3]^(−1/3) = 1.572 km/s. Averaging the single crystal's own 1/v³ over directions gives 1.541 km/s instead. With 12 atoms in the cell, Debye's wave number is k_D = (6π² N/V)^(1/3) = 1.3346 per Å, and the Debye temperature is ħ k_D v/k_B = 160 K. It governs the lattice's heat capacity at low temperatures, and ignores the optical branches.

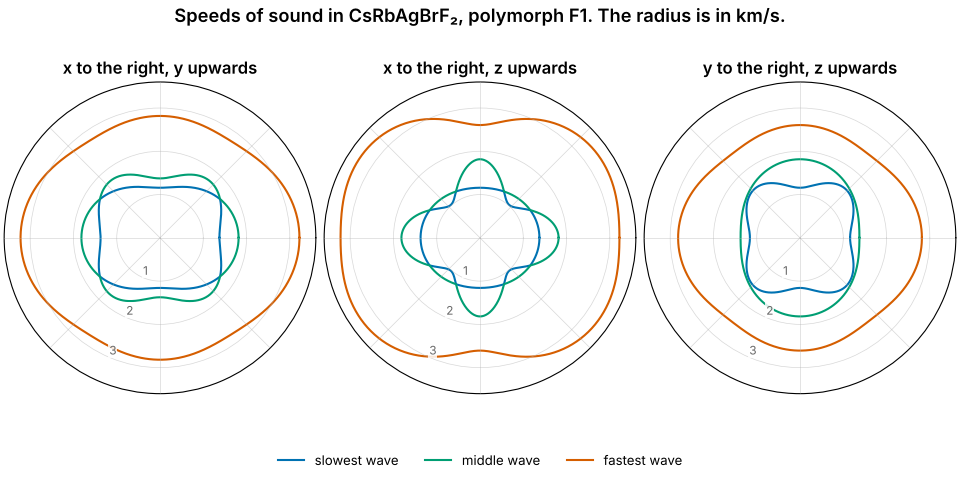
The phase speeds of the three sound waves of polymorph F1 along each direction in the three Cartesian planes. In these planes the slowest falls to 1.02 km/s, and the fastest reaches 3.33 km/s.

For error bars, the working above was repeated on 1,000 tensors. In each, every independent constant was shifted by a Gaussian draw with a standard deviation of 0.78 GPa. The noise in the pressure, 0.51 GPa, was drawn once for all the constants whose indices are both at most 3, and separately for each that has one such index. Half the range that holds the middle 68% of the results gives K = 25.5 ± 0.6 GPa, G = 9.7 ± 0.4 GPa, a Young's modulus of 25.8 ± 0.9 GPa, a Poisson's ratio of 0.331 ± 0.006, a longitudinal speed of 2.79 ± 0.03 km/s, a transverse speed of 1.40 ± 0.03 km/s and a Debye temperature of 160 ± 3 K. These leave out the uncertainty of Hill's mean itself, which the bounds put within ±1.2 GPa for K and ±1.1 GPa for G.

### Films

A film that is held to a substrate has an equal strain e in its plane and no stress on its faces. Its energy per volume is M e², where M is the plane's biaxial modulus, and its strain along the normal is proportional to e. The tensor gives these for the low-index planes:

| plane | biaxial modulus (GPa) | normal strain over e | energy at a misfit of 2% (meV/atom) |
| --- | --- | --- | --- |
| (1 0 0) | 28.7 | -0.89 | 1.8 |
| (0 1 0) | 64.0 | -0.69 | 4.0 |
| (0 0 1) | 31.1 | -1.31 | 1.9 |
| (1 1 0) | 29.4 | -1.03 | 1.8 |
| (1 0 1) | 33.1 | -0.78 | 2.1 |
| (0 1 1) | 41.2 | -1.20 | 2.6 |
| (1 1 1) | 32.9 | -0.96 | 2.0 |

### How far to trust it

These are the constants of a perfect crystal at 0 K without vibrations. Warming usually softens a crystal, and pores soften a polycrystal much more. No error bar here covers the functional's own error.

## Ideal strength of CsRbAgBrF2, polymorph F1

The ideal strength is the highest stress that a perfect crystal bears before it gives way. A real one fails at its flaws far sooner, but the ideal strength sets the limit, and shows which bonds go first and whether shear or tension is the easier way to fail.

The values are for this polymorph's structure S1.

The settings and the unstrained structure are those of the elastic constants: VASP with plane waves up to 600 eV and r²SCAN+rVV10, in a cell of 12 atoms with a 4×3×2 k-mesh. There is no spin polarisation or spin–orbit coupling. A load is applied in steps, each to the last one's relaxed cell. One strain is imposed, and the other five and the atoms relax until those stresses match the unstrained cell's, to forces under 10 meV/Å, or 20 after eight points. A relaxation starts from a guess in the open learned potential PET-OMat, where that stays near the start. That guess could break a bond too soon, so where the stress falls by over 3% straight after its highest, the step is done again without it. A load ends once its stress has fallen by about 2% from its highest, or after twelve steps, or at a step that doesn't settle. So only the first peak is found, which may be a slip or a change of structure rather than a fracture. The first pull is across the most widely spaced planes. The shear slides the most widely spaced planes along their shortest repeat, in one sense only. The cell keeps whatever symmetry the load leaves it, so a weaker way of failing that breaks that symmetry, or needs a larger cell, would be missed. The numbers of k-points and of points in the Fourier grids stay as they were, so along a stretch the k-mesh gets finer and the grids coarser.

For each point the listings have VASP's last cycle, its energy in eV and its stress, and then the largest force. The stress is in kbar, in the order xx, yy, zz, xy, yz, zx, and is positive in compression. In the tables it is multiplied by −0.1 and resolved on the load. It is the true stress, and the strain is the engineering one. Normal stresses first have the finite basis's offset taken off, which is 0.219 GPa, with tension positive, times the unstrained volume over the cell's own. The unstrained cell keeps a stress of -0.025 -0.011 0.005 0.000 0.000 0.000 GPa, with tension positive and in the order xx, yy, zz, yz, xz, xy. Indices are the conventional cell's, and Cartesian directions refer to the frame that has x along a, y along b and z along c. The unstrained cell's last point was:

```
DAV:   7    -0.184017228744E+03    0.17695E-07   -0.98010E-07  1224   0.971E-03 
   1 F= -.18401723E+03 E0= -.18401723E+03  d E =-.708433E-98
  in kB       -1.9352864     -2.0781187     -2.2370681      0.0000000      0.0000000      0.0000000
```

Gaps are followed on the k-mesh alone, whose points are in the calculated cell's reciprocal vectors, so the true one may be smaller.

The levels, in eV, are:

```
on the mesh  k = 0.0000 0.0000 0.0000  highest filled 1.2867  lowest empty 4.2168
```

The gap is 4.2168 − 1.2867 = 2.9301 eV.

### The pull along [0 0 1]

In Cartesian axes the pull is along (0.00, 0.00, 1.00). Each step adds a strain of 3% to the last cell. At step 6 the stress fell when the relaxation started from the guess, so that run is set aside, and from that step on the listings are of runs without one.

Step 1:

```
point 1
DAV:  15    -0.184003721416E+03   -0.22508E-06   -0.41168E-06  1888   0.190E-02
   1 F= -.18400372E+03 E0= -.18400372E+03  d E =-.882310E-80
  in kB      -2.04709    -1.61405    -6.67637     0.00000     0.00000     0.00000
  largest force 30.3 meV/Å
point 2
DAV:   7    -0.184004341605E+03    0.35856E-06   -0.26401E-06  2088   0.115E-02
   1 F= -.18400434E+03 E0= -.18400434E+03  d E =-.590797E-81
  in kB      -2.02746    -1.86103    -6.47844     0.00000     0.00000     0.00000
  largest force 3.9 meV/Å
```

The last point's cell, positions and forces are:

```
  volume of cell :      301.59
      direct lattice vectors                 reciprocal lattice vectors
     4.270203343  0.000000000  0.000000000     0.234180885  0.000000000  0.000000000
     0.000000000  6.557179342  0.000000000     0.000000000  0.152504598  0.000000000
     0.000000000  0.000000000 10.771019000     0.000000000  0.000000000  0.092841726

 POSITION                                       TOTAL-FORCE (eV/Angst)
 -----------------------------------------------------------------------------------
      0.00000      4.96108      3.80438         0.000000      0.000042     -0.002212
      0.00000      1.59610      3.80438        -0.000000     -0.000042     -0.002212
      2.13510      1.68249      6.96664         0.000000      0.000042      0.002212
      2.13510      4.87469      6.96664        -0.000000     -0.000042      0.002212
      0.00000      3.27859     10.17702        -0.000000     -0.000000     -0.003939
      2.13510      0.00000      0.59400        -0.000000     -0.000000      0.003939
      0.00000      3.27859      5.96933         0.000000     -0.000000      0.001975
      2.13510      0.00000      4.80169        -0.000000     -0.000000     -0.001975
      0.00000      0.00000      2.08792         0.000000      0.000000     -0.003792
      2.13510      3.27859      8.68310        -0.000000      0.000000      0.003792
      0.00000      0.00000      8.38489        -0.000000     -0.000000     -0.000612
      2.13510      3.27859      2.38613         0.000000     -0.000000      0.000612
 -----------------------------------------------------------------------------------
    total drift:                                0.000000      0.000000      0.000000
```

The levels, in eV, are:

```
on the mesh  k = 0.0000 0.0000 0.0000  highest filled 1.2914  lowest empty 4.1357
```

The gap is 4.1357 − 1.2914 = 2.8443 eV.

Step 2:

```
point 1
DAV:  20    -0.183966420820E+03   -0.26543E-06   -0.23247E-06  1592   0.920E-03
   1 F= -.18396642E+03 E0= -.18396642E+03  d E =-.103791E-10
  in kB      -1.90184    -1.52079   -11.27603     0.00000     0.00000     0.00000
  largest force 5.7 meV/Å
point 2
DAV:  11    -0.183966591732E+03    0.46064E-06   -0.34953E-06  1752   0.137E-02
   1 F= -.18396659E+03 E0= -.18396659E+03  d E =-.120939E-22
  in kB      -1.93779    -1.99192   -11.27280     0.00000     0.00000     0.00000
  largest force 6.2 meV/Å
```

The last point's cell, positions and forces are:

```
  volume of cell :      304.33
      direct lattice vectors                 reciprocal lattice vectors
     4.195791419  0.000000000  0.000000000     0.238334059  0.000000000  0.000000000
     0.000000000  6.537828082  0.000000000     0.000000000  0.152955995  0.000000000
     0.000000000  0.000000000 11.094149600     0.000000000  0.000000000  0.090137598

 POSITION                                       TOTAL-FORCE (eV/Angst)
 -----------------------------------------------------------------------------------
      0.00000      4.94224      3.92166        -0.000000      0.000402     -0.000701
      0.00000      1.59558      3.92166        -0.000000     -0.000402     -0.000701
      2.09790      1.67333      7.17249         0.000000      0.000402      0.000701
      2.09790      4.86450      7.17249         0.000000     -0.000402      0.000701
      0.00000      3.26891     10.44930         0.000000     -0.000000     -0.000740
      2.09790      0.00000      0.64485         0.000000      0.000000      0.000740
      0.00000      3.26891      6.11445        -0.000000     -0.000000     -0.000567
      2.09790      0.00000      4.97970        -0.000000     -0.000000      0.000567
      0.00000      0.00000      2.20388         0.000000     -0.000000      0.006249
      2.09790      3.26891      8.89027        -0.000000      0.000000     -0.006249
      0.00000      0.00000      8.66689        -0.000000      0.000000     -0.000377
      2.09790      3.26891      2.42726         0.000000      0.000000      0.000377
 -----------------------------------------------------------------------------------
    total drift:                                0.000000      0.000000      0.000000
```

The levels, in eV, are:

```
on the mesh  k = 0.0000 0.0000 0.0000  highest filled 1.2923  lowest empty 4.0507
```

The gap is 4.0507 − 1.2923 = 2.7584 eV.

Step 3:

```
point 1
DAV:  14    -0.183899714948E+03   -0.42547E-06   -0.21046E-06  1944   0.184E-02
   1 F= -.18389971E+03 E0= -.18389971E+03  d E =-.631855E-62
  in kB      -1.87747    -1.56044   -16.33441     0.00000     0.00000     0.00000
  largest force 7.1 meV/Å
point 2
DAV:  11    -0.183899864271E+03   -0.14144E-06   -0.86660E-07  1288   0.703E-03
   1 F= -.18389986E+03 E0= -.18389986E+03  d E =-.312058E-56
  in kB      -1.97201    -2.04021   -16.31487     0.00000     0.00000     0.00000
  largest force 2.6 meV/Å
```

The last point's cell, positions and forces are:

```
  volume of cell :      307.21
      direct lattice vectors                 reciprocal lattice vectors
     4.125154215  0.000000000  0.000000000     0.242415180  0.000000000  0.000000000
     0.000000000  6.517295859  0.000000000     0.000000000  0.153437871  0.000000000
     0.000000000  0.000000000 11.426974100     0.000000000  0.000000000  0.087512231

 POSITION                                       TOTAL-FORCE (eV/Angst)
 -----------------------------------------------------------------------------------
      0.00000      4.92329      4.04874        -0.000000     -0.000015     -0.002592
      0.00000      1.59401      4.04874         0.000000      0.000015     -0.002592
      2.06258      1.66464      7.37823        -0.000000     -0.000015      0.002592
      2.06258      4.85265      7.37823         0.000000      0.000015      0.002592
      0.00000      3.25865     10.71927        -0.000000      0.000000     -0.000401
      2.06258      0.00000      0.70770        -0.000000      0.000000      0.000401
      0.00000      3.25865      6.26619        -0.000000     -0.000000      0.001245
      2.06258      0.00000      5.16078         0.000000      0.000000     -0.001245
      0.00000      0.00000      2.32886         0.000000      0.000000     -0.002481
      2.06258      3.25865      9.09812        -0.000000     -0.000000      0.002481
      0.00000      0.00000      8.94447        -0.000000      0.000000      0.001721
      2.06258      3.25865      2.48251        -0.000000     -0.000000     -0.001721
 -----------------------------------------------------------------------------------
    total drift:                                0.000000      0.000000      0.000000
```

The levels, in eV, are:

```
on the mesh  k = 0.0000 0.0000 0.0000  highest filled 1.2830  lowest empty 3.9603
```

The gap is 3.9603 − 1.2830 = 2.6773 eV.

Step 4:

```
point 1
DAV:  17    -0.183803068494E+03    0.43980E-07   -0.25113E-07  1152   0.512E-03
   1 F= -.18380307E+03 E0= -.18380307E+03  d E =-.915054E-20
  in kB      -2.33443    -1.40052   -21.80551     0.00000     0.00000     0.00000
  largest force 6.2 meV/Å
point 2
DAV:   8    -0.183803369444E+03   -0.21804E-06   -0.19910E-06  1656   0.172E-02
   1 F= -.18380337E+03 E0= -.18380337E+03  d E =-.742379E-18
  in kB      -1.90117    -1.96754   -21.64369     0.00000     0.00000     0.00000
  largest force 3.9 meV/Å
```

The last point's cell, positions and forces are:

```
  volume of cell :      310.43
      direct lattice vectors                 reciprocal lattice vectors
     4.064494706  0.000000000  0.000000000     0.246033043  0.000000000  0.000000000
     0.000000000  6.489195511  0.000000000     0.000000000  0.154102307  0.000000000
     0.000000000  0.000000000 11.769783300     0.000000000  0.000000000  0.084963331

 POSITION                                       TOTAL-FORCE (eV/Angst)
 -----------------------------------------------------------------------------------
      0.00000      4.89865      4.17945        -0.000000      0.000488      0.000244
      0.00000      1.59054      4.17945        -0.000000     -0.000488      0.000244
      2.03225      1.65406      7.59033         0.000000      0.000488     -0.000244
      2.03225      4.83514      7.59033        -0.000000     -0.000488     -0.000244
      0.00000      3.24460     10.98820         0.000000     -0.000000     -0.002887
      2.03225      0.00000      0.78159         0.000000     -0.000000      0.002887
      0.00000      3.24460      6.42868        -0.000000     -0.000000      0.001376
      2.03225      0.00000      5.34110         0.000000     -0.000000     -0.001376
      0.00000      0.00000      2.45360         0.000000     -0.000000     -0.003941
      2.03225      3.24460      9.31618        -0.000000     -0.000000      0.003941
      0.00000      0.00000      9.21662         0.000000     -0.000000      0.000568
      2.03225      3.24460      2.55317         0.000000     -0.000000     -0.000568
 -----------------------------------------------------------------------------------
    total drift:                                0.000000      0.000000      0.000000
```

The levels, in eV, are:

```
on the mesh  k = 0.0000 0.0000 0.0000  highest filled 1.2657  lowest empty 3.8670
```

The gap is 3.8670 − 1.2657 = 2.6013 eV.

Step 5:

```
point 1
DAV:  17    -0.183675715496E+03   -0.54451E-06   -0.39041E-07  1208   0.971E-03
   1 F= -.18367572E+03 E0= -.18367572E+03  d E =-.129072E-18
  in kB      -1.58051    -0.98944   -24.57446     0.00000     0.00000     0.00000
  largest force 22.6 meV/Å
point 2
DAV:  16    -0.183677114847E+03    0.20265E-07   -0.13129E-06  1616   0.772E-03
   1 F= -.18367711E+03 E0= -.18367711E+03  d E =-.127330E-19
  in kB      -1.91497    -1.78858   -25.34185     0.00000     0.00000     0.00000
  largest force 1.3 meV/Å
```

The last point's cell, positions and forces are:

```
  volume of cell :      315.37
      direct lattice vectors                 reciprocal lattice vectors
     4.027896691  0.000000000  0.000000000     0.248268532  0.000000000  0.000000000
     0.000000000  6.458488223  0.000000000     0.000000000  0.154834996  0.000000000
     0.000000000  0.000000000 12.122876800     0.000000000  0.000000000  0.082488671

 POSITION                                       TOTAL-FORCE (eV/Angst)
 -----------------------------------------------------------------------------------
      0.00000      4.87129      4.32972         0.000000      0.000990     -0.000730
      0.00000      1.58720      4.32972         0.000000     -0.000990     -0.000730
      2.01395      1.64205      7.79315        -0.000000      0.000990      0.000730
      2.01395      4.81644      7.79315         0.000000     -0.000990      0.000730
      0.00000      3.22924     11.22689         0.000000      0.000000      0.000753
      2.01395      0.00000      0.89599        -0.000000     -0.000000     -0.000753
      0.00000      3.22924      6.60466         0.000000      0.000000      0.000797
      2.01395      0.00000      5.51822        -0.000000      0.000000     -0.000797
      0.00000      0.00000      2.59671        -0.000000      0.000000     -0.000928
      2.01395      3.22924      9.52617         0.000000     -0.000000      0.000928
      0.00000      0.00000      9.45503        -0.000000     -0.000000      0.001270
      2.01395      3.22924      2.66784        -0.000000      0.000000     -0.001270
 -----------------------------------------------------------------------------------
    total drift:                                0.000000      0.000000     -0.000000
```

The levels, in eV, are:

```
on the mesh  k = 0.0000 0.0000 0.0000  highest filled 1.2051  lowest empty 3.7469
```

The gap is 3.7469 − 1.2051 = 2.5418 eV.

Step 6:

```
point 1
DAV:  16    -0.183497512722E+03    0.75079E-07   -0.48067E-07  1192   0.882E-03
   1 F= -.18349751E+03 E0= -.18349751E+03  d E =-.380738E-12
  in kB      -9.20243    -7.10840   -38.53445     0.00000     0.00000     0.00000
  largest force 208.9 meV/Å
point 2
DAV:  15    -0.183528189300E+03   -0.85267E-07   -0.15920E-06  1680   0.191E-02
   1 F= -.18352819E+03 E0= -.18352819E+03  d E =-.340180E-52
  in kB      -0.56024    -1.08481   -25.38667     0.00000     0.00000     0.00000
  largest force 15.6 meV/Å
point 3
DAV:  13    -0.183529706267E+03    0.25684E-06   -0.34360E-07  1272   0.737E-03
   1 F= -.18352971E+03 E0= -.18352971E+03  d E =-.325874E-51
  in kB      -1.50262    -1.56749   -24.66328     0.00000     0.00000     0.00000
  largest force 5.1 meV/Å
point 4
DAV:  13    -0.183530535204E+03    0.22847E-06   -0.60583E-07  1208   0.849E-03
   1 F= -.18353054E+03 E0= -.18353054E+03  d E =-.611610E-50
  in kB      -1.70545    -1.91475   -24.37476     0.00000     0.00000     0.00000
  largest force 3.4 meV/Å
```

The last point's cell, positions and forces are:

```
  volume of cell :      324.14
      direct lattice vectors                 reciprocal lattice vectors
     4.033368046  0.000000000  0.000000000     0.247931751  0.000000000  0.000000000
     0.000000000  6.436179147  0.000000000     0.000000000  0.155371685  0.000000000
     0.000000000  0.000000000 12.486563100     0.000000000  0.000000000  0.080086089

 POSITION                                       TOTAL-FORCE (eV/Angst)
 -----------------------------------------------------------------------------------
      0.00000      4.84981      4.51631        -0.000000     -0.000268      0.000431
      0.00000      1.58637      4.51631         0.000000      0.000268      0.000431
      2.01668      1.63172      7.97025         0.000000     -0.000268     -0.000431
      2.01668      4.80446      7.97025         0.000000      0.000268     -0.000431
      0.00000      3.21809     11.40294        -0.000000      0.000000     -0.000440
      2.01668      0.00000      1.08362        -0.000000     -0.000000      0.000440
      0.00000      3.21809      6.79493         0.000000     -0.000000     -0.003448
      2.01668      0.00000      5.69163        -0.000000      0.000000      0.003448
      0.00000      0.00000      2.77412        -0.000000     -0.000000     -0.002635
      2.01668      3.21809      9.71244         0.000000      0.000000      0.002635
      0.00000      0.00000      9.61627        -0.000000     -0.000000      0.001688
      2.01668      3.21809      2.87030        -0.000000     -0.000000     -0.001688
 -----------------------------------------------------------------------------------
    total drift:                                0.000000      0.000000      0.000000
```

The levels, in eV, are:

```
on the mesh  k = 0.0000 0.0000 0.0000  highest filled 1.0473  lowest empty 3.5711
```

The gap is 3.5711 − 1.0473 = 2.5238 eV.

The table follows the longest of each kind of bond that the unstrained crystal has, which are the contacts within 1.2 times an atom's nearest distance and under 1 Å longer than the sum of the covalent radii, or else under 1.1 times that sum, counting only a cation's distances to anions. Together, the steps are:

| strain (%) | stress (GPa) | energy (meV/atom) | volume (Å³/atom) | space group | gap on the mesh (eV) | longest Ag–Br (Å) | longest Ag–F (Å) | longest Cs–Br (Å) | longest Cs–F (Å) | longest Rb–F (Å) |
| --- | --- | --- | --- | --- | --- | --- | --- | --- | --- | --- |
| 0.00 | 0.005 | 0.00 | 24.914 | Pmmn | 2.930 | 2.598 | 2.344 | 3.751 | 3.063 | 2.854 |
| 3.00 | 0.431 | 1.07 | 25.133 | Pmmn | 2.844 | 2.606 | 2.344 | 3.736 | 3.066 | 2.846 |
| 6.09 | 0.912 | 4.22 | 25.361 | Pmmn | 2.758 | 2.614 | 2.344 | 3.723 | 3.072 | 2.840 |
| 9.27 | 1.419 | 9.78 | 25.601 | Pmmn | 2.677 | 2.623 | 2.345 | 3.799 | 3.079 | 2.834 |
| 12.55 | 1.954 | 17.82 | 25.869 | Pmmn | 2.601 | 2.632 | 2.347 | 3.905 | 3.084 | 2.830 |
| 15.93 | 2.327 | 28.34 | 26.280 | Pmmn | 2.542 | 2.636 | 2.350 | 4.094 | 3.085 | 2.826 |
| 19.41 | 2.236 | 40.56 | 27.012 | Pmmn | 2.524 | 2.632 | 2.356 | 4.439 | 3.072 | 2.822 |

In the relaxed steps the other five stresses stay within 0.020 GPa of the unstrained cell's. The first step's rise in stress over its strain is 14.2 GPa, where the elastic tensor, calculated separately, gives 14.2 for a very small one. The work of a step is the mean of stress times volume at its two ends, times its logarithmic strain, summed over the components. Up to step 5 that comes to 28.2 meV per atom, against a rise in energy of 28.3.

The highest stress is 2.33 GPa, at step 5, so the peak lies at a strain between 12.6 and 19.4%. The curve doesn't bend steadily downwards before it, so the steps set no upper limit, and the strength is at least that. At step 6 the bond that has stretched most in proportion, which need not be the longest, is Cs–Br, from 3.63 Å at rest to 4.44.

### The pull along [0 1 0]

In Cartesian axes the pull is along (0.00, 1.00, 0.00). Each step adds a strain of 3% to the last cell. At step 10 the stress fell when the relaxation started from the guess, so that run is set aside, and from that step on the listings are of runs without one.

Step 1:

```
point 1
DAV:  23    -0.183990138246E+03    0.44140E-07   -0.55195E-06  2304   0.200E-02
   1 F= -.18399014E+03 E0= -.18399014E+03  d E =-.206404E-23
  in kB      -1.27728   -11.52261    -1.78401     0.00000     0.00000     0.00000
  largest force 11.3 meV/Å
point 2
DAV:  10    -0.183990425563E+03    0.53999E-06   -0.62059E-07  1192   0.807E-03
   1 F= -.18399043E+03 E0= -.18399043E+03  d E =-.277000E-21
  in kB      -1.92380   -11.80847    -2.31718     0.00000     0.00000     0.00000
  largest force 2.4 meV/Å
```

The last point's cell, positions and forces are:

```
  volume of cell :      304.47
      direct lattice vectors                 reciprocal lattice vectors
     4.329563237  0.000000000  0.000000000     0.230970180  0.000000000  0.000000000
     0.000000000  6.775054700  0.000000000     0.000000000  0.147600284  0.000000000
     0.000000000  0.000000000 10.379636494     0.000000000  0.000000000  0.096342488

 POSITION                                       TOTAL-FORCE (eV/Angst)
 -----------------------------------------------------------------------------------
      0.00000      5.13915      3.66908        -0.000000      0.000275     -0.000735
      0.00000      1.63591      3.66908        -0.000000     -0.000275     -0.000735
      2.16478      1.75162      6.71056         0.000000      0.000275      0.000735
      2.16478      5.02344      6.71056         0.000000     -0.000275      0.000735
      0.00000      3.38753      9.82870         0.000000     -0.000000      0.001114
      2.16478      0.00000      0.55093        -0.000000     -0.000000     -0.001114
      0.00000      3.38753      5.77653         0.000000     -0.000000     -0.002400
      2.16478      0.00000      4.60311         0.000000     -0.000000      0.002400
      0.00000      0.00000      1.98229         0.000000     -0.000000     -0.001759
      2.16478      3.38753      8.39734        -0.000000      0.000000      0.001759
      0.00000      0.00000      8.03641         0.000000      0.000000      0.000061
      2.16478      3.38753      2.34323         0.000000      0.000000     -0.000061
 -----------------------------------------------------------------------------------
    total drift:                                0.000000     -0.000000      0.000000
```

The levels, in eV, are:

```
on the mesh  k = 0.0000 0.0000 0.0000  highest filled 1.1719  lowest empty 4.0972
```

The gap is 4.0972 − 1.1719 = 2.9253 eV.

Step 2:

```
point 1
DAV:  12    -0.183909992479E+03   -0.35539E-06   -0.32217E-06  1904   0.180E-02
   1 F= -.18390999E+03 E0= -.18390999E+03  d E =-.143049E-21
  in kB      -1.68010   -20.54097    -1.68608     0.00000     0.00000     0.00000
  largest force 16.4 meV/Å
point 2
DAV:  12    -0.183910457286E+03   -0.17908E-06   -0.10405E-06  1392   0.814E-03
   1 F= -.18391046E+03 E0= -.18391046E+03  d E =-.415175E-17
  in kB      -1.96934   -20.68251    -2.13254     0.00000     0.00000     0.00000
  largest force 3.6 meV/Å
```

The last point's cell, positions and forces are:

```
  volume of cell :      310.20
      direct lattice vectors                 reciprocal lattice vectors
     4.318450431  0.000000000  0.000000000     0.231564543  0.000000000  0.000000000
     0.000000000  6.978306300  0.000000000     0.000000000  0.143301248  0.000000000
     0.000000000  0.000000000 10.293649842     0.000000000  0.000000000  0.097147272

 POSITION                                       TOTAL-FORCE (eV/Angst)
 -----------------------------------------------------------------------------------
      0.00000      5.30133      3.64340         0.000000      0.000015      0.000335
      0.00000      1.67698      3.64340         0.000000     -0.000015      0.000335
      2.15923      1.81218      6.65025        -0.000000      0.000015     -0.000335
      2.15923      5.16613      6.65025        -0.000000     -0.000015     -0.000335
      0.00000      3.48915      9.74241        -0.000000     -0.000000      0.001108
      2.15923      0.00000      0.55124         0.000000      0.000000     -0.001108
      0.00000      3.48915      5.71853         0.000000      0.000000      0.000150
      2.15923      0.00000      4.57512        -0.000000      0.000000     -0.000150
      0.00000      0.00000      1.98933        -0.000000     -0.000000      0.003624
      2.15923      3.48915      8.30432         0.000000      0.000000     -0.003624
      0.00000      0.00000      7.95944        -0.000000     -0.000000      0.000318
      2.15923      3.48915      2.33421        -0.000000     -0.000000     -0.000318
 -----------------------------------------------------------------------------------
    total drift:                                0.000000      0.000000      0.000000
```

The levels, in eV, are:

```
on the mesh  k = 0.0000 0.0000 0.0000  highest filled 1.0501  lowest empty 3.9737
```

The gap is 3.9737 − 1.0501 = 2.9236 eV.

Step 3:

```
point 1
DAV:  22    -0.183778100327E+03   -0.93951E-08   -0.84585E-07  1368   0.826E-03
   1 F= -.18377810E+03 E0= -.18377810E+03  d E =-.890183E-14
  in kB      -1.59099   -29.03102    -1.71678     0.00000     0.00000     0.00000
  largest force 10.7 meV/Å
point 2
DAV:  10    -0.183778337521E+03   -0.23105E-06   -0.47617E-06  2336   0.201E-02
   1 F= -.18377834E+03 E0= -.18377834E+03  d E =-.665507E-12
  in kB      -1.74953   -29.05663    -1.99008     0.00000     0.00000     0.00000
  largest force 4.6 meV/Å
```

The last point's cell, positions and forces are:

```
  volume of cell :      315.92
      direct lattice vectors                 reciprocal lattice vectors
     4.303741846  0.000000000  0.000000000     0.232355944  0.000000000  0.000000000
     0.000000000  7.187655500  0.000000000     0.000000000  0.139127425  0.000000000
     0.000000000  0.000000000 10.212864758     0.000000000  0.000000000  0.097915719

 POSITION                                       TOTAL-FORCE (eV/Angst)
 -----------------------------------------------------------------------------------
      0.00000      5.47026      3.61803         0.000000      0.000046      0.000030
      0.00000      1.71739      3.61803        -0.000000     -0.000046      0.000030
      2.15187      1.87643      6.59483         0.000000      0.000046     -0.000030
      2.15187      5.31122      6.59483         0.000000     -0.000046     -0.000030
      0.00000      3.59383      9.66653        -0.000000      0.000000      0.000158
      2.15187      0.00000      0.54633         0.000000      0.000000     -0.000158
      0.00000      3.59383      5.66133         0.000000     -0.000000      0.000897
      2.15187      0.00000      4.55154        -0.000000     -0.000000     -0.000897
      0.00000      0.00000      1.99605         0.000000      0.000000      0.004557
      2.15187      3.59383      8.21681        -0.000000     -0.000000     -0.004557
      0.00000      0.00000      7.88458        -0.000000     -0.000000     -0.000530
      2.15187      3.59383      2.32828        -0.000000      0.000000      0.000530
 -----------------------------------------------------------------------------------
    total drift:                                0.000000      0.000000      0.000000
```

The levels, in eV, are:

```
on the mesh  k = 0.0000 0.0000 0.0000  highest filled 0.9340  lowest empty 3.8533
```

The gap is 3.8533 − 0.9340 = 2.9193 eV.

Step 4:

```
point 1
DAV:  16    -0.183594740375E+03    0.42632E-07   -0.43799E-07  1248   0.731E-03
   1 F= -.18359474E+03 E0= -.18359474E+03  d E =-.299830E-71
  in kB      -1.38740   -37.00669    -1.47503     0.00000     0.00000     0.00000
  largest force 11.2 meV/Å
point 2
DAV:  15    -0.183595126422E+03    0.35525E-06   -0.11969E-06  1328   0.120E-02
   1 F= -.18359513E+03 E0= -.18359513E+03  d E =-.920433E-63
  in kB      -2.05996   -37.40198    -2.13808     0.00000     0.00000     0.00000
  largest force 7.4 meV/Å
```

The last point's cell, positions and forces are:

```
  volume of cell :      322.06
      direct lattice vectors                 reciprocal lattice vectors
     4.295464362  0.000000000  0.000000000     0.232803701  0.000000000  0.000000000
     0.000000000  7.403285200  0.000000000     0.000000000  0.135075169  0.000000000
     0.000000000  0.000000000 10.127437325     0.000000000  0.000000000  0.098741663

 POSITION                                       TOTAL-FORCE (eV/Angst)
 -----------------------------------------------------------------------------------
      0.00000      5.64684      3.58937         0.000000      0.002255     -0.001215
      0.00000      1.75645      3.58937        -0.000000     -0.002255     -0.001215
      2.14773      1.94519      6.53807         0.000000      0.002255      0.001215
      2.14773      5.45809      6.53807         0.000000     -0.002255      0.001215
      0.00000      3.70164      9.58761        -0.000000      0.000000     -0.003297
      2.14773      0.00000      0.53983        -0.000000      0.000000      0.003297
      0.00000      3.70164      5.60306        -0.000000      0.000000      0.000393
      2.14773      0.00000      4.52438         0.000000      0.000000     -0.000393
      0.00000      0.00000      1.99874        -0.000000      0.000000     -0.007386
      2.14773      3.70164      8.12870        -0.000000      0.000000      0.007386
      0.00000      0.00000      7.80320        -0.000000      0.000000      0.002322
      2.14773      3.70164      2.32423         0.000000      0.000000     -0.002322
 -----------------------------------------------------------------------------------
    total drift:                                0.000000      0.000000      0.000000
```

The levels, in eV, are:

```
on the mesh  k = 0.0000 0.0000 0.0000  highest filled 0.8081  lowest empty 3.7258
```

The gap is 3.7258 − 0.8081 = 2.9177 eV.

Step 5:

```
point 1
DAV:  15    -0.183361155681E+03   -0.57375E-06   -0.90058E-07  1464   0.890E-03
   1 F= -.18336116E+03 E0= -.18336116E+03  d E =-.670287E-76
  in kB      -1.26125   -44.64284    -1.46499     0.00000     0.00000     0.00000
  largest force 5.5 meV/Å
point 2
DAV:  11    -0.183361307143E+03   -0.16080E-06   -0.10107E-06  1376   0.824E-03
   1 F= -.18336131E+03 E0= -.18336131E+03  d E =-.509528E-64
  in kB      -1.76270   -44.75453    -1.95185     0.00000     0.00000     0.00000
  largest force 2.4 meV/Å
```

The last point's cell, positions and forces are:

```
  volume of cell :      328.65
      direct lattice vectors                 reciprocal lattice vectors
     4.287532897  0.000000000  0.000000000     0.233234362  0.000000000  0.000000000
     0.000000000  7.625383800  0.000000000     0.000000000  0.131140940  0.000000000
     0.000000000  0.000000000 10.052251343     0.000000000  0.000000000  0.099480203

 POSITION                                       TOTAL-FORCE (eV/Angst)
 -----------------------------------------------------------------------------------
      0.00000      5.82966      3.56273        -0.000000      0.000248     -0.000952
      0.00000      1.79573      3.56273         0.000000     -0.000248     -0.000952
      2.14377      2.01697      6.48952         0.000000      0.000248      0.000952
      2.14377      5.60842      6.48952        -0.000000     -0.000248      0.000952
      0.00000      3.81269      9.51648         0.000000      0.000000      0.000169
      2.14377      0.00000      0.53577         0.000000      0.000000     -0.000169
      0.00000      3.81269      5.55048         0.000000      0.000000      0.000341
      2.14377      0.00000      4.50177        -0.000000     -0.000000     -0.000341
      0.00000      0.00000      2.00525         0.000000     -0.000000     -0.002387
      2.14377      3.81269      8.04700        -0.000000      0.000000      0.002387
      0.00000      0.00000      7.73456         0.000000      0.000000      0.001192
      2.14377      3.81269      2.31770        -0.000000     -0.000000     -0.001192
 -----------------------------------------------------------------------------------
    total drift:                                0.000000      0.000000      0.000000
```

The levels, in eV, are:

```
on the mesh  k = 0.0000 0.0000 0.0000  highest filled 0.6727  lowest empty 3.5916
```

The gap is 3.5916 − 0.6727 = 2.9189 eV.

Step 6:

```
point 1
DAV:  14    -0.183076152716E+03    0.55357E-06   -0.22045E-06  1720   0.135E-02
   1 F= -.18307615E+03 E0= -.18307615E+03  d E =-.317808E-61
  in kB      -1.04192   -51.85937    -1.18178     0.00000     0.00000     0.00000
  largest force 9.2 meV/Å
point 2
DAV:  17    -0.183076626775E+03   -0.46970E-06   -0.86123E-07  1288   0.868E-03
   1 F= -.18307663E+03 E0= -.18307663E+03  d E =-.702218E-54
  in kB      -1.82787   -51.93392    -2.10704     0.00000     0.00000     0.00000
  largest force 3.3 meV/Å
```

The last point's cell, positions and forces are:

```
  volume of cell :      336.01
      direct lattice vectors                 reciprocal lattice vectors
     4.283009348  0.000000000  0.000000000     0.233480695  0.000000000  0.000000000
     0.000000000  7.854145300  0.000000000     0.000000000  0.127321301  0.000000000
     0.000000000  0.000000000  9.988682815     0.000000000  0.000000000  0.100113300

 POSITION                                       TOTAL-FORCE (eV/Angst)
 -----------------------------------------------------------------------------------
      0.00000      6.02389      3.53739        -0.000000      0.000914      0.000963
      0.00000      1.83026      3.53739         0.000000     -0.000914      0.000963
      2.14150      2.09681      6.45129        -0.000000      0.000914     -0.000963
      2.14150      5.75733      6.45129         0.000000     -0.000914     -0.000963
      0.00000      3.92707      9.45779         0.000000      0.000000      0.001743
      2.14150      0.00000      0.53089        -0.000000     -0.000000     -0.001743
      0.00000      3.92707      5.50763         0.000000     -0.000000      0.000314
      2.14150      0.00000      4.48105         0.000000      0.000000     -0.000314
      0.00000      0.00000      2.00992         0.000000     -0.000000      0.003341
      2.14150      3.92707      7.97876        -0.000000      0.000000     -0.003341
      0.00000      0.00000      7.67663         0.000000     -0.000000      0.002253
      2.14150      3.92707      2.31205         0.000000      0.000000     -0.002253
 -----------------------------------------------------------------------------------
    total drift:                                0.000000      0.000000      0.000000
```

The levels, in eV, are:

```
on the mesh  k = 0.0000 0.0000 0.0000  highest filled 0.5283  lowest empty 3.4469
```

The gap is 3.4469 − 0.5283 = 2.9186 eV.

Step 7:

```
point 1
DAV:  16    -0.182740966832E+03   -0.17591E-06   -0.90660E-07  1336   0.747E-03
   1 F= -.18274097E+03 E0= -.18274097E+03  d E =-.152781E-46
  in kB      -1.29046   -58.28217    -1.10679     0.00000     0.00000     0.00000
  largest force 11.1 meV/Å
point 2
DAV:  14    -0.182742343183E+03    0.20649E-06   -0.22436E-06  1800   0.278E-02
   1 F= -.18274234E+03 E0= -.18274234E+03  d E =-.285121E-39
  in kB      -1.75009   -58.42374    -1.87129     0.00000     0.00000     0.00000
  largest force 7.8 meV/Å
point 3
DAV:   9    -0.182742303932E+03    0.23581E-06   -0.12563E-06  1568   0.125E-02
   1 F= -.18274230E+03 E0= -.18274230E+03  d E =-.657478E-39
  in kB      -1.71033   -58.41748    -1.97207     0.00000     0.00000     0.00000
  largest force 7.3 meV/Å
```

The last point's cell, positions and forces are:

```
  volume of cell :      343.81
      direct lattice vectors                 reciprocal lattice vectors
     4.283259509  0.000000000  0.000000000     0.233467059  0.000000000  0.000000000
     0.000000000  8.089769700  0.000000000     0.000000000  0.123612913  0.000000000
     0.000000000  0.000000000  9.922151681     0.000000000  0.000000000  0.100784591

 POSITION                                       TOTAL-FORCE (eV/Angst)
 -----------------------------------------------------------------------------------
      0.00000      6.23190      3.51055        -0.000000     -0.000473      0.000724
      0.00000      1.85787      3.51055         0.000000      0.000473      0.000724
      2.14163      2.18702      6.41160        -0.000000     -0.000473     -0.000724
      2.14163      5.90275      6.41160         0.000000      0.000473     -0.000724
      0.00000      4.04488      9.39987         0.000000      0.000000      0.000447
      2.14163      0.00000      0.52228         0.000000     -0.000000     -0.000447
      0.00000      4.04488      5.46919         0.000000      0.000000      0.001118
      2.14163      0.00000      4.45296         0.000000      0.000000     -0.001118
      0.00000      0.00000      2.00954         0.000000      0.000000     -0.007337
      2.14163      4.04488      7.91261        -0.000000     -0.000000      0.007337
      0.00000      0.00000      7.61850         0.000000      0.000000     -0.000388
      2.14163      4.04488      2.30365         0.000000     -0.000000      0.000388
 -----------------------------------------------------------------------------------
    total drift:                                0.000000      0.000000      0.000000
```

The levels, in eV, are:

```
on the mesh  k = 0.0000 0.0000 0.0000  highest filled 0.3761  lowest empty 3.3006
```

The gap is 3.3006 − 0.3761 = 2.9245 eV.

Step 8:

```
point 1
DAV:  16    -0.182361736954E+03    0.11788E-06   -0.19727E-07  1160   0.683E-03
   1 F= -.18236174E+03 E0= -.18236174E+03  d E =-.215938E-20
  in kB      -0.76597   -62.41183    -1.12682     0.00000     0.00000     0.00000
  largest force 21.1 meV/Å
point 2
DAV:  22    -0.182364777964E+03   -0.67403E-07   -0.66420E-07  1152   0.882E-03
   1 F= -.18236478E+03 E0= -.18236478E+03  d E =-.945170E-20
  in kB      -1.68495   -63.15794    -1.77358     0.00000     0.00000     0.00000
  largest force 8.1 meV/Å
point 3
DAV:   6    -0.182364789216E+03    0.22821E-06   -0.35974E-06  2224   0.164E-02
   1 F= -.18236479E+03 E0= -.18236479E+03  d E =-.123758E-18
  in kB      -1.64443   -62.97311    -1.89496     0.00000     0.00000     0.00000
  largest force 2.0 meV/Å
```

The last point's cell, positions and forces are:

```
  volume of cell :      352.33
      direct lattice vectors                 reciprocal lattice vectors
     4.294368430  0.000000000  0.000000000     0.232863113  0.000000000  0.000000000
     0.000000000  8.332462800  0.000000000     0.000000000  0.120012537  0.000000000
     0.000000000  0.000000000  9.846275608     0.000000000  0.000000000  0.101561244

 POSITION                                       TOTAL-FORCE (eV/Angst)
 -----------------------------------------------------------------------------------
      0.00000      6.46937      3.47911         0.000000      0.000788      0.000786
      0.00000      1.86310      3.47911         0.000000     -0.000788      0.000786
      2.14718      2.30313      6.36716        -0.000000      0.000788     -0.000786
      2.14718      6.02933      6.36716        -0.000000     -0.000788     -0.000786
      0.00000      4.16623      9.35101         0.000000     -0.000000     -0.000922
      2.14718      0.00000      0.49526        -0.000000      0.000000      0.000922
      0.00000      4.16623      5.44949        -0.000000      0.000000      0.001798
      2.14718      0.00000      4.39679        -0.000000      0.000000     -0.001798
      0.00000      0.00000      1.98103        -0.000000     -0.000000     -0.001967
      2.14718      4.16623      7.86525         0.000000      0.000000      0.001967
      0.00000      0.00000      7.53871         0.000000     -0.000000      0.000759
      2.14718      4.16623      2.30757         0.000000      0.000000     -0.000759
 -----------------------------------------------------------------------------------
    total drift:                                0.000000      0.000000      0.000000
```

The levels, in eV, are:

```
on the mesh  k = 0.0000 0.0000 0.0000  highest filled 0.2203  lowest empty 3.1528
```

The gap is 3.1528 − 0.2203 = 2.9325 eV.

Step 9:

```
point 1
DAV:  16    -0.181955290043E+03    0.34741E-06   -0.18249E-07  1176   0.520E-03
   1 F= -.18195529E+03 E0= -.18195529E+03  d E =-.819982E-15
  in kB      -0.57980   -64.14193    -1.23423     0.00000     0.00000     0.00000
  largest force 14.6 meV/Å
point 2
DAV:  29    -0.181956478806E+03   -0.27604E-06   -0.27975E-05  2288   0.708E-02
   1 F= -.18195648E+03 E0= -.18195648E+03  d E =-.117087E-16
  in kB      -1.35394   -63.72950    -1.59791     0.00000     0.00000     0.00000
  largest force 36.3 meV/Å
point 3
DAV:  17    -0.181956434441E+03   -0.47635E-06   -0.31849E-07  1152   0.499E-03
   1 F= -.18195643E+03 E0= -.18195643E+03  d E =-.118030E-11
  in kB      -2.40685   -62.65474    -2.38676     0.00000     0.00000     0.00000
  largest force 30.3 meV/Å
point 4
DAV:  14    -0.181957040432E+03   -0.49523E-06   -0.16814E-06  1600   0.145E-02
   1 F= -.18195704E+03 E0= -.18195704E+03  d E =-.215868E-12
  in kB      -1.72446   -63.08336    -1.99928     0.00000     0.00000     0.00000
  largest force 17.1 meV/Å
point 5
DAV:  11    -0.181956997039E+03   -0.39505E-07   -0.33494E-07  1152   0.676E-03
   1 F= -.18195700E+03 E0= -.18195700E+03  d E =-.664040E-13
  in kB      -1.63634   -63.24463    -1.91204     0.00000     0.00000     0.00000
  largest force 3.1 meV/Å
```

The last point's cell, positions and forces are:

```
  volume of cell :      361.57
      direct lattice vectors                 reciprocal lattice vectors
     4.314340410  0.000000000  0.000000000     0.231785141  0.000000000  0.000000000
     0.000000000  8.582436700  0.000000000     0.000000000  0.116517026  0.000000000
     0.000000000  0.000000000  9.764840617     0.000000000  0.000000000  0.102408226

 POSITION                                       TOTAL-FORCE (eV/Angst)
 -----------------------------------------------------------------------------------
      0.00000      6.76948      3.43904         0.000000      0.000086      0.000662
      0.00000      1.81296      3.43904        -0.000000     -0.000086      0.000662
      2.15717      2.47826      6.32580         0.000000      0.000086     -0.000662
      2.15717      6.10418      6.32580        -0.000000     -0.000086     -0.000662
      0.00000      4.29122      9.35452         0.000000     -0.000000     -0.000758
      2.15717      0.00000      0.41032        -0.000000      0.000000      0.000758
      0.00000      4.29122      5.49029         0.000000     -0.000000     -0.000920
      2.15717      0.00000      4.27455        -0.000000      0.000000      0.000920
      0.00000      0.00000      1.88591         0.000000     -0.000000      0.003142
      2.15717      4.29122      7.87893        -0.000000      0.000000     -0.003142
      0.00000      0.00000      7.40745        -0.000000      0.000000      0.000003
      2.15717      4.29122      2.35739         0.000000     -0.000000     -0.000003
 -----------------------------------------------------------------------------------
    total drift:                                0.000000      0.000000      0.000000
```

The levels, in eV, are:

```
on the mesh  k = 0.0000 0.0000 0.0000  highest filled 0.0724  lowest empty 3.0081
```

The gap is 3.0081 − 0.0724 = 2.9357 eV.

Step 10:

```
point 1
DAV:  16    -0.181522063791E+03    0.49496E-06   -0.26189E-07  1152   0.566E-03
   1 F= -.18152206E+03 E0= -.18152206E+03  d E =-.103980E-71
  in kB      -1.71535   -69.07384    -3.30283     0.00000     0.00000     0.00000
  largest force 182.7 meV/Å
point 2
DAV:  22    -0.181543891216E+03    0.43420E-06   -0.11999E-06  1376   0.929E-03
   1 F= -.18154389E+03 E0= -.18154389E+03  d E =-.448109E-39
  in kB      -0.01942   -57.59341    -1.78633     0.00000     0.00000     0.00000
  largest force 91.4 meV/Å
point 3
DAV:  11    -0.181557282149E+03    0.19063E-06   -0.41434E-06  2200   0.176E-02
   1 F= -.18155728E+03 E0= -.18155728E+03  d E =-.782509E-46
  in kB      -1.47058   -60.58541    -1.81149     0.00000     0.00000     0.00000
  largest force 17.8 meV/Å
point 4
DAV:  16    -0.181558330235E+03    0.57573E-07   -0.47552E-07  1160   0.113E-02
   1 F= -.18155833E+03 E0= -.18155833E+03  d E =-.445511E-46
  in kB      -1.63004   -61.06918    -2.09870     0.00000     0.00000     0.00000
  largest force 10.3 meV/Å
point 5
DAV:  13    -0.181558558383E+03    0.25946E-07   -0.15220E-06  1576   0.111E-02
   1 F= -.18155856E+03 E0= -.18155856E+03  d E =-.375575E-46
  in kB      -1.52706   -60.83817    -1.90734     0.00000     0.00000     0.00000
  largest force 11.7 meV/Å
point 6
DAV:  18    -0.181558288784E+03   -0.26300E-06   -0.40740E-07  1176   0.690E-03
   1 F= -.18155829E+03 E0= -.18155829E+03  d E =-.565244E-42
  in kB      -1.43020   -60.53025    -1.78601     0.00000     0.00000     0.00000
  largest force 9.9 meV/Å
point 7
DAV:  12    -0.181558563202E+03    0.27648E-06   -0.45432E-06  2240   0.205E-02
   1 F= -.18155856E+03 E0= -.18155856E+03  d E =-.189315E-43
  in kB      -1.40120   -60.57848    -1.75102     0.00000     0.00000     0.00000
  largest force 19.3 meV/Å
point 8
DAV:  10    -0.181558456241E+03   -0.45548E-06   -0.73490E-07  1256   0.716E-03
   1 F= -.18155846E+03 E0= -.18155846E+03  d E =-.751533E-43
  in kB      -1.42512   -60.51158    -1.80743     0.00000     0.00000     0.00000
  largest force 4.3 meV/Å
```

The last point's cell, positions and forces are:

```
  volume of cell :      372.56
      direct lattice vectors                 reciprocal lattice vectors
     4.329317919  0.000000000  0.000000000     0.230983268  0.000000000  0.000000000
     0.000000000  8.839909800  0.000000000     0.000000000  0.113123326  0.000000000
     0.000000000  0.000000000  9.734741473     0.000000000  0.000000000  0.102724865

 POSITION                                       TOTAL-FORCE (eV/Angst)
 -----------------------------------------------------------------------------------
      0.00000      7.06054      3.39417        -0.000000     -0.001991     -0.000810
      0.00000      1.77937      3.39417         0.000000      0.001991     -0.000810
      2.16466      2.64058      6.34057        -0.000000     -0.001991      0.000810
      2.16466      6.19933      6.34057         0.000000      0.001991      0.000810
      0.00000      4.41995      9.40017        -0.000000     -0.000000     -0.002521
      2.16466      0.00000      0.33457         0.000000      0.000000      0.002521
      0.00000      4.41995      5.57442        -0.000000      0.000000     -0.002256
      2.16466      0.00000      4.16032        -0.000000      0.000000      0.002256
      0.00000      0.00000      1.80475         0.000000      0.000000      0.004347
      2.16466      4.41995      7.92999        -0.000000     -0.000000     -0.004347
      0.00000      0.00000      7.32711         0.000000      0.000000     -0.000748
      2.16466      4.41995      2.40763        -0.000000     -0.000000      0.000748
 -----------------------------------------------------------------------------------
    total drift:                                0.000000      0.000000      0.000000
```

The levels, in eV, are:

```
on the mesh  k = 0.0000 0.0000 0.0000  highest filled -0.0969  lowest empty 2.8388
```

The gap is 2.8388 − (-0.0969) = 2.9357 eV.

The table follows the longest of each kind of bond that the unstrained crystal has, which are the contacts within 1.2 times an atom's nearest distance and under 1 Å longer than the sum of the covalent radii, or else under 1.1 times that sum, counting only a cation's distances to anions. Together, the steps are:

| strain (%) | stress (GPa) | energy (meV/atom) | volume (Å³/atom) | space group | gap on the mesh (eV) | longest Ag–Br (Å) | longest Ag–F (Å) | longest Cs–Br (Å) | longest Cs–F (Å) | longest Rb–F (Å) |
| --- | --- | --- | --- | --- | --- | --- | --- | --- | --- | --- |
| 0.00 | -0.011 | 0.00 | 24.914 | Pmmn | 2.930 | 2.598 | 2.344 | 3.751 | 3.063 | 2.854 |
| 3.00 | 0.966 | 2.23 | 25.372 | Pmmn | 2.925 | 2.595 | 2.350 | 3.832 | 3.084 | 2.870 |
| 6.09 | 1.857 | 8.90 | 25.850 | Pmmn | 2.924 | 2.594 | 2.355 | 3.918 | 3.108 | 2.888 |
| 9.27 | 2.699 | 19.91 | 26.327 | Pmmn | 2.919 | 2.595 | 2.362 | 4.011 | 3.133 | 2.907 |
| 12.55 | 3.537 | 35.18 | 26.838 | Pmmn | 2.918 | 2.596 | 2.370 | 4.109 | 3.162 | 2.928 |
| 15.93 | 4.276 | 54.66 | 27.387 | Pmmn | 2.919 | 2.599 | 2.377 | 4.209 | 3.196 | 2.950 |
| 19.41 | 4.999 | 78.38 | 28.001 | Pmmn | 2.919 | 2.603 | 2.384 | 4.312 | 3.238 | 2.971 |
| 22.99 | 5.651 | 106.24 | 28.651 | Pmmn | 2.925 | 2.607 | 2.388 | 4.420 | 3.290 | 2.988 |
| 26.68 | 6.112 | 137.70 | 29.361 | Pmmn | 2.933 | 2.611 | 2.391 | 4.543 | 3.360 | 3.031 |
| 30.48 | 6.144 | 171.69 | 30.131 | Pmmn | 2.936 | 2.614 | 2.387 | 4.712 | 3.459 | 3.217 |
| 34.39 | 5.876 | 204.90 | 31.046 | Pmmn | 2.936 | 2.617 | 2.386 | 4.882 | 3.554 | 3.424 |

In the relaxed steps the other five stresses stay within 0.028 GPa of the unstrained cell's. The first step's rise in stress over its strain is 32.6 GPa, where the elastic tensor, calculated separately, gives 34.0 for a very small one. The work of a step is the mean of stress times volume at its two ends, times its logarithmic strain, summed over the components. Up to step 9 that comes to 171.4 meV per atom, against a rise in energy of 171.7.

The highest stress is 6.14 GPa, at step 9, so the peak lies at a strain between 26.7 and 34.4%. If the curve bends downwards, no step rises by more than the one before it, so the peak is at most 2 × 6.112 − 5.651 = 6.57 GPa. The strength is then 6.14 to 6.57 GPa. At step 10 the bond that has stretched most in proportion, which need not be the longest, is Cs–Br, from 3.75 Å at rest to 4.88.

### The pull along [1 0 0]

In Cartesian axes the pull is along (1.00, 0.00, 0.00). Each step adds a strain of 3% to the last cell. At step 9 the stress fell when the relaxation started from the guess, so that run is set aside, and from that step on the listings are of runs without one.

Step 1:

```
point 1
DAV:  17    -0.183999902789E+03    0.14007E-06   -0.33459E-07  1216   0.651E-03
   1 F= -.18399990E+03 E0= -.18399990E+03  d E =-.540951E-19
  in kB      -9.48479    -1.65668    -2.80307     0.00000     0.00000     0.00000
  largest force 7.2 meV/Å
point 2
DAV:   8    -0.183999994766E+03    0.19385E-07   -0.33809E-07  1376   0.695E-03
   1 F= -.18399999E+03 E0= -.18399999E+03  d E =-.134692E-19
  in kB      -9.06068    -2.04737    -2.31883     0.00000     0.00000     0.00000
  largest force 1.0 meV/Å
```

The last point's cell, positions and forces are:

```
  volume of cell :      299.01
      direct lattice vectors                 reciprocal lattice vectors
     4.476712700  0.000000000  0.000000000     0.223378194  0.000000000  0.000000000
     0.000000000  6.561884847  0.000000000     0.000000000  0.152395238  0.000000000
     0.000000000  0.000000000 10.178737632     0.000000000  0.000000000  0.098244010

 POSITION                                       TOTAL-FORCE (eV/Angst)
 -----------------------------------------------------------------------------------
      0.00000      4.97648      3.59095        -0.000000      0.000048     -0.000511
      0.00000      1.58541      3.59095        -0.000000     -0.000048     -0.000511
      2.23836      1.69554      6.58779         0.000000      0.000048      0.000511
      2.23836      4.86635      6.58779         0.000000     -0.000048      0.000511
      0.00000      3.28094      9.64848         0.000000     -0.000000     -0.000195
      2.23836      0.00000      0.53025         0.000000     -0.000000      0.000195
      0.00000      3.28094      5.71329         0.000000     -0.000000      0.000457
      2.23836      0.00000      4.46545        -0.000000     -0.000000     -0.000457
      0.00000      0.00000      1.86139         0.000000     -0.000000     -0.001018
      2.23836      3.28094      8.31735        -0.000000     -0.000000      0.001018
      0.00000      0.00000      7.84898        -0.000000     -0.000000     -0.000119
      2.23836      3.28094      2.32976        -0.000000     -0.000000      0.000119
 -----------------------------------------------------------------------------------
    total drift:                                0.000000      0.000000      0.000000
```

The levels, in eV, are:

```
on the mesh  k = 0.0000 0.0000 0.0000  highest filled 1.1637  lowest empty 4.1835
```

The gap is 4.1835 − 1.1637 = 3.0198 eV.

Step 2:

```
point 1
DAV:  13    -0.183940217087E+03   -0.16749E-06   -0.88580E-07  1504   0.878E-03
   1 F= -.18394022E+03 E0= -.18394022E+03  d E =-.277989E-35
  in kB     -17.71798    -1.67784    -2.33549     0.00000     0.00000     0.00000
  largest force 12.2 meV/Å
point 2
DAV:   7    -0.183940350779E+03   -0.21456E-06   -0.19295E-06  1824   0.108E-02
   1 F= -.18394035E+03 E0= -.18394035E+03  d E =-.133628E-32
  in kB     -17.70458    -2.03527    -2.44169     0.00000     0.00000     0.00000
  largest force 2.8 meV/Å
```

The last point's cell, positions and forces are:

```
  volume of cell :      299.29
      direct lattice vectors                 reciprocal lattice vectors
     4.611014100  0.000000000  0.000000000     0.216872033  0.000000000  0.000000000
     0.000000000  6.551361601  0.000000000     0.000000000  0.152640025  0.000000000
     0.000000000  0.000000000  9.907337164     0.000000000  0.000000000  0.100935295

 POSITION                                       TOTAL-FORCE (eV/Angst)
 -----------------------------------------------------------------------------------
      0.00000      4.97677      3.49322         0.000000      0.001606      0.002270
      0.00000      1.57459      3.49322        -0.000000     -0.001606      0.002270
      2.30551      1.70109      6.41411         0.000000      0.001606     -0.002270
      2.30551      4.85028      6.41411        -0.000000     -0.001606     -0.002270
      0.00000      3.27568      9.39445         0.000000      0.000000     -0.000755
      2.30551      0.00000      0.51289         0.000000      0.000000      0.000755
      0.00000      3.27568      5.59326         0.000000      0.000000      0.001888
      2.30551      0.00000      4.31408        -0.000000     -0.000000     -0.001888
      0.00000      0.00000      1.75406        -0.000000     -0.000000     -0.001945
      2.30551      3.27568      8.15327         0.000000     -0.000000      0.001945
      0.00000      0.00000      7.60071        -0.000000      0.000000     -0.002151
      2.30551      3.27568      2.30663        -0.000000     -0.000000      0.002151
 -----------------------------------------------------------------------------------
    total drift:                                0.000000      0.000000      0.000000
```

The levels, in eV, are:

```
on the mesh  k = 0.0000 0.0000 0.0000  highest filled 1.0195  lowest empty 4.1182
```

The gap is 4.1182 − 1.0195 = 3.0987 eV.

Step 3:

```
point 1
DAV:  17    -0.183829970518E+03    0.15848E-06   -0.18332E-06  1896   0.877E-03
   1 F= -.18382997E+03 E0= -.18382997E+03  d E =-.399885E-53
  in kB     -26.97801    -1.94406    -2.10520     0.00000     0.00000     0.00000
  largest force 16.2 meV/Å
point 2
DAV:  10    -0.183830127448E+03   -0.85225E-07   -0.14801E-06  1680   0.109E-02
   1 F= -.18383013E+03 E0= -.18383013E+03  d E =-.218936E-49
  in kB     -27.14969    -2.10572    -2.27873     0.00000     0.00000     0.00000
  largest force 2.6 meV/Å
```

The last point's cell, positions and forces are:

```
  volume of cell :      299.79
      direct lattice vectors                 reciprocal lattice vectors
     4.749344500  0.000000000  0.000000000     0.210555372  0.000000000  0.000000000
     0.000000000  6.546850138  0.000000000     0.000000000  0.152745210  0.000000000
     0.000000000  0.000000000  9.641767407     0.000000000  0.000000000  0.103715425

 POSITION                                       TOTAL-FORCE (eV/Angst)
 -----------------------------------------------------------------------------------
      0.00000      4.98375      3.39971         0.000000      0.000061     -0.000889
      0.00000      1.56310      3.39971         0.000000     -0.000061     -0.000889
      2.37467      1.71033      6.24206        -0.000000      0.000061      0.000889
      2.37467      4.83652      6.24206        -0.000000     -0.000061      0.000889
      0.00000      3.27343      9.14659         0.000000      0.000000      0.000610
      2.37467      0.00000      0.49518        -0.000000     -0.000000     -0.000610
      0.00000      3.27343      5.46889         0.000000     -0.000000      0.002594
      2.37467      0.00000      4.17287         0.000000      0.000000     -0.002594
      0.00000      0.00000      1.65229        -0.000000      0.000000      0.000921
      2.37467      3.27343      7.98947        -0.000000     -0.000000     -0.000921
      0.00000      0.00000      7.35426        -0.000000     -0.000000      0.001053
      2.37467      3.27343      2.28750        -0.000000     -0.000000     -0.001053
 -----------------------------------------------------------------------------------
    total drift:                                0.000000      0.000000      0.000000
```

The levels, in eV, are:

```
on the mesh  k = 0.0000 0.0000 0.5000  highest filled 0.8664  lowest empty 4.3703
on the mesh  k = 0.0000 0.0000 0.0000  highest filled 0.8592  lowest empty 4.0218
```

The gap is 4.0218 − 0.8664 = 3.1554 eV.

Step 4:

```
point 1
DAV:  14    -0.183664044434E+03    0.41954E-06   -0.84450E-07  1440   0.895E-03
   1 F= -.18366404E+03 E0= -.18366404E+03  d E =-.107607E-14
  in kB     -37.06637    -1.89240    -1.88710     0.00000     0.00000     0.00000
  largest force 15.2 meV/Å
point 2
DAV:  10    -0.183664123307E+03   -0.38863E-06   -0.41113E-07  1352   0.828E-03
   1 F= -.18366412E+03 E0= -.18366412E+03  d E =-.662802E-12
  in kB     -37.18734    -1.99962    -2.14779     0.00000     0.00000     0.00000
  largest force 1.3 meV/Å
```

The last point's cell, positions and forces are:

```
  volume of cell :      300.95
      direct lattice vectors                 reciprocal lattice vectors
     4.891824800  0.000000000  0.000000000     0.204422693  0.000000000  0.000000000
     0.000000000  6.543675806  0.000000000     0.000000000  0.152819307  0.000000000
     0.000000000  0.000000000  9.401668319     0.000000000  0.000000000  0.106364101

 POSITION                                       TOTAL-FORCE (eV/Angst)
 -----------------------------------------------------------------------------------
      0.00000      4.99395      3.31621        -0.000000      0.000053     -0.000797
      0.00000      1.54973      3.31621        -0.000000     -0.000053     -0.000797
      2.44591      1.72211      6.08546         0.000000      0.000053      0.000797
      2.44591      4.82156      6.08546         0.000000     -0.000053      0.000797
      0.00000      3.27184      8.92550         0.000000     -0.000000      0.000383
      2.44591      0.00000      0.47617        -0.000000      0.000000     -0.000383
      0.00000      3.27184      5.35046         0.000000      0.000000      0.000123
      2.44591      0.00000      4.05121         0.000000     -0.000000     -0.000123
      0.00000      0.00000      1.56252         0.000000      0.000000      0.001240
      2.44591      3.27184      7.83915        -0.000000     -0.000000     -0.001240
      0.00000      0.00000      7.13081        -0.000000     -0.000000      0.001309
      2.44591      3.27184      2.27086        -0.000000      0.000000     -0.001309
 -----------------------------------------------------------------------------------
    total drift:                                0.000000      0.000000      0.000000
```

The levels, in eV, are:

```
on the mesh  k = 0.2500 0.3333 0.5000  highest filled 0.7756  lowest empty 5.5386
on the mesh  k = 0.0000 0.0000 0.0000  highest filled 0.7240  lowest empty 3.8972
```

The gap is 3.8972 − 0.7756 = 3.1216 eV.

Step 5:

```
point 1
DAV:  16    -0.183441971459E+03   -0.75381E-07   -0.56087E-06  2360   0.223E-02
   1 F= -.18344197E+03 E0= -.18344197E+03  d E =-.409513E-75
  in kB     -46.51271    -1.92926    -1.72655     0.00000     0.00000     0.00000
  largest force 11.7 meV/Å
point 2
DAV:  10    -0.183442049106E+03    0.35299E-06   -0.62546E-07  1424   0.149E-02
   1 F= -.18344205E+03 E0= -.18344205E+03  d E =-.571105E-53
  in kB     -46.66946    -1.86080    -1.97486     0.00000     0.00000     0.00000
  largest force 9.1 meV/Å
```

The last point's cell, positions and forces are:

```
  volume of cell :      303.11
      direct lattice vectors                 reciprocal lattice vectors
     5.038579500  0.000000000  0.000000000     0.198468636  0.000000000  0.000000000
     0.000000000  6.546709801  0.000000000     0.000000000  0.152748484  0.000000000
     0.000000000  0.000000000  9.189165159     0.000000000  0.000000000  0.108823814

 POSITION                                       TOTAL-FORCE (eV/Angst)
 -----------------------------------------------------------------------------------
      0.00000      5.00976      3.24714        -0.000000      0.001115     -0.001857
      0.00000      1.53695      3.24714         0.000000     -0.001115     -0.001857
      2.51929      1.73641      5.94203        -0.000000      0.001115      0.001857
      2.51929      4.81030      5.94203         0.000000     -0.001115      0.001857
      0.00000      3.27335      8.73203        -0.000000      0.000000     -0.000615
      2.51929      0.00000      0.45713         0.000000      0.000000      0.000615
      0.00000      3.27335      5.23931         0.000000      0.000000      0.000690
      2.51929      0.00000      3.94986        -0.000000      0.000000     -0.000690
      0.00000      0.00000      1.49245        -0.000000      0.000000     -0.009054
      2.51929      3.27335      7.69672         0.000000      0.000000      0.009054
      0.00000      0.00000      6.93481        -0.000000      0.000000     -0.001532
      2.51929      3.27335      2.25435         0.000000      0.000000      0.001532
 -----------------------------------------------------------------------------------
    total drift:                                0.000000      0.000000      0.000000
```

The levels, in eV, are:

```
on the mesh  k = 0.2500 0.3333 0.5000  highest filled 0.7358  lowest empty 5.3530
on the mesh  k = 0.0000 0.0000 0.0000  highest filled 0.6329  lowest empty 3.7483
```

The gap is 3.7483 − 0.7358 = 3.0125 eV.

Step 6:

```
point 1
DAV:  14    -0.183168057288E+03    0.38963E-06   -0.19977E-07  1200   0.552E-03
   1 F= -.18316806E+03 E0= -.18316806E+03  d E =-.212534E-29
  in kB     -54.56531    -1.91009    -1.66065     0.00000     0.00000     0.00000
  largest force 13.6 meV/Å
point 2
DAV:  10    -0.183168089361E+03   -0.20787E-06   -0.29462E-07  1328   0.542E-03
   1 F= -.18316809E+03 E0= -.18316809E+03  d E =-.232082E-27
  in kB     -54.81033    -1.96336    -2.09351     0.00000     0.00000     0.00000
  largest force 2.0 meV/Å
```

The last point's cell, positions and forces are:

```
  volume of cell :      305.83
      direct lattice vectors                 reciprocal lattice vectors
     5.189736900  0.000000000  0.000000000     0.192687995  0.000000000  0.000000000
     0.000000000  6.558407856  0.000000000     0.000000000  0.152476031  0.000000000
     0.000000000  0.000000000  8.985430527     0.000000000  0.000000000  0.111291273

 POSITION                                       TOTAL-FORCE (eV/Angst)
 -----------------------------------------------------------------------------------
      0.00000      5.03645      3.18588        -0.000000      0.000467     -0.000183
      0.00000      1.52196      3.18588         0.000000     -0.000467     -0.000183
      2.59487      1.75725      5.79955        -0.000000      0.000467      0.000183
      2.59487      4.80116      5.79955        -0.000000     -0.000467      0.000183
      0.00000      3.27920      8.55576         0.000000     -0.000000      0.000895
      2.59487      0.00000      0.42967         0.000000     -0.000000     -0.000895
      0.00000      3.27920      5.12955        -0.000000     -0.000000     -0.000291
      2.59487      0.00000      3.85588         0.000000     -0.000000      0.000291
      0.00000      0.00000      1.43068        -0.000000     -0.000000      0.001958
      2.59487      3.27920      7.55475         0.000000     -0.000000     -0.001958
      0.00000      0.00000      6.74215         0.000000     -0.000000      0.000890
      2.59487      3.27920      2.24328         0.000000     -0.000000     -0.000890
 -----------------------------------------------------------------------------------
    total drift:                                0.000000      0.000000      0.000000
```

The levels, in eV, are:

```
on the mesh  k = 0.2500 0.3333 0.5000  highest filled 0.6656  lowest empty 5.1483
on the mesh  k = 0.0000 0.0000 0.0000  highest filled 0.6116  lowest empty 3.5965
```

The gap is 3.5965 − 0.6656 = 2.9309 eV.

Step 7:

```
point 1
DAV:  17    -0.182853079352E+03   -0.41209E-06   -0.53252E-06  2248   0.227E-02
   1 F= -.18285308E+03 E0= -.18285308E+03  d E =-.348694E-11
  in kB     -60.08845    -1.86444    -1.92936     0.00000     0.00000     0.00000
  largest force 6.9 meV/Å
point 2
DAV:   9    -0.182853072835E+03    0.41893E-06   -0.22610E-06  1912   0.127E-02
   1 F= -.18285307E+03 E0= -.18285307E+03  d E =-.823538E-25
  in kB     -60.17867    -1.98257    -2.12355     0.00000     0.00000     0.00000
  largest force 1.1 meV/Å
```

The last point's cell, positions and forces are:

```
  volume of cell :      308.08
      direct lattice vectors                 reciprocal lattice vectors
     5.345429000  0.000000000  0.000000000     0.187075724  0.000000000  0.000000000
     0.000000000  6.594381764  0.000000000     0.000000000  0.151644238  0.000000000
     0.000000000  0.000000000  8.739870931     0.000000000  0.000000000  0.114418166

 POSITION                                       TOTAL-FORCE (eV/Angst)
 -----------------------------------------------------------------------------------
      0.00000      5.09805      3.12901        -0.000000      0.000162     -0.000337
      0.00000      1.49633      3.12901         0.000000     -0.000162     -0.000337
      2.67271      1.80086      5.61086         0.000000      0.000162      0.000337
      2.67271      4.79352      5.61086         0.000000     -0.000162      0.000337
      0.00000      3.29719      8.36294        -0.000000      0.000000     -0.000076
      2.67271      0.00000      0.37693        -0.000000      0.000000      0.000076
      0.00000      3.29719      4.99935        -0.000000      0.000000      0.001058
      2.67271      0.00000      3.74052        -0.000000      0.000000     -0.001058
      0.00000      0.00000      1.36416         0.000000      0.000000      0.000905
      2.67271      3.29719      7.37572        -0.000000      0.000000     -0.000905
      0.00000      0.00000      6.49123        -0.000000      0.000000      0.000134
      2.67271      3.29719      2.24864        -0.000000      0.000000     -0.000134
 -----------------------------------------------------------------------------------
    total drift:                                0.000000      0.000000      0.000000
```

The levels, in eV, are:

```
on the mesh  k = 0.0000 0.0000 0.5000  highest filled 0.6057  lowest empty 3.7948
on the mesh  k = 0.0000 0.0000 0.0000  highest filled 0.5959  lowest empty 3.4602
```

The gap is 3.4602 − 0.6057 = 2.8545 eV.

Step 8:

```
point 1
DAV:  18    -0.182520864682E+03   -0.37873E-07   -0.65690E-07  1248   0.968E-03
   1 F= -.18252086E+03 E0= -.18252086E+03  d E =-.749013E-63
  in kB     -60.30061    -2.16975    -1.97897     0.00000     0.00000     0.00000
  largest force 10.9 meV/Å
point 2
DAV:   8    -0.182520866436E+03    0.51488E-06   -0.52097E-07  1144   0.136E-02
   1 F= -.18252087E+03 E0= -.18252087E+03  d E =-.193084E-61
  in kB     -60.32400    -2.04510    -2.18592     0.00000     0.00000     0.00000
  largest force 2.8 meV/Å
```

The last point's cell, positions and forces are:

```
  volume of cell :      309.53
      direct lattice vectors                 reciprocal lattice vectors
     5.505791900  0.000000000  0.000000000     0.181626915  0.000000000  0.000000000
     0.000000000  6.698454045  0.000000000     0.000000000  0.149288178  0.000000000
     0.000000000  0.000000000  8.392942741     0.000000000  0.000000000  0.119147721

 POSITION                                       TOTAL-FORCE (eV/Angst)
 -----------------------------------------------------------------------------------
      0.00000      5.24347      3.07935        -0.000000      0.000090     -0.000704
      0.00000      1.45499      3.07935         0.000000     -0.000090     -0.000704
      2.75290      1.89424      5.31359        -0.000000      0.000090      0.000704
      2.75290      4.80421      5.31359         0.000000     -0.000090      0.000704
      0.00000      3.34923      8.11636         0.000000      0.000000     -0.000872
      2.75290      0.00000      0.27658         0.000000      0.000000      0.000872
      0.00000      3.34923      4.82373        -0.000000      0.000000      0.000562
      2.75290      0.00000      3.56921        -0.000000     -0.000000     -0.000562
      0.00000      0.00000      1.28633         0.000000      0.000000     -0.002763
      2.75290      3.34923      7.10662        -0.000000     -0.000000      0.002763
      0.00000      0.00000      6.10157        -0.000000      0.000000     -0.000373
      2.75290      3.34923      2.29138        -0.000000     -0.000000      0.000373
 -----------------------------------------------------------------------------------
    total drift:                                0.000000      0.000000      0.000000
```

The levels, in eV, are:

```
on the mesh  k = 0.0000 0.0000 0.5000  highest filled 0.5659  lowest empty 3.6763
on the mesh  k = 0.0000 0.0000 0.0000  highest filled 0.5656  lowest empty 3.3296
```

The gap is 3.3296 − 0.5659 = 2.7637 eV.

Step 9:

```
point 1
DAV:  14    -0.182173622033E+03    0.52698E-06   -0.48966E-07  1192   0.973E-03
   1 F= -.18217362E+03 E0= -.18217362E+03  d E =-.131530E-29
  in kB     -63.18031    -3.64312    -8.25052     0.00000     0.00000     0.00000
  largest force 80.4 meV/Å
point 2
DAV:  15    -0.182191394996E+03   -0.58108E-06   -0.16800E-07  1128   0.412E-03
   1 F= -.18219139E+03 E0= -.18219139E+03  d E =-.269518E-57
  in kB     -59.47149    -1.74976    -3.76632     0.00000     0.00000     0.00000
  largest force 39.9 meV/Å
point 3
DAV:  13    -0.182193924527E+03    0.77735E-07   -0.31901E-07  1128   0.664E-03
   1 F= -.18219392E+03 E0= -.18219392E+03  d E =-.198919E-76
  in kB     -57.53769    -1.68892    -1.52983     0.00000     0.00000     0.00000
  largest force 10.5 meV/Å
point 4
DAV:  12    -0.182193942592E+03    0.23669E-07   -0.90141E-07  1256   0.684E-03
   1 F= -.18219394E+03 E0= -.18219394E+03  d E =-.824348E-59
  in kB     -57.95669    -2.00391    -2.12110     0.00000     0.00000     0.00000
  largest force 5.6 meV/Å
```

The last point's cell, positions and forces are:

```
  volume of cell :      314.56
      direct lattice vectors                 reciprocal lattice vectors
     5.670965700  0.000000000  0.000000000     0.176336810  0.000000000  0.000000000
     0.000000000  6.794885031  0.000000000     0.000000000  0.147169525  0.000000000
     0.000000000  0.000000000  8.163146733     0.000000000  0.000000000  0.122501779

 POSITION                                       TOTAL-FORCE (eV/Angst)
 -----------------------------------------------------------------------------------
      0.00000      5.36362      3.04779         0.000000      0.001594      0.002369
      0.00000      1.43126      3.04779        -0.000000     -0.001594      0.002369
      2.83548      1.96618      5.11536        -0.000000      0.001594     -0.002369
      2.83548      4.82871      5.11536         0.000000     -0.001594     -0.002369
      0.00000      3.39744      7.95036        -0.000000     -0.000000     -0.001156
      2.83548      0.00000      0.21278         0.000000     -0.000000      0.001156
      0.00000      3.39744      4.68937         0.000000      0.000000      0.004812
      2.83548      0.00000      3.47377        -0.000000     -0.000000     -0.004812
      0.00000      0.00000      1.25229        -0.000000      0.000000     -0.000715
      2.83548      3.39744      6.91085         0.000000     -0.000000      0.000715
      0.00000      0.00000      5.87977        -0.000000     -0.000000     -0.005616
      2.83548      3.39744      2.28338        -0.000000      0.000000      0.005616
 -----------------------------------------------------------------------------------
    total drift:                                0.000000      0.000000      0.000000
```

The levels, in eV, are:

```
on the mesh  k = 0.0000 0.0000 0.0000  highest filled 0.4785  lowest empty 3.1495
```

The gap is 3.1495 − 0.4785 = 2.6710 eV.

The table follows the longest of each kind of bond that the unstrained crystal has, which are the contacts within 1.2 times an atom's nearest distance and under 1 Å longer than the sum of the covalent radii, or else under 1.1 times that sum, counting only a cation's distances to anions. Together, the steps are:

| strain (%) | stress (GPa) | energy (meV/atom) | volume (Å³/atom) | space group | gap on the mesh (eV) | longest Ag–Br (Å) | longest Ag–F (Å) | longest Cs–Br (Å) | longest Cs–F (Å) | longest Rb–F (Å) |
| --- | --- | --- | --- | --- | --- | --- | --- | --- | --- | --- |
| 0.00 | -0.025 | 0.00 | 24.914 | Pmmn | 2.930 | 2.598 | 2.344 | 3.751 | 3.063 | 2.854 |
| 3.00 | 0.687 | 1.44 | 24.917 | Pmmn | 3.020 | 2.604 | 2.346 | 3.742 | 3.078 | 2.879 |
| 6.09 | 1.552 | 6.41 | 24.940 | Pmmn | 3.099 | 2.618 | 2.346 | 3.735 | 3.101 | 2.910 |
| 9.27 | 2.497 | 15.59 | 24.983 | Pmmn | 3.155 | 2.642 | 2.345 | 3.732 | 3.131 | 2.946 |
| 12.55 | 3.501 | 29.43 | 25.079 | Pmmn | 3.122 | 2.676 | 2.340 | 3.732 | 3.169 | 2.987 |
| 15.93 | 4.451 | 47.93 | 25.260 | Pmmn | 3.013 | 2.724 | 2.333 | 3.734 | 3.217 | 3.034 |
| 19.41 | 5.267 | 70.76 | 25.486 | Pmmn | 2.931 | 2.781 | 2.323 | 3.747 | 3.273 | 3.082 |
| 22.99 | 5.806 | 97.01 | 25.673 | Pmmn | 2.854 | 2.849 | 2.314 | 3.791 | 3.341 | 3.124 |
| 26.68 | 5.821 | 124.70 | 25.795 | Pmmn | 2.764 | 2.932 | 2.309 | 3.909 | 3.433 | 3.152 |
| 30.48 | 5.588 | 151.94 | 26.213 | Pmmn | 2.671 | 3.020 | 2.296 | 3.979 | 3.534 | 3.205 |

In the relaxed steps the other five stresses stay within 0.023 GPa of the unstrained cell's. The first step's rise in stress over its strain is 23.8 GPa, where the elastic tensor, calculated separately, gives 22.2 for a very small one. The work of a step is the mean of stress times volume at its two ends, times its logarithmic strain, summed over the components. Up to step 8 that comes to 124.6 meV per atom, against a rise in energy of 124.7.

The highest stress is 5.82 GPa, at step 8, so the peak lies at a strain between 23.0 and 30.5%. If the curve bends downwards, no step rises by more than the one before it, so the peak is at most 2 × 5.806 − 5.267 = 6.34 GPa. The strength is then 5.82 to 6.34 GPa. At step 9 the bond that has stretched most in proportion, which need not be the longest, is Ag–Br, from 2.60 Å at rest to 3.02. By the last relaxed step a new bond has formed, Cs–F, from 4.69 Å at rest to 3.17, so the structure is rearranging and not only stretching. A contact that was no bond at rest counts as a new one once it comes from beyond 1.25 to within 1.15 times its atom's nearest distance at rest, or from beyond 1.5 to within 1.2, if it is then under 1 Å longer than the sum of the covalent radii.

### The shear on (0 0 −1) along [1 0 0]

In Cartesian axes the plane's normal is (0.00, 0.00, -1.00), and the side that it faces slides along (1.00, 0.00, 0.00). Each step adds a strain of 4% to the last cell. At step 4 the stress fell when the relaxation started from the guess, so that run is set aside, and from that step on the listings are of runs without one.

Step 1:

```
point 1
DAV:  21    -0.183993278117E+03   -0.52331E-07   -0.84979E-07  1432   0.120E-02
   1 F= -.18399328E+03 E0= -.18399328E+03  d E =-.326873E-21
  in kB      -1.85270    -2.14783    -2.10741     0.00000     0.00000     6.35283
  largest force 9.3 meV/Å
point 2
DAV:   8    -0.183993389850E+03   -0.13578E-06   -0.31506E-06  1896   0.137E-02
   1 F= -.18399339E+03 E0= -.18399339E+03  d E =-.735486E-22
  in kB      -1.95011    -2.09039    -2.23533     0.00000     0.00000     6.38206
  largest force 8.5 meV/Å
point 3
DAV:  10    -0.183991490028E+03   -0.99184E-07   -0.15705E-06  1640   0.111E-02
   1 F= -.18399149E+03 E0= -.18399149E+03  d E =-.105869E-23
  in kB      -2.09614    -1.91686    -2.43745     0.00000     0.00000     6.07741
  largest force 19.8 meV/Å
point 4
DAV:  11    -0.183993051439E+03    0.49270E-06   -0.45920E-07  1152   0.115E-02
   1 F= -.18399305E+03 E0= -.18399305E+03  d E =-.415351E-22
  in kB      -1.89421    -1.96152    -2.21323     0.00000     0.00000     6.21950
  largest force 5.0 meV/Å
point 5
DAV:   9    -0.183993289503E+03   -0.48993E-07   -0.33853E-06  2216   0.152E-02
   1 F= -.18399329E+03 E0= -.18399329E+03  d E =-.847116E-22
  in kB      -1.97523    -2.10408    -2.28253     0.00000     0.00000     6.26058
  largest force 7.0 meV/Å
point 6
DAV:  15    -0.183988717864E+03    0.40382E-06   -0.37636E-06  2192   0.288E-02
   1 F= -.18398872E+03 E0= -.18398872E+03  d E =-.680775E-99
  in kB      -1.65866    -2.14438    -1.67858     0.00000     0.00000     6.91784
  largest force 33.7 meV/Å
point 7
DAV:  13    -0.183993408947E+03   -0.11981E-06   -0.10487E-06  1440   0.792E-03
   1 F= -.18399341E+03 E0= -.18399341E+03  d E =-.989709E-22
  in kB      -1.91396    -2.08373    -2.25562     0.00000     0.00000     6.37140
  largest force 2.1 meV/Å
```

The last point's cell, positions and forces are:

```
  volume of cell :      299.43
      direct lattice vectors                 reciprocal lattice vectors
     4.332003131  0.000000000 -0.000000000     0.230840092 -0.000000000  0.009155247
     0.000000000  6.575304825  0.000000000     0.000000000  0.152084204  0.000000000
    -0.416913818 -0.000000000 10.512051499     0.000000000 -0.000000000  0.095128910

 POSITION                                       TOTAL-FORCE (eV/Angst)
 -----------------------------------------------------------------------------------
     -0.12256      4.98009      3.71148         0.000789      0.000117     -0.000054
     -0.12256      1.59521      3.71148         0.000789     -0.000117     -0.000054
      1.87165      1.69244      6.80057        -0.000789      0.000117      0.000054
      1.87165      4.88286      6.80057        -0.000789     -0.000117      0.000054
     -0.38033      3.28765      9.95120        -0.000471      0.000000      0.000764
      2.12942      0.00000      0.56085         0.000471      0.000000     -0.000764
      4.05896      3.28765      5.85007         0.001600     -0.000000      0.000622
      2.02213      0.00000      4.66199        -0.001600      0.000000     -0.000622
     -0.03762      0.00000      1.99526         0.002068     -0.000000      0.000026
      1.78671      3.28765      8.51679        -0.002068      0.000000     -0.000026
      3.99517      0.00000      8.15208        -0.000101     -0.000000      0.000571
      2.08592      3.28765      2.35998         0.000101      0.000000     -0.000571
 -----------------------------------------------------------------------------------
    total drift:                               -0.000000      0.000000     -0.000000
```

The levels, in eV, are:

```
on the mesh  k = 0.0000 0.0000 0.0000  highest filled 1.2902  lowest empty 4.2037
```

The gap is 4.2037 − 1.2902 = 2.9135 eV.

Step 2:

```
point 1
DAV:  17    -0.183924317948E+03   -0.38972E-06   -0.33182E-06  1680   0.950E-03
   1 F= -.18392432E+03 E0= -.18392432E+03  d E =-.208824E-15
  in kB      -1.82156    -1.54499    -2.69069     0.00000     0.00000    11.36836
  largest force 21.5 meV/Å
point 2
DAV:  10    -0.183925183777E+03   -0.18601E-06   -0.87653E-07  1232   0.165E-02
   1 F= -.18392518E+03 E0= -.18392518E+03  d E =-.129600E-15
  in kB      -1.92105    -2.10680    -2.26630     0.00000     0.00000    11.64381
  largest force 6.0 meV/Å
```

The last point's cell, positions and forces are:

```
  volume of cell :      300.67
      direct lattice vectors                 reciprocal lattice vectors
     4.287964825 -0.000000000 -0.000000000     0.233210868  0.000000000  0.018115747
    -0.000000000  6.571234948  0.000000000     0.000000000  0.152178397  0.000000000
    -0.828883064  0.000000000 10.670525427     0.000000000  0.000000000  0.093716097

 POSITION                                       TOTAL-FORCE (eV/Angst)
 -----------------------------------------------------------------------------------
     -0.23909      4.97374      3.77167        -0.000786      0.000041     -0.000102
     -0.23909      1.59750      3.77167        -0.000786     -0.000041     -0.000102
      1.55419      1.68812      6.89886         0.000786      0.000041      0.000102
      1.55419      4.88312      6.89886         0.000786     -0.000041      0.000102
     -0.75861      3.28562     10.07449         0.005636      0.000000      0.002179
      2.07371      0.00000      0.59604        -0.005636      0.000000     -0.002179
      3.74091      3.28562      5.90837         0.000186      0.000000     -0.001328
      1.86215      0.00000      4.76215        -0.000186      0.000000      0.001328
     -0.07109      0.00000      2.06413        -0.002916      0.000000      0.000242
      1.38619      3.28562      8.60639         0.002916      0.000000     -0.000242
      3.62069      0.00000      8.29369         0.000332      0.000000     -0.000057
      1.98237      3.28562      2.37684        -0.000332      0.000000      0.000057
 -----------------------------------------------------------------------------------
    total drift:                                0.000000     -0.000000      0.000000
```

The levels, in eV, are:

```
on the mesh  k = 0.0000 0.0000 0.0000  highest filled 1.3005  lowest empty 4.1699
```

The gap is 4.1699 − 1.3005 = 2.8694 eV.

Step 3:

```
point 1
DAV:  20    -0.183822805407E+03    0.11142E-06   -0.31844E-06  1664   0.108E-02
   1 F= -.18382281E+03 E0= -.18382281E+03  d E =-.693991E-16
  in kB      -2.23540    -1.36185    -2.12937     0.00000     0.00000    15.12330
  largest force 17.1 meV/Å
point 2
DAV:  13    -0.183823612787E+03    0.32897E-06   -0.10475E-06  1312   0.133E-02
   1 F= -.18382361E+03 E0= -.18382361E+03  d E =-.374404E-13
  in kB      -2.06702    -1.94445    -2.18306     0.00000     0.00000    15.52986
  largest force 3.6 meV/Å
```

The last point's cell, positions and forces are:

```
  volume of cell :      302.23
      direct lattice vectors                 reciprocal lattice vectors
     4.233960642 -0.000000000 -0.000000000     0.236185474 -0.000000000  0.026927226
     0.000000000  6.563767746  0.000000000     0.000000000  0.152351521  0.000000000
    -1.239889322  0.000000000 10.875381354     0.000000000 -0.000000000  0.091950799

 POSITION                                       TOTAL-FORCE (eV/Angst)
 -----------------------------------------------------------------------------------
     -0.36420      4.96501      3.85247         0.000511     -0.000011      0.000407
     -0.36420      1.59876      3.85247         0.000511      0.000011      0.000407
      1.24129      1.68312      7.02291        -0.000511     -0.000011     -0.000407
      1.24129      4.88064      7.02291        -0.000511      0.000011     -0.000407
     -1.10908      3.28188     10.23038         0.002645      0.000000     -0.002388
      1.98618      0.00000      0.64500        -0.002645     -0.000000      0.002388
      3.42063      3.28188      5.98397         0.000881      0.000000     -0.000747
      1.69042      0.00000      4.89141        -0.000881     -0.000000      0.000747
     -0.13228      0.00000      2.15227         0.001279     -0.000000      0.002800
      1.00937      3.28188      8.72311        -0.001279      0.000000     -0.002800
      3.25422      0.00000      8.46348         0.000824      0.000000     -0.000021
      1.85683      3.28188      2.41190        -0.000824     -0.000000      0.000021
 -----------------------------------------------------------------------------------
    total drift:                               -0.000000      0.000000      0.000000
```

The levels, in eV, are:

```
on the mesh  k = 0.0000 0.0000 0.0000  highest filled 1.3118  lowest empty 4.1262
```

The gap is 4.1262 − 1.3118 = 2.8144 eV.

Step 4:

```
point 1
DAV:  24    -0.183668786075E+03   -0.20975E-06   -0.12915E-06  1504   0.916E-03
   1 F= -.18366879E+03 E0= -.18366879E+03  d E =-.822148E-22
  in kB      -2.19511    -2.11516     1.39131     0.00000     0.00000    25.52494
  largest force 271.0 meV/Å
point 2
DAV:  16    -0.183702519726E+03    0.31917E-06   -0.53053E-06  2608   0.164E-02
   1 F= -.18370252E+03 E0= -.18370252E+03  d E =-.146615E-12
  in kB      -1.24535    -2.27728    -0.76572     0.00000     0.00000    17.35974
  largest force 39.1 meV/Å
point 3
DAV:  16    -0.183703862182E+03    0.43211E-06   -0.26104E-06  1632   0.129E-02
   1 F= -.18370386E+03 E0= -.18370386E+03  d E =-.134775E-13
  in kB      -1.64596    -1.64568    -1.75879     0.00000     0.00000    16.47107
  largest force 34.4 meV/Å
point 4
DAV:   9    -0.183703882161E+03   -0.33386E-06   -0.44707E-06  2304   0.318E-02
   1 F= -.18370388E+03 E0= -.18370388E+03  d E =-.901848E-12
  in kB      -0.50577    -1.63811    -1.83334     0.00000     0.00000    16.24807
  largest force 16.9 meV/Å
point 5
DAV:  25    -0.183658964114E+03   -0.20370E-06   -0.20365E-06  1872   0.107E-02
   1 F= -.18365896E+03 E0= -.18365896E+03  d E =-.333097E-48
  in kB      -5.47877    -4.83991    -6.50077     0.00000     0.00000    15.33366
  largest force 353.0 meV/Å
point 6
DAV:  16    -0.183703244928E+03   -0.39620E-06   -0.30001E-06  2392   0.112E-02
   1 F= -.18370324E+03 E0= -.18370324E+03  d E =-.388768E-79
  in kB      -2.41030    -2.39544    -2.71819     0.00000     0.00000    16.45967
  largest force 27.4 meV/Å
point 7
DAV:  10    -0.183703808070E+03   -0.34843E-06   -0.19581E-06  1680   0.148E-02
   1 F= -.18370381E+03 E0= -.18370381E+03  d E =-.374766E-11
  in kB      -2.30844    -2.41525    -2.62010     0.00000     0.00000    16.33576
  largest force 15.3 meV/Å
point 8
DAV:  12    -0.183703889040E+03    0.40601E-06   -0.57134E-07  1248   0.129E-02
   1 F= -.18370389E+03 E0= -.18370389E+03  d E =-.417883E-13
  in kB      -1.62244    -1.76057    -1.92259     0.00000     0.00000    16.38533
  largest force 12.3 meV/Å
point 9
DAV:  11    -0.183704043351E+03   -0.56189E-07   -0.61387E-07  1176   0.899E-03
   1 F= -.18370404E+03 E0= -.18370404E+03  d E =-.785470E-14
  in kB      -1.70459    -1.78877    -1.94811     0.00000     0.00000    16.25382
  largest force 7.0 meV/Å
```

The last point's cell, positions and forces are:

```
  volume of cell :      305.06
      direct lattice vectors                 reciprocal lattice vectors
     4.168322197 -0.000000000  0.000000000     0.239904679  0.000000000  0.035485115
    -0.000000000  6.564932789  0.000000000     0.000000000  0.152324484  0.000000000
    -1.648938826  0.000000000 11.148002066    -0.000000000 -0.000000000  0.089702172

 POSITION                                       TOTAL-FORCE (eV/Angst)
 -----------------------------------------------------------------------------------
     -0.51888      4.95791      3.97419         0.002037      0.000898     -0.002826
     -0.51888      1.60703      3.97419         0.002037     -0.000898     -0.002826
      0.95410      1.67544      7.17382        -0.002037      0.000898      0.002826
      0.95410      4.88949      7.17382        -0.002037     -0.000898      0.002826
     -1.40686      3.28247     10.41103         0.003044     -0.000000     -0.005201
      1.84208      0.00000      0.73698        -0.003044      0.000000      0.005201
      3.10344      3.28247      6.09312         0.002469     -0.000000      0.002200
      1.50010      0.00000      5.05489        -0.002469      0.000000     -0.002200
     -0.24107      0.00000      2.28969        -0.005118     -0.000000     -0.004800
      0.67629      3.28247      8.85831         0.005118      0.000000      0.004800
     -1.22508      0.00000      8.66340        -0.000328      0.000000      0.001128
      1.66030      3.28247      2.48460         0.000328      0.000000     -0.001128
 -----------------------------------------------------------------------------------
    total drift:                               -0.000000      0.000000      0.000000
```

The levels, in eV, are:

```
on the mesh  k = 0.0000 0.0000 0.5000  highest filled 1.2959  lowest empty 4.4618
on the mesh  k = 0.0000 0.0000 0.0000  highest filled 1.2958  lowest empty 4.0581
```

The gap is 4.0581 − 1.2959 = 2.7622 eV.

Step 5:

```
point 1
DAV:  21    -0.183544702552E+03   -0.25766E-06   -0.17238E-06  1736   0.948E-03
   1 F= -.18354470E+03 E0= -.18354470E+03  d E =-.255961-100
  in kB      -2.26207    -2.03306     1.66828     0.00000     0.00000    25.58107
  largest force 284.0 meV/Å
point 2
DAV:  21    -0.183584576929E+03    0.29105E-06   -0.53135E-07  1184   0.827E-03
   1 F= -.18358458E+03 E0= -.18358458E+03  d E =-.186642E-16
  in kB      -0.37967    -2.52023     0.13302     0.00000     0.00000    15.32308
  largest force 77.1 meV/Å
point 3
DAV:  18    -0.183596948102E+03   -0.91739E-07   -0.43973E-06  2168   0.284E-02
   1 F= -.18359695E+03 E0= -.18359695E+03  d E =-.568547E-81
  in kB      -1.18393    -1.93712    -2.09995     0.00000     0.00000    12.67643
  largest force 34.8 meV/Å
point 4
DAV:  18    -0.183609587560E+03    0.18267E-06   -0.15440E-06  1464   0.139E-02
   1 F= -.18360959E+03 E0= -.18360959E+03  d E =-.207387E-59
  in kB      -1.67849    -2.04667    -3.60561     0.00000     0.00000     9.39846
  largest force 47.4 meV/Å
point 5
DAV:  20    -0.183625107542E+03   -0.22058E-06   -0.13194E-06  1488   0.104E-02
   1 F= -.18362511E+03 E0= -.18362511E+03  d E =-.174188E-56
  in kB      -2.53253    -2.25445    -4.75286     0.00000     0.00000     6.88577
  largest force 41.2 meV/Å
point 6
DAV:  25    -0.183640891122E+03   -0.95784E-07   -0.65106E-07  1240   0.841E-03
   1 F= -.18364089E+03 E0= -.18364089E+03  d E =-.129611E-20
  in kB      -3.46700    -2.05662    -4.63645     0.00000     0.00000     4.01590
  largest force 25.4 meV/Å
point 7
DAV:  22    -0.183644930038E+03    0.48871E-06   -0.57041E-06  2272   0.189E-02
   1 F= -.18364493E+03 E0= -.18364493E+03  d E =-.498057E-23
  in kB      -2.81541    -2.80686    -3.63233     0.00000     0.00000     0.28168
  largest force 40.5 meV/Å
point 8
DAV:  16    -0.183644525870E+03   -0.13060E-06   -0.10021E-06  1352   0.979E-03
   1 F= -.18364453E+03 E0= -.18364453E+03  d E =-.126255E-11
  in kB      -1.66176    -1.64608    -2.34622     0.00000     0.00000     3.48525
  largest force 16.8 meV/Å
point 9
DAV:  15    -0.183647221014E+03    0.17472E-06   -0.19108E-06  1696   0.162E-02
   1 F= -.18364722E+03 E0= -.18364722E+03  d E =-.355967E-19
  in kB      -1.38103    -1.85576    -1.50129     0.00000     0.00000     2.03780
  largest force 9.6 meV/Å
point 10
DAV:  15    -0.183648011334E+03    0.23614E-06   -0.46640E-06  2496   0.241E-02
   1 F= -.18364801E+03 E0= -.18364801E+03  d E =-.124594E-21
  in kB      -1.65945    -1.99635    -1.86904     0.00000     0.00000     1.11359
  largest force 18.0 meV/Å
point 11
DAV:  18    -0.183641411433E+03   -0.93549E-07   -0.10019E-06  1472   0.110E-02
   1 F= -.18364141E+03 E0= -.18364141E+03  d E =-.148669E-23
  in kB      -3.39955    -2.95847    -3.92440     0.00000     0.00000    -3.03546
  largest force 67.5 meV/Å
point 12
DAV:  15    -0.183648244409E+03   -0.11172E-06   -0.12147E-06  1568   0.817E-03
   1 F= -.18364824E+03 E0= -.18364824E+03  d E =-.104982E-23
  in kB      -2.16103    -2.13918    -2.52583     0.00000     0.00000     0.10800
  largest force 31.4 meV/Å
point 13
DAV:  16    -0.183647326809E+03    0.37370E-06   -0.67226E-07  1288   0.121E-02
   1 F= -.18364733E+03 E0= -.18364733E+03  d E =-.120651E-18
  in kB      -2.94810    -2.41181    -3.31906     0.00000     0.00000    -1.43699
  largest force 25.1 meV/Å
point 14
DAV:  11    -0.183648238317E+03    0.29385E-06   -0.78035E-07  1272   0.153E-02
   1 F= -.18364824E+03 E0= -.18364824E+03  d E =-.251224E-21
  in kB      -2.48123    -2.20015    -2.88498     0.00000     0.00000    -0.77119
  largest force 24.3 meV/Å
point 15
DAV:  14    -0.183648363802E+03   -0.21031E-06   -0.14455E-06  1360   0.116E-02
   1 F= -.18364836E+03 E0= -.18364836E+03  d E =-.114835E-20
  in kB      -2.18890    -2.02641    -2.56646     0.00000     0.00000    -0.94135
  largest force 12.1 meV/Å
point 16
DAV:  11    -0.183648441148E+03   -0.17267E-06   -0.90720E-07  1280   0.759E-03
   1 F= -.18364844E+03 E0= -.18364844E+03  d E =-.616729E-23
  in kB      -1.64240    -1.78020    -1.94932     0.00000     0.00000    -0.63588
  largest force 6.0 meV/Å
```

The last point's cell, positions and forces are:

```
  volume of cell :      319.88
      direct lattice vectors                 reciprocal lattice vectors
     4.264602629  0.000000000 -0.000000000     0.234488436 -0.000000000  0.044293765
     0.000000000  6.610931717  0.000000000     0.000000000  0.151264609  0.000000000
    -2.143246214 -0.000000000 11.346212215     0.000000000 -0.000000000  0.088135140

 POSITION                                       TOTAL-FORCE (eV/Angst)
 -----------------------------------------------------------------------------------
      3.17982      4.97716      4.10926         0.001524     -0.000666     -0.000918
      3.17982      1.63378      4.10926         0.001524      0.000666     -0.000918
      1.07384      1.67169      7.23696        -0.001524     -0.000666      0.000918
      1.07384      4.93924      7.23696        -0.001524      0.000666      0.000918
     -1.04718      3.30547     10.37685         0.001614      0.000000     -0.004075
      1.03624      0.00000      0.96936        -0.001614      0.000000      0.004075
     -1.06182      3.30547      6.26413         0.004131     -0.000000      0.002573
      1.05088      0.00000      5.08208        -0.004131     -0.000000     -0.002573
      3.16842      0.00000      2.42777        -0.002374      0.000000      0.002502
      1.08524      3.30547      8.91844         0.002374     -0.000000     -0.002502
     -1.05908      0.00000      8.66857         0.002093     -0.000000     -0.005632
      1.04814      3.30547      2.67765        -0.002093      0.000000      0.005632
 -----------------------------------------------------------------------------------
    total drift:                                0.000000      0.000000      0.000000
```

The levels, in eV, are:

```
on the mesh  k = 0.0000 0.0000 0.5000  highest filled 1.0041  lowest empty 4.0584
on the mesh  k = 0.0000 0.0000 0.0000  highest filled 0.9905  lowest empty 3.7291
```

The gap is 3.7291 − 1.0041 = 2.7250 eV.

The table follows the longest of each kind of bond that the unstrained crystal has, which are the contacts within 1.2 times an atom's nearest distance and under 1 Å longer than the sum of the covalent radii, or else under 1.1 times that sum, counting only a cation's distances to anions. Together, the steps are:

| strain (%) | stress (GPa) | energy (meV/atom) | volume (Å³/atom) | space group | gap on the mesh (eV) | longest Ag–Br (Å) | longest Ag–F (Å) | longest Cs–Br (Å) | longest Cs–F (Å) | longest Rb–F (Å) |
| --- | --- | --- | --- | --- | --- | --- | --- | --- | --- | --- |
| 0.00 | 0.000 | 0.00 | 24.914 | Pmmn | 2.930 | 2.598 | 2.344 | 3.751 | 3.063 | 2.854 |
| 3.99 | 0.637 | 1.98 | 24.952 | P21/m | 2.913 | 2.599 | 2.345 | 3.748 | 3.093 | 2.869 |
| 7.93 | 1.164 | 7.67 | 25.055 | P21/m | 2.869 | 2.599 | 2.344 | 3.806 | 3.119 | 2.884 |
| 11.86 | 1.553 | 16.13 | 25.186 | P21/m | 2.814 | 2.600 | 2.345 | 3.954 | 3.137 | 2.896 |
| 15.77 | 1.625 | 26.10 | 25.422 | P21/m | 2.762 | 2.600 | 2.345 | 4.236 | 3.126 | 2.893 |
| 20.50 | -0.064 | 30.73 | 26.657 | P21/m | 2.725 | 2.583 | 2.345 | 5.648 | 3.065 | 2.859 |

In the relaxed steps the other five stresses stay within 0.025 GPa of the unstrained cell's. The first step's rise in stress over its strain is 16.0 GPa, where the elastic tensor, calculated separately, gives 16.3 for a very small one. The work of a step is the mean of stress times volume at its two ends, times its logarithmic strain, summed over the components. Up to step 4 that comes to 25.9 meV per atom, against a rise in energy of 26.1.

The highest stress is 1.63 GPa, at step 4, so the peak lies at a strain between 11.9 and 20.5%. If the curve bends downwards, no step rises by more than the one before it, so the peak is at most 2 × 1.553 − 1.164 = 1.94 GPa. The strength is then 1.63 to 1.94 GPa. At step 5 the bond that has stretched most in proportion, which need not be the longest, is Cs–Br, from 3.63 Å at rest to 5.65.

### All the loads

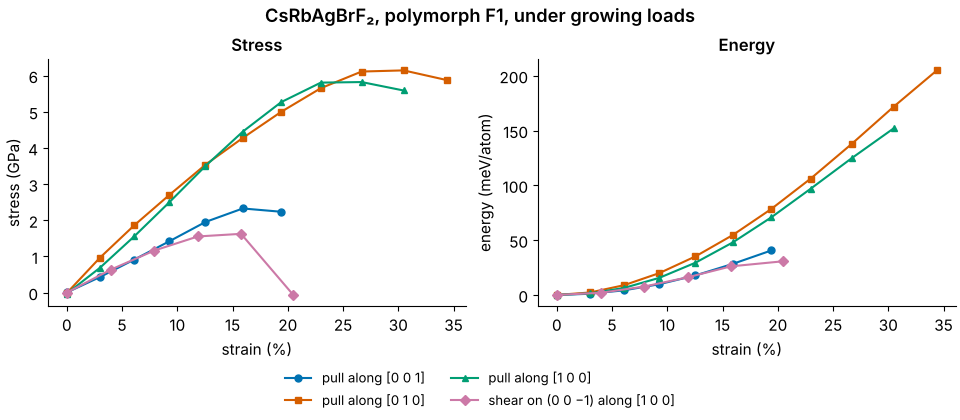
The stress (left) and the energy (right) of polymorph F1 along each load, with the other strains and the atoms relaxed at every step. A curve's peak, which lies near its highest point, is its ideal strength.

These strengths are for a perfect crystal at 0 K, with its symmetry kept, and along these loads alone. The weakest direction may be another, and vibrations and flaws would lower them all. Their ranges come from the steps' size alone, and leave out the k-mesh and the functional's error.

## Optical properties of CsRbAgBrF2 in polymorph F1

Values are for ordering S1 (Pmmn) alone. It stands for 97% of this polymorph's weight at 300 K, which includes any orderings that have no DFT of their own.

#### Set-up

The cell has 12 atoms, and these vectors in Å, which fix the axes x, y and z and all fractional coordinates: a₁ = (4.3463, 0.0000, 0.0000); a₂ = (0.0000, 6.5777, 0.0000); a₃ = (0.0000, 0.0000, 10.4573). The ground state is that of r²SCAN+rVV10 in VASP, at 600 eV on a 5×4×3 mesh, with 116 valence electrons.

```
       N       E                     dE             d eps       ncg     rms          rms(c)
DAV:   1    -0.184441534441E+03   -0.18444E+03   -0.61284E+00  4200   0.222E+01    0.933E+00
DAV:   2    -0.184261207273E+03    0.18033E+00   -0.12551E+00  3936   0.714E+00    0.712E+00
DAV:   3    -0.184044281890E+03    0.21693E+00   -0.64214E-01  4584   0.856E+00    0.790E+00
DAV:   4    -0.184077622396E+03   -0.33341E-01   -0.16533E-01  3736   0.407E+00    0.244E+00
DAV:   5    -0.184060155409E+03    0.17467E-01   -0.28710E-02  4672   0.116E+00    0.286E+00
DAV:   6    -0.184040405423E+03    0.19750E-01   -0.17584E-02  4488   0.171E+00    0.890E-01
DAV:   7    -0.184023012384E+03    0.17393E-01   -0.39808E-02  4608   0.186E+00    0.737E+00
DAV:   8    -0.184021430945E+03    0.15814E-02   -0.11625E-02  3984   0.762E-01    0.616E+00
DAV:   9    -0.184020284907E+03    0.11460E-02   -0.94396E-03  4592   0.903E-01    0.492E-01
DAV:  10    -0.184020433571E+03   -0.14866E-03   -0.14856E-03  4024   0.233E-01    0.403E-01
DAV:  11    -0.184020561409E+03   -0.12784E-03   -0.34319E-04  4336   0.167E-01    0.764E-01
DAV:  12    -0.184020612318E+03   -0.50910E-04   -0.43634E-04  4384   0.219E-01    0.192E+00
DAV:  13    -0.184020499818E+03    0.11250E-03   -0.46154E-04  3624   0.186E-01    0.382E-01
DAV:  14    -0.184020521524E+03   -0.21705E-04   -0.39924E-04  4296   0.688E-02    0.536E-01
DAV:  15    -0.184020505531E+03    0.15993E-04   -0.51579E-05  3888   0.614E-02    0.245E-01
DAV:  16    -0.184020507877E+03   -0.23455E-05   -0.29365E-05  3664   0.385E-02
   1 F= -.18402051E+03 E0= -.18402051E+03  d E =-.880556E-27
```

Its density was then held while many empty bands were found on other meshes. ε₂ is the sum of the squared dipoles of all the vertical transitions at each energy, integrated by tetrahedra, and ε₁ follows from it by the Kramers–Kronig relation. This treats electrons and holes as independent, so it has no excitons, no local fields and no transitions that need a phonon. These are the optical run's main settings.

```
ENCUT = 600
NBANDS = 156
ISMEAR = -5
SIGMA = 0.03
METAGGA = R2SCAN
LUSE_VDW = True
BPARAM = 11.95
CPARAM = 0.0093
ICHARG = 11
LOPTICS = True
OMEGAMAX = 120
NEDOS = 12001
CSHIFT = 1e-06
```

#### Convergence

On the 5×3×2 mesh VASP's real part begins with the static tensor:

```
  frequency dependent      REAL DIELECTRIC FUNCTION (independent particle, no local field effects) density-density
     E(ev)        X           Y           Z          XY          YZ          ZX
     0.00000     3.14423     2.75369     2.93585     0.00000     0.00000     0.00000
```

On the 7×5×3 mesh VASP's real part begins with the static tensor:

```
  frequency dependent      REAL DIELECTRIC FUNCTION (independent particle, no local field effects) density-density
     E(ev)        X           Y           Z          XY          YZ          ZX
     0.00000     3.12258     2.75177     2.93552     0.00000     0.00000     0.00000
```

| Mesh | Distinct points | Bands | Complete to (eV) | Least direct gap (eV) | ε₁(0) along x | Along y | Along z | Mean |
| --- | --- | --- | --- | --- | --- | --- | --- | --- |
| 5×3×2 | 12 | 156 | 24.6 | 2.933 | 3.144 | 2.754 | 2.936 | 2.945 |
| 7×5×3 | 24 | 156 | 24.47 | 2.933 | 3.123 | 2.752 | 2.936 | 2.937 |

A run is complete up to its top band's lowest level, measured from the valence top. VASP rounds the number of bands up to suit its processors, so two meshes can have unlike numbers. The finer mesh is the one used from here on. As a check, the static limit was also summed directly from the dipoles at the mesh's points, as ε = 1 + (8π e²/V) Σ w r²/ΔE, where r² is the squared dipole as a mean over x, y and z, with e² = 14.400 eV Å, V = 298.96 Å³ and w each point's weight with its spins. That gives 2.939, against 2.937 from VASP. Up to 22 eV, where both runs are complete, this sum is 2.862 on the coarser mesh and 2.853 on the finer. The table shows how this sum and the oscillator strengths build up with the transitions' energy.

| Up to (eV) | ε₁(0) so far | Electrons' worth of strength |
| --- | --- | --- |
| 3 | 1.004 | 0.01 |
| 4 | 1.054 | 0.15 |
| 5 | 1.135 | 0.50 |
| 6 | 1.204 | 0.96 |
| 7 | 1.386 | 2.65 |
| 8 | 1.614 | 5.47 |
| 9 | 1.851 | 9.14 |
| 10 | 1.992 | 11.89 |
| 12 | 2.191 | 17.07 |
| 14 | 2.392 | 24.50 |
| 16 | 2.577 | 33.53 |
| 18 | 2.699 | 41.15 |
| 20 | 2.790 | 48.24 |
| 22 | 2.853 | 54.34 |
| 24 | 2.894 | 58.99 |
| 26 | 2.919 | 62.34 |
| 28 | 2.930 | 64.06 |
| 30 | 2.934 | 64.73 |
| all | 2.939 | 66.92 |

A complete set of bands would give about the cell's 116 electrons, so 49 are missing, all in transitions above 24.47 eV. One electron's strength at the energy ΔE adds (4π e² ħ²/mV)/ΔE² = 4.61 eV²/ΔE² to the static permittivity. So the permittivity here is too low, by at most 49 × 4.61/24.47² = 0.38, and by less as far as those transitions lie higher.

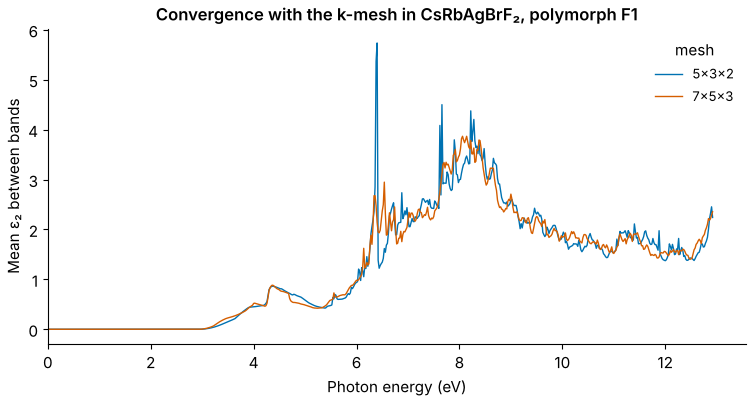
The mean ε₂ of transitions between bands on each k-mesh, as calculated, with no shift and no further smoothing.

#### The gap

The band edges were sought on the finer mesh and in a further run at the held density, at Γ and at the band edges' own points. These are VASP's levels in eV round the gap, where the edges and the least direct gap lie.

```
 k-point     1 :       0.0000    0.0000    0.0000
  band No.  band energies     occupation
     57       1.0119      2.00000
     58       1.2799      2.00000
     59       4.2135      0.00000
     60       5.3889      0.00000
```

So r²SCAN+rVV10 has the valence top at Γ and the conduction bottom at Γ, and its gap is 4.2135 − 1.2799 = 2.934 eV. The least direct gap is 2.934 eV, at Γ.

A semilocal functional tends to make gaps too narrow, so the levels were calculated again in the hybrid HSE06. A gap needs fewer k-points than a spectrum does. It was run at 500 eV on a 4×3×2 mesh, with the band edges' own points added at no weight where the mesh lacks them. r²SCAN was run first with the same settings and no rVV10, to give the starting orbitals and a gap to compare with.

```
 k-point     1 :       0.0000    0.0000    0.0000
  band No.  band energies     occupation
     57       1.0311      2.00000
     58       1.2966      2.00000
     59       4.2953      0.00000
     60       5.4460      0.00000
```

Its gap is 4.2953 − 1.2966 = 2.999 eV, and its least direct gap among these few points 2.999 eV. The hybrid then took these settings and cycles.

```
ENCUT = 500
NBANDS = 68
GGA = PE
LHFCALC = True
HFSCREEN = 0.20787
PRECFOCK = Fast
```

```
       N       E                     dE             d eps       ncg     rms          rms(c)
DAV:   1    -0.507728560782E+02   -0.50773E+02   -0.12345E+00  2032   0.933E+00    0.173E+01
DAV:   2    -0.507972994611E+02   -0.24443E-01   -0.19246E-01  2592   0.283E+00    0.154E+01
DAV:   3    -0.507975351556E+02   -0.23569E-03   -0.13291E-02  2660   0.893E-01    0.121E+01
DAV:   4    -0.507965459391E+02    0.98922E-03   -0.38602E-03  2132   0.558E-01    0.920E+00
DAV:   5    -0.507961976959E+02    0.34824E-03   -0.98318E-04  1420   0.289E-01    0.703E+00
DAV:   6    -0.507960857014E+02    0.11199E-03   -0.87086E-04  1308   0.172E-01    0.534E+00
DAV:   7    -0.507960419680E+02    0.43733E-04   -0.20807E-04   920   0.142E-01
   1 F= -.50796042E+02 E0= -.50796042E+02  d E =-.418432E-23
```

These are its levels at every point that was run.

```
 k-point     1 :       0.0000    0.0000    0.0000
  band No.  band energies     occupation
     57       0.3433      2.00000
     58       0.6557      2.00000
     59       4.5258      0.00000
     60       5.7827      0.00000
 k-point     2 :       0.2500    0.0000    0.0000
  band No.  band energies     occupation
     57      -0.1467      2.00000
     58      -0.1048      2.00000
     59       5.6246      0.00000
     60       6.5606      0.00000
 k-point     3 :       0.5000    0.0000    0.0000
  band No.  band energies     occupation
     57      -0.3028      2.00000
     58      -0.3028      2.00000
     59       6.7909      0.00000
     60       6.7909      0.00000
 k-point     4 :       0.0000    0.3333    0.0000
  band No.  band energies     occupation
     57       0.4196      2.00000
     58       0.5746      2.00000
     59       5.1971      0.00000
     60       5.7524      0.00000
 k-point     5 :       0.2500    0.3333    0.0000
  band No.  band energies     occupation
     57      -0.0817      2.00000
     58      -0.0114      2.00000
     59       6.0373      0.00000
     60       6.3945      0.00000
 k-point     6 :       0.5000    0.3333    0.0000
  band No.  band energies     occupation
     57      -0.1954      2.00000
     58      -0.1954      2.00000
     59       6.5323      0.00000
     60       6.5323      0.00000
 k-point     7 :       0.0000    0.0000    0.5000
  band No.  band energies     occupation
     57       0.3569      2.00000
     58       0.6444      2.00000
     59       4.9463      0.00000
     60       5.5994      0.00000
 k-point     8 :       0.2500    0.0000    0.5000
  band No.  band energies     occupation
     57      -0.1611      2.00000
     58      -0.1059      2.00000
     59       5.9444      0.00000
     60       6.1005      0.00000
 k-point     9 :       0.5000    0.0000    0.5000
  band No.  band energies     occupation
     57      -0.3059      2.00000
     58      -0.3059      2.00000
     59       6.9970      0.00000
     60       6.9970      0.00000
 k-point    10 :       0.0000    0.3333    0.5000
  band No.  band energies     occupation
     57       0.4251      2.00000
     58       0.5682      2.00000
     59       5.4647      0.00000
     60       5.7459      0.00000
 k-point    11 :       0.2500    0.3333    0.5000
  band No.  band energies     occupation
     57      -0.0608      2.00000
     58       0.0004      2.00000
     59       6.1890      0.00000
     60       6.2182      0.00000
 k-point    12 :       0.5000    0.3333    0.5000
  band No.  band energies     occupation
     57      -0.1946      2.00000
     58      -0.1946      2.00000
     59       6.5990      0.00000
     60       6.5991      0.00000
```

The valence top lies at Γ and the conduction bottom at Γ, so the gap is 4.5258 − 0.6557 = 3.870 eV. Among these points the least direct gap is 3.870 eV, at Γ. At the same settings the hybrid thus changes the gap by +0.871 eV. Those settings, with no rVV10, a lower cutoff and fewer points, take the gap from r²SCAN+rVV10's 2.934 to 2.999 eV, which no error bar here covers. Against the gap of the spectrum's own bands, HSE06's lies 3.8701 − 2.9336 = 0.9365 eV higher. Moving all their empty levels up by that puts their least direct gap at 2.934 + 0.937 = 3.87 eV.

For an error bar both were run again on a 3×2×1 mesh. First r²SCAN, then HSE06:

```
 k-point     1 :       0.0000    0.0000    0.0000
  band No.  band energies     occupation
     57       1.0353      2.00000
     58       1.3013      2.00000
     59       4.2970      0.00000
     60       5.4485      0.00000
```

```
 k-point     1 :       0.0000    0.0000    0.0000
  band No.  band energies     occupation
     57       0.3399      2.00000
     58       0.6519      2.00000
     59       4.5327      0.00000
     60       5.7883      0.00000
```

Here the gaps are 4.2970 − 1.3013 = 2.996 eV and 4.5327 − 0.6519 = 3.881 eV, so the hybrid's change is +0.885 eV. HSE06's gaps on the two meshes differ by |3.8701 − 3.8808| = 0.0107 eV.

Heavy atoms' orbitals make up part of the band edges, so r²SCAN was also run with spinors and spin–orbit coupling, self-consistently on a 4×3×2 mesh with the band edges' own points added. Without the coupling it gave edges that are already printed above. These are the edges with it, where each level holds one electron.

```
 k-point     1 :       0.0000    0.0000    0.0000
  band No.  band energies     occupation
    113       1.0529      1.00000
    114       1.0529      1.00000
    115       1.3172      1.00000
    116       1.3172      1.00000
    117       4.2940      0.00000
    118       4.2940      0.00000
    119       5.4451      0.00000
    120       5.4451      0.00000
```

The gap goes from 4.2953 − 1.2966 = 2.999 eV to 4.2940 − 1.3172 = 2.977 eV, a change of -0.022 eV. Added to HSE06's gap, that gives 3.85 eV. The spectrum below leaves the coupling out.

#### Which transitions are allowed

A transition's oscillator strength along an axis is f = ΔE |r|² / (ħ²/2m), with r the dipole between its two states, read from VASP's file WAVEDER. It is added up over degenerate levels, for one spin. ħ²/2m is 3.810 eV Å². Here and below, physical constants are CODATA's. V1 is the highest filled band and C1 the lowest empty one. Here a transition counts as allowed if f reaches 0.05 along some axis, as forbidden if it stays under 0.001, and as weak in between. These are the lowest at the points of the further run, among those from at most the 11 highest filled bands to at most the 7 lowest empty ones, with r²SCAN+rVV10's own energies.

At Γ:

| ΔE (eV) | From | To | r² along x, y, z (Å²) | f along x | f along y | f along z | Kind |
| --- | --- | --- | --- | --- | --- | --- | --- |
| 2.934 | V1 (Ag d 54% and Br p 40%) | C1 (Ag s 26%, Cs s 20%, Br s 19% and Rb s 15%) | 1.4751, 0.0000, 0.0000 | 1.1358 | 0.0000 | 0.0000 | allowed |
| 3.202 | V2 (Ag d 61% and Br p 34%) | C1 (Ag s 26%, Cs s 20%, Br s 19% and Rb s 15%) | 0.0000, 0.0000, 0.0000 | 0.0000 | 0.0000 | 0.0000 | forbidden |
| 3.354 | V3 (Ag d 60% and Br p 28%) | C1 (Ag s 26%, Cs s 20%, Br s 19% and Rb s 15%) | 0.0000, 0.0000, 0.0000 | 0.0000 | 0.0000 | 0.0000 | forbidden |
| 3.500 | V4 (Ag d 49%, Br p 31% and F p 19%) | C1 (Ag s 26%, Cs s 20%, Br s 19% and Rb s 15%) | 0.0000, 0.5357, 0.0000 | 0.0000 | 0.4921 | 0.0000 | allowed |
| 3.571 | V5 (Ag d 66% and F p 23%) | C1 (Ag s 26%, Cs s 20%, Br s 19% and Rb s 15%) | 0.0000, 0.0000, 0.0000 | 0.0000 | 0.0000 | 0.0000 | forbidden |
| 3.653 | V6 (Ag d 60%, Br p 24% and F p 12%) | C1 (Ag s 26%, Cs s 20%, Br s 19% and Rb s 15%) | 0.0000, 0.0000, 0.4836 | 0.0000 | 0.0000 | 0.4637 | allowed |
| 4.109 | V1 (Ag d 54% and Br p 40%) | C2 (Ag s 28%, Br p 23%, F p 14% and Cs d 13%) | 0.0000, 0.0000, 0.0000 | 0.0000 | 0.0000 | 0.0000 | forbidden |
| 4.377 | V2 (Ag d 61% and Br p 34%) | C2 (Ag s 28%, Br p 23%, F p 14% and Cs d 13%) | 0.7038, 0.0000, 0.0000 | 0.8085 | 0.0000 | 0.0000 | allowed |
| 4.471 | V7 (Br p 52%, Ag d 26% and F p 19%) | C1 (Ag s 26%, Cs s 20%, Br s 19% and Rb s 15%) | 0.0000, 0.2269, 0.0000 | 0.0000 | 0.2662 | 0.0000 | allowed |
| 4.530 | V3 (Ag d 60% and Br p 28%) | C2 (Ag s 28%, Br p 23%, F p 14% and Cs d 13%) | 0.0000, 0.0000, 0.0245 | 0.0000 | 0.0000 | 0.0291 | weak |
| 4.596 | V8 (Ag d 81% and F p 18%) | C1 (Ag s 26%, Cs s 20%, Br s 19% and Rb s 15%) | 0.0000, 0.0000, 0.0102 | 0.0000 | 0.0000 | 0.0123 | weak |
| 4.639 | V9 (Ag d 83% and F p 16%) | C1 (Ag s 26%, Cs s 20%, Br s 19% and Rb s 15%) | 0.0000, 0.0000, 0.0000 | 0.0000 | 0.0000 | 0.0000 | forbidden |

The lowest transition, at Γ, goes from Ag d 54% and Br p 40% to Ag s 26%, Cs s 20%, Br s 19% and Rb s 15%. It is allowed, with f = 1.136 along x.

#### The spectrum

These are rows of VASP's imaginary part, every 0.1 eV and then every 0.5, on the 7×5×3 mesh, from just under the gap, before any shift.

```
  frequency dependent IMAGINARY DIELECTRIC FUNCTION (independent particle, no local field effects) density-density
     E(ev)      X         Y         Z        XY        YZ        ZX
     2.70000     0.00000     0.00000     0.00000     0.00000     0.00000     0.00000
     2.80000     0.00000     0.00000     0.00000     0.00000     0.00000     0.00000
     2.90000     0.00000     0.00000     0.00000     0.00000     0.00000     0.00000
     3.00000     0.01063     0.00010     0.00001     0.00000     0.00000     0.00000
     3.10000     0.06665     0.00061     0.00004     0.00000     0.00000     0.00000
     3.20000     0.17076     0.00157     0.00011     0.00000     0.00000     0.00000
     3.30000     0.36908     0.00354     0.00171     0.00000     0.00000     0.00000
     3.40000     0.54198     0.00633     0.00635     0.00000     0.00000     0.00000
     3.50000     0.65611     0.01092     0.01511     0.00000     0.00000     0.00000
     3.60000     0.71608     0.02702     0.02829     0.00000     0.00000     0.00000
     3.70000     0.77125     0.06756     0.04851     0.00000     0.00000     0.00000
     3.80000     0.81460     0.13566     0.08804     0.00000     0.00000     0.00000
     3.90000     0.89504     0.22837     0.14862     0.00000     0.00000     0.00000
     4.00000     1.06047     0.29400     0.23152     0.00000     0.00000     0.00000
     4.10000     0.87893     0.31629     0.30600     0.00000     0.00000     0.00000
     4.20000     0.76228     0.29226     0.35350     0.00000     0.00000     0.00000
     4.30000     1.71628     0.25993     0.38756     0.00000     0.00000     0.00000
     4.40000     1.92385     0.23363     0.43257     0.00000     0.00000     0.00000
     4.50000     1.63334     0.22341     0.51069     0.00000     0.00000     0.00000
     4.60000     1.43030     0.23035     0.57814     0.00000     0.00000     0.00000
     4.70000     0.90147     0.28763     0.59510     0.00000     0.00000     0.00000
     4.80000     0.59131     0.35341     0.66453     0.00000     0.00000     0.00000
     4.90000     0.54056     0.39626     0.60426     0.00000     0.00000     0.00000
     5.00000     0.50414     0.38936     0.56498     0.00000     0.00000     0.00000
     5.10000     0.44735     0.37550     0.53225     0.00000     0.00000     0.00000
     5.20000     0.42122     0.34936     0.50271     0.00000     0.00000     0.00000
     5.30000     0.42186     0.33846     0.51971     0.00000     0.00000     0.00000
     5.40000     0.52838     0.35430     0.54111     0.00000     0.00000     0.00000
     5.50000     0.84823     0.35495     0.55002     0.00000     0.00000     0.00000
     5.60000     0.93235     0.42242     0.57642     0.00000     0.00000     0.00000
     5.70000     1.03005     0.41113     0.60097     0.00000     0.00000     0.00000
     5.80000     1.05166     0.39259     0.70507     0.00000     0.00000     0.00000
     5.90000     1.18639     0.58015     0.88957     0.00000     0.00000     0.00000
     6.00000     1.06039     0.64103     1.26194     0.00000     0.00000     0.00000
     6.10000     1.02478     0.71209     1.56102     0.00000     0.00000     0.00000
     6.20000     1.21566     0.79473     2.12290     0.00000     0.00000     0.00000
     6.30000     1.29412     1.12197     2.59228     0.00000     0.00000     0.00000
     6.40000     2.40068     1.86573     2.14103     0.00000     0.00000     0.00000
     6.50000     2.32620     2.38707     2.46639     0.00000     0.00000     0.00000
     6.60000     1.41067     2.03271     2.21309     0.00000     0.00000     0.00000
     6.70000     1.42677     2.42564     2.60999     0.00000     0.00000     0.00000
     6.80000     1.22885     1.58802     2.30873     0.00000     0.00000     0.00000
     6.90000     1.82177     1.68537     2.17966     0.00000     0.00000     0.00000
     7.00000     2.06832     1.99963     2.36296     0.00000     0.00000     0.00000
     7.10000     2.58901     2.29503     2.06374     0.00000     0.00000     0.00000
     7.20000     2.97751     1.60654     2.64800     0.00000     0.00000     0.00000
     7.30000     2.43748     1.65759     2.69854     0.00000     0.00000     0.00000
     7.40000     2.42260     1.86614     2.44198     0.00000     0.00000     0.00000
     7.50000     2.90621     1.56721     2.28281     0.00000     0.00000     0.00000
     7.60000     3.71077     1.59356     2.51679     0.00000     0.00000     0.00000
     7.70000     4.62299     1.93644     3.67141     0.00000     0.00000     0.00000
     7.80000     4.96961     1.37778     3.32090     0.00000     0.00000     0.00000
     7.90000     5.10504     1.58895     3.87250     0.00000     0.00000     0.00000
     8.00000     3.94472     2.17432     4.22546     0.00000     0.00000     0.00000
     8.10000     4.70922     2.26479     4.11179     0.00000     0.00000     0.00000
     8.20000     4.36759     2.36919     3.91816     0.00000     0.00000     0.00000
     8.30000     3.82369     2.88004     3.33459     0.00000     0.00000     0.00000
     8.40000     3.73198     3.08761     4.04336     0.00000     0.00000     0.00000
     8.50000     3.08081     2.67653     3.24541     0.00000     0.00000     0.00000
     8.60000     3.23684     2.91838     3.54003     0.00000     0.00000     0.00000
     8.70000     2.79450     2.65014     2.96536     0.00000     0.00000     0.00000
     8.80000     2.12993     2.68186     2.51584     0.00000     0.00000     0.00000
     8.90000     2.30056     2.41068     2.41876     0.00000     0.00000     0.00000
     9.00000     2.32991     2.93098     2.78441     0.00000     0.00000     0.00000
     9.10000     2.09471     2.49863     2.37213     0.00000     0.00000     0.00000
     9.20000     2.31715     2.14691     2.05896     0.00000     0.00000     0.00000
     9.30000     2.02180     2.20528     2.08420     0.00000     0.00000     0.00000
     9.40000     1.89334     2.10093     1.82932     0.00000     0.00000     0.00000
     9.50000     2.00480     2.27993     2.44326     0.00000     0.00000     0.00000
     9.60000     1.97415     2.07636     2.07803     0.00000     0.00000     0.00000
     9.70000     1.77338     2.23050     1.71362     0.00000     0.00000     0.00000
     9.80000     1.58224     2.15719     1.94248     0.00000     0.00000     0.00000
     9.90000     1.83637     2.07632     2.01015     0.00000     0.00000     0.00000
    10.00000     1.79444     1.89364     1.80956     0.00000     0.00000     0.00000
    10.10000     1.75329     1.85742     1.69631     0.00000     0.00000     0.00000
    10.20000     1.88147     2.15601     1.68777     0.00000     0.00000     0.00000
    10.30000     1.83899     1.97507     1.63350     0.00000     0.00000     0.00000
    10.40000     1.98600     2.04692     1.49208     0.00000     0.00000     0.00000
    10.50000     1.75777     1.98942     1.57325     0.00000     0.00000     0.00000
    10.60000     1.69974     1.80389     1.77524     0.00000     0.00000     0.00000
    10.70000     1.76968     1.87488     1.49666     0.00000     0.00000     0.00000
    10.80000     1.60753     1.97735     1.46603     0.00000     0.00000     0.00000
    10.90000     1.38667     1.86424     1.43720     0.00000     0.00000     0.00000
    11.00000     1.38410     1.90091     1.26372     0.00000     0.00000     0.00000
    11.10000     1.74048     2.35991     1.42974     0.00000     0.00000     0.00000
    11.20000     1.96829     1.91474     1.40240     0.00000     0.00000     0.00000
    11.30000     2.13007     2.05512     1.39375     0.00000     0.00000     0.00000
    11.40000     2.18594     2.05051     1.51558     0.00000     0.00000     0.00000
    11.50000     1.79194     1.99457     1.65796     0.00000     0.00000     0.00000
    11.60000     1.65389     1.84326     1.30608     0.00000     0.00000     0.00000
    11.70000     1.65875     1.64414     1.33797     0.00000     0.00000     0.00000
    11.80000     1.58407     1.62620     1.29032     0.00000     0.00000     0.00000
    11.90000     1.53118     1.67926     1.31084     0.00000     0.00000     0.00000
    12.00000     1.51966     1.67626     1.43288     0.00000     0.00000     0.00000
    12.10000     2.07581     1.52801     1.26220     0.00000     0.00000     0.00000
    12.20000     1.73493     1.58796     1.28956     0.00000     0.00000     0.00000
    12.30000     1.66244     1.77088     1.25391     0.00000     0.00000     0.00000
    12.40000     1.71493     1.64706     1.13687     0.00000     0.00000     0.00000
    12.50000     1.63218     1.37100     1.22483     0.00000     0.00000     0.00000
    12.60000     2.14246     1.41868     1.58228     0.00000     0.00000     0.00000
    12.70000     2.09350     1.42187     1.61487     0.00000     0.00000     0.00000
    12.80000     2.26040     1.78189     1.84463     0.00000     0.00000     0.00000
    12.90000     2.55618     2.14276     2.07121     0.00000     0.00000     0.00000
    13.00000     2.79786     2.71455     2.76892     0.00000     0.00000     0.00000
    13.50000     1.85623     1.54823     2.77436     0.00000     0.00000     0.00000
    14.00000     1.89638     2.69059     2.06833     0.00000     0.00000     0.00000
    14.50000     1.42614     2.53167     1.78246     0.00000     0.00000     0.00000
    15.00000     2.24563     2.92042     2.31655     0.00000     0.00000     0.00000
    15.50000     2.41284     2.12566     2.42225     0.00000     0.00000     0.00000
    16.00000     2.02071     1.77005     1.70813     0.00000     0.00000     0.00000
    16.50000     1.50189     1.51442     1.30327     0.00000     0.00000     0.00000
    17.00000     1.40049     1.77620     2.02656     0.00000     0.00000     0.00000
    17.50000     1.51060     1.39864     1.62083     0.00000     0.00000     0.00000
    18.00000     1.73274     1.71149     1.63000     0.00000     0.00000     0.00000
    18.50000     1.24058     1.31307     1.17467     0.00000     0.00000     0.00000
    19.00000     1.43277     1.23135     1.22924     0.00000     0.00000     0.00000
    19.50000     1.51693     1.52156     1.21824     0.00000     0.00000     0.00000
    20.00000     1.08464     1.08823     1.02715     0.00000     0.00000     0.00000
    20.50000     0.85676     0.98803     1.20450     0.00000     0.00000     0.00000
    21.00000     1.53120     1.05856     0.90906     0.00000     0.00000     0.00000
    21.50000     0.99664     1.00642     1.02528     0.00000     0.00000     0.00000
    22.00000     1.05811     1.12741     0.98666     0.00000     0.00000     0.00000
    22.50000     0.71577     0.85745     0.79213     0.00000     0.00000     0.00000
    23.00000     0.62179     0.87053     0.64778     0.00000     0.00000     0.00000
    23.50000     0.53993     0.60997     0.70975     0.00000     0.00000     0.00000
    24.00000     0.43931     0.55506     0.54326     0.00000     0.00000     0.00000
```

Every transition under 30 eV was moved up by the 0.937 eV that brings the gap to HSE06's, with its dipole kept, and ε₁ was found again. That takes the mean static permittivity from 2.94 to 2.76, with principal values from 2.61 to 2.92.

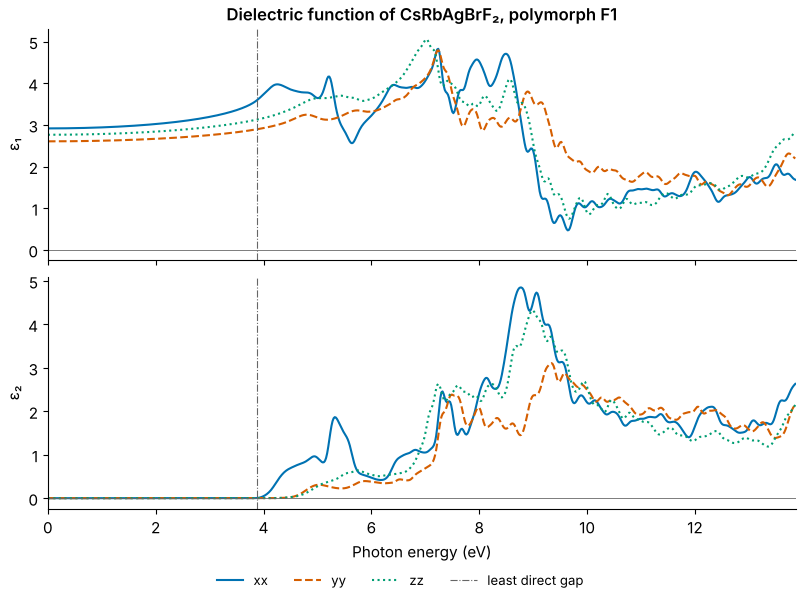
The real (top) and imaginary (bottom) diagonal parts of the dielectric tensor from independent transitions in r²SCAN+rVV10, moved up by 0.94 eV to HSE06's gap, smoothed by 0.05 eV.

The table gives the tensor that results, in the axes above, each value as a mean over 0.02 eV. The complex index is n + ik = √ε, the absorption coefficient is α = 4πk/λ, and the reflectance face on is |(√ε − 1)/(√ε + 1)|². In the table n, k and α are those of the mean of the tensor's diagonal, and R is the mean over its three principal polarisations.

| Energy (eV) | ε₁ xx | ε₁ yy | ε₁ zz | ε₂ xx | ε₂ yy | ε₂ zz | n | k | α (1/µm) | R (%) |
| --- | --- | --- | --- | --- | --- | --- | --- | --- | --- | --- |
| 0.0 | 2.92 | 2.61 | 2.76 | 0.00 | 0.00 | 0.00 | 1.662 | 0.000 | 0.00 | 6.2 |
| 0.5 | 2.92 | 2.61 | 2.77 | 0.00 | 0.00 | 0.00 | 1.663 | 0.000 | 0.00 | 6.2 |
| 1.0 | 2.94 | 2.62 | 2.78 | 0.00 | 0.00 | 0.00 | 1.668 | 0.000 | 0.00 | 6.3 |
| 1.5 | 2.97 | 2.64 | 2.81 | 0.00 | 0.00 | 0.00 | 1.675 | 0.000 | 0.00 | 6.4 |
| 2.0 | 3.02 | 2.67 | 2.84 | 0.00 | 0.00 | 0.00 | 1.686 | 0.000 | 0.00 | 6.5 |
| 2.5 | 3.09 | 2.70 | 2.89 | 0.00 | 0.00 | 0.00 | 1.701 | 0.000 | 0.00 | 6.7 |
| 2.9 | 3.17 | 2.74 | 2.94 | 0.00 | 0.00 | 0.00 | 1.717 | 0.000 | 0.00 | 7.0 |
| 3.0 | 3.19 | 2.76 | 2.95 | 0.00 | 0.00 | 0.00 | 1.722 | 0.000 | 0.00 | 7.0 |
| 3.1 | 3.22 | 2.77 | 2.97 | 0.00 | 0.00 | 0.00 | 1.727 | 0.000 | 0.00 | 7.1 |
| 3.2 | 3.25 | 2.78 | 2.98 | 0.00 | 0.00 | 0.00 | 1.733 | 0.000 | 0.00 | 7.2 |
| 3.3 | 3.28 | 2.79 | 3.00 | 0.00 | 0.00 | 0.00 | 1.739 | 0.000 | 0.00 | 7.3 |
| 3.4 | 3.31 | 2.81 | 3.02 | 0.00 | 0.00 | 0.00 | 1.746 | 0.000 | 0.00 | 7.4 |
| 3.5 | 3.35 | 2.82 | 3.04 | 0.00 | 0.00 | 0.00 | 1.753 | 0.000 | 0.00 | 7.5 |
| 3.6 | 3.40 | 2.84 | 3.06 | 0.00 | 0.00 | 0.00 | 1.761 | 0.000 | 0.00 | 7.6 |
| 3.7 | 3.45 | 2.86 | 3.08 | 0.00 | 0.00 | 0.00 | 1.770 | 0.000 | 0.00 | 7.7 |
| 3.8 | 3.52 | 2.88 | 3.11 | 0.00 | 0.00 | 0.00 | 1.780 | 0.000 | 0.00 | 7.9 |
| 3.9 | 3.61 | 2.90 | 3.13 | 0.00 | 0.00 | 0.00 | 1.793 | 0.000 | 0.01 | 8.0 |
| 4.0 | 3.73 | 2.92 | 3.16 | 0.04 | 0.00 | 0.00 | 1.809 | 0.004 | 0.15 | 8.3 |
| 4.1 | 3.86 | 2.95 | 3.20 | 0.13 | 0.00 | 0.00 | 1.826 | 0.012 | 0.49 | 8.5 |
| 4.2 | 3.98 | 2.98 | 3.23 | 0.29 | 0.00 | 0.00 | 1.843 | 0.027 | 1.14 | 8.8 |
| 4.3 | 3.97 | 3.01 | 3.28 | 0.48 | 0.01 | 0.00 | 1.850 | 0.044 | 1.94 | 8.9 |
| 4.4 | 3.91 | 3.05 | 3.32 | 0.63 | 0.01 | 0.01 | 1.853 | 0.058 | 2.59 | 9.0 |
| 4.5 | 3.85 | 3.11 | 3.38 | 0.69 | 0.02 | 0.02 | 1.857 | 0.066 | 3.02 | 9.1 |
| 4.6 | 3.81 | 3.17 | 3.44 | 0.75 | 0.05 | 0.04 | 1.865 | 0.075 | 3.50 | 9.2 |
| 4.7 | 3.78 | 3.22 | 3.50 | 0.80 | 0.11 | 0.07 | 1.874 | 0.087 | 4.15 | 9.4 |
| 4.8 | 3.79 | 3.25 | 3.57 | 0.85 | 0.20 | 0.12 | 1.884 | 0.103 | 5.03 | 9.6 |
| 4.9 | 3.75 | 3.23 | 3.63 | 0.95 | 0.27 | 0.20 | 1.884 | 0.125 | 6.23 | 9.6 |
| 5.0 | 3.60 | 3.18 | 3.64 | 0.94 | 0.32 | 0.28 | 1.869 | 0.137 | 6.93 | 9.4 |
| 5.1 | 3.73 | 3.13 | 3.64 | 0.80 | 0.30 | 0.34 | 1.875 | 0.128 | 6.62 | 9.5 |
| 5.2 | 4.40 | 3.12 | 3.65 | 0.98 | 0.27 | 0.38 | 1.934 | 0.140 | 7.38 | 10.3 |
| 5.3 | 3.68 | 3.14 | 3.67 | 1.99 | 0.24 | 0.42 | 1.885 | 0.234 | 12.58 | 10.4 |
| 5.4 | 3.08 | 3.19 | 3.71 | 1.73 | 0.22 | 0.47 | 1.837 | 0.220 | 12.03 | 9.7 |
| 5.5 | 2.87 | 3.25 | 3.69 | 1.48 | 0.23 | 0.57 | 1.820 | 0.208 | 11.61 | 9.4 |
| 5.6 | 2.58 | 3.32 | 3.65 | 1.33 | 0.26 | 0.58 | 1.795 | 0.202 | 11.45 | 9.0 |
| 5.7 | 2.65 | 3.35 | 3.66 | 0.68 | 0.32 | 0.63 | 1.801 | 0.150 | 8.65 | 8.5 |
| 5.8 | 2.95 | 3.34 | 3.57 | 0.55 | 0.39 | 0.64 | 1.819 | 0.144 | 8.48 | 8.7 |
| 5.9 | 3.10 | 3.31 | 3.59 | 0.52 | 0.40 | 0.57 | 1.831 | 0.136 | 8.12 | 8.8 |
| 6.0 | 3.22 | 3.32 | 3.63 | 0.47 | 0.38 | 0.54 | 1.845 | 0.125 | 7.63 | 9.0 |
| 6.1 | 3.38 | 3.34 | 3.70 | 0.43 | 0.36 | 0.50 | 1.867 | 0.115 | 7.11 | 9.3 |
| 6.2 | 3.56 | 3.40 | 3.79 | 0.41 | 0.35 | 0.51 | 1.896 | 0.112 | 7.02 | 9.7 |
| 6.3 | 3.80 | 3.47 | 3.87 | 0.47 | 0.35 | 0.54 | 1.931 | 0.116 | 7.44 | 10.2 |
| 6.4 | 4.01 | 3.54 | 3.95 | 0.75 | 0.36 | 0.55 | 1.963 | 0.141 | 9.15 | 10.8 |
| 6.5 | 3.90 | 3.63 | 4.08 | 0.98 | 0.58 | 0.59 | 1.976 | 0.181 | 11.94 | 11.1 |
| 6.6 | 3.90 | 3.65 | 4.21 | 1.01 | 0.42 | 0.58 | 1.987 | 0.168 | 11.27 | 11.2 |
| 6.7 | 3.89 | 3.76 | 4.41 | 1.01 | 0.39 | 0.67 | 2.013 | 0.171 | 11.63 | 11.6 |
| 6.8 | 3.91 | 3.95 | 4.64 | 1.15 | 0.55 | 0.80 | 2.051 | 0.203 | 14.00 | 12.3 |
| 6.9 | 3.90 | 4.01 | 4.85 | 1.06 | 0.60 | 1.14 | 2.075 | 0.225 | 15.74 | 12.7 |
| 7.0 | 4.03 | 4.12 | 5.07 | 1.05 | 0.69 | 1.35 | 2.114 | 0.243 | 17.27 | 13.3 |
| 7.1 | 4.32 | 4.31 | 4.35 | 1.16 | 0.76 | 1.79 | 2.100 | 0.294 | 21.12 | 13.5 |
| 7.2 | 4.70 | 4.74 | 5.10 | 1.15 | 0.96 | 3.01 | 2.235 | 0.382 | 27.85 | 16.0 |
| 7.3 | 4.23 | 4.39 | 3.79 | 3.22 | 2.25 | 2.45 | 2.126 | 0.621 | 45.94 | 16.3 |
| 7.4 | 3.93 | 4.42 | 4.18 | 1.92 | 1.97 | 2.17 | 2.099 | 0.481 | 36.06 | 14.6 |
| 7.5 | 2.66 | 3.31 | 3.75 | 2.11 | 2.32 | 2.31 | 1.895 | 0.593 | 45.09 | 13.2 |
| 7.6 | 3.77 | 3.12 | 3.63 | 1.25 | 2.42 | 2.70 | 1.949 | 0.544 | 41.93 | 13.6 |
| 7.7 | 3.33 | 2.65 | 3.50 | 1.64 | 1.85 | 2.35 | 1.853 | 0.525 | 40.96 | 12.0 |
| 7.8 | 4.36 | 3.29 | 3.22 | 1.46 | 1.60 | 2.72 | 1.966 | 0.490 | 38.73 | 13.3 |
| 7.9 | 4.53 | 3.40 | 3.59 | 1.81 | 1.81 | 2.38 | 2.021 | 0.495 | 39.66 | 13.8 |
| 8.0 | 4.58 | 3.08 | 3.37 | 2.49 | 2.36 | 2.14 | 2.004 | 0.580 | 47.05 | 14.4 |
| 8.1 | 4.32 | 2.92 | 3.83 | 2.75 | 1.47 | 2.46 | 2.000 | 0.556 | 45.66 | 13.9 |
| 8.2 | 3.76 | 3.10 | 3.55 | 2.62 | 1.74 | 2.60 | 1.955 | 0.593 | 49.28 | 13.9 |
| 8.3 | 4.01 | 3.25 | 3.47 | 2.60 | 1.93 | 2.56 | 1.983 | 0.596 | 50.16 | 14.3 |
| 8.4 | 4.56 | 2.89 | 3.49 | 2.62 | 1.83 | 2.23 | 1.990 | 0.559 | 47.59 | 13.9 |
| 8.5 | 4.72 | 3.11 | 3.90 | 3.37 | 1.54 | 2.41 | 2.064 | 0.591 | 50.95 | 15.0 |
| 8.6 | 4.56 | 3.24 | 4.16 | 4.35 | 1.76 | 3.31 | 2.129 | 0.738 | 64.29 | 17.3 |
| 8.7 | 3.80 | 3.02 | 3.38 | 4.81 | 1.53 | 3.55 | 2.017 | 0.817 | 72.05 | 17.2 |
| 8.8 | 3.07 | 3.57 | 3.78 | 4.70 | 1.41 | 3.61 | 2.027 | 0.799 | 71.25 | 17.7 |
| 8.9 | 2.19 | 3.88 | 3.29 | 4.12 | 2.03 | 4.03 | 1.965 | 0.863 | 77.84 | 18.3 |
| 9.0 | 2.51 | 3.42 | 2.48 | 4.47 | 2.51 | 4.58 | 1.946 | 0.990 | 90.32 | 19.7 |
| 9.1 | 1.33 | 3.51 | 2.05 | 4.79 | 2.44 | 3.99 | 1.828 | 1.023 | 94.34 | 20.1 |
| 9.2 | 1.25 | 3.73 | 1.34 | 3.88 | 2.92 | 3.80 | 1.764 | 1.001 | 93.34 | 19.8 |
| 9.3 | 1.03 | 3.06 | 2.03 | 4.24 | 2.99 | 3.64 | 1.760 | 1.029 | 96.99 | 19.6 |
| 9.4 | 0.47 | 2.32 | 1.22 | 3.22 | 3.13 | 3.29 | 1.551 | 1.036 | 98.73 | 19.0 |
| 9.5 | 0.96 | 2.80 | 1.39 | 3.12 | 2.56 | 3.38 | 1.612 | 0.938 | 90.28 | 17.2 |
| 9.6 | 0.53 | 2.16 | 0.90 | 3.18 | 2.94 | 3.45 | 1.517 | 1.052 | 102.33 | 19.2 |
| 9.7 | 0.56 | 2.20 | 0.74 | 2.20 | 2.69 | 2.57 | 1.399 | 0.890 | 87.47 | 15.6 |
| 9.8 | 1.22 | 2.02 | 1.08 | 2.16 | 2.55 | 2.35 | 1.449 | 0.812 | 80.70 | 13.2 |
| 9.9 | 1.03 | 2.16 | 1.32 | 2.48 | 2.70 | 2.61 | 1.501 | 0.866 | 86.88 | 14.6 |
| 10.0 | 1.00 | 1.98 | 0.80 | 2.13 | 2.39 | 2.49 | 1.399 | 0.836 | 84.71 | 13.8 |
| 10.1 | 1.23 | 1.74 | 0.91 | 2.19 | 2.30 | 2.09 | 1.386 | 0.791 | 81.01 | 12.5 |
| 10.2 | 0.92 | 2.04 | 1.07 | 2.14 | 2.23 | 2.23 | 1.400 | 0.785 | 81.16 | 12.7 |
| 10.3 | 0.97 | 1.77 | 1.06 | 2.00 | 2.42 | 1.94 | 1.367 | 0.777 | 81.11 | 12.1 |
| 10.4 | 1.26 | 2.03 | 1.54 | 1.93 | 2.24 | 2.24 | 1.465 | 0.730 | 76.91 | 11.5 |
| 10.5 | 1.18 | 1.86 | 1.03 | 1.95 | 2.24 | 2.22 | 1.395 | 0.766 | 81.51 | 12.0 |
| 10.6 | 1.04 | 1.78 | 0.93 | 1.91 | 2.46 | 2.13 | 1.370 | 0.792 | 85.08 | 12.5 |
| 10.7 | 1.26 | 1.68 | 1.31 | 1.60 | 2.21 | 1.78 | 1.371 | 0.679 | 73.65 | 9.8 |
| 10.8 | 1.43 | 1.65 | 1.08 | 1.82 | 2.15 | 1.96 | 1.379 | 0.716 | 78.43 | 10.8 |
| 10.9 | 1.48 | 1.73 | 1.17 | 1.76 | 1.90 | 1.79 | 1.377 | 0.660 | 72.86 | 9.6 |
| 11.0 | 1.41 | 1.79 | 1.07 | 1.92 | 1.99 | 1.82 | 1.379 | 0.692 | 77.13 | 10.3 |
| 11.1 | 1.50 | 1.96 | 1.19 | 1.88 | 2.05 | 1.79 | 1.415 | 0.674 | 75.86 | 10.1 |
| 11.2 | 1.44 | 1.70 | 1.04 | 1.89 | 2.00 | 1.60 | 1.359 | 0.673 | 76.45 | 9.8 |
| 11.3 | 1.49 | 1.78 | 1.12 | 1.82 | 2.00 | 1.41 | 1.367 | 0.637 | 73.00 | 9.1 |
| 11.4 | 1.23 | 1.57 | 1.36 | 1.98 | 2.13 | 1.50 | 1.363 | 0.686 | 79.29 | 10.0 |
| 11.5 | 1.34 | 1.58 | 1.42 | 1.73 | 1.83 | 1.59 | 1.358 | 0.633 | 73.74 | 8.9 |
| 11.6 | 1.40 | 1.70 | 1.26 | 1.77 | 1.82 | 1.57 | 1.361 | 0.632 | 74.27 | 8.9 |
| 11.7 | 1.29 | 1.90 | 1.34 | 1.72 | 1.75 | 1.42 | 1.367 | 0.595 | 70.59 | 8.3 |
| 11.8 | 1.34 | 1.78 | 1.34 | 1.55 | 2.02 | 1.47 | 1.366 | 0.616 | 73.62 | 8.6 |
| 11.9 | 1.62 | 1.73 | 1.32 | 1.37 | 2.15 | 1.37 | 1.379 | 0.591 | 71.30 | 8.2 |
| 12.0 | 1.90 | 1.89 | 1.55 | 1.75 | 1.93 | 1.27 | 1.451 | 0.569 | 69.22 | 8.3 |
| 12.1 | 1.77 | 1.45 | 1.53 | 1.94 | 2.02 | 1.40 | 1.409 | 0.634 | 77.71 | 9.2 |
| 12.2 | 1.70 | 1.74 | 1.57 | 2.03 | 1.93 | 1.45 | 1.436 | 0.627 | 77.58 | 9.2 |
| 12.3 | 1.47 | 1.54 | 1.64 | 1.98 | 1.91 | 1.46 | 1.399 | 0.637 | 79.39 | 9.2 |
| 12.4 | 1.08 | 1.48 | 1.56 | 2.06 | 2.07 | 1.63 | 1.367 | 0.703 | 88.31 | 10.5 |
| 12.5 | 1.22 | 1.38 | 1.40 | 1.66 | 1.95 | 1.37 | 1.316 | 0.631 | 79.94 | 8.7 |
| 12.6 | 1.32 | 1.19 | 1.52 | 1.69 | 1.88 | 1.37 | 1.318 | 0.626 | 79.94 | 8.7 |
| 12.7 | 1.34 | 1.45 | 1.61 | 1.58 | 1.62 | 1.25 | 1.332 | 0.557 | 71.70 | 7.4 |
| 12.8 | 1.45 | 1.59 | 1.74 | 1.45 | 1.58 | 1.26 | 1.366 | 0.523 | 67.91 | 7.0 |
| 12.9 | 1.59 | 1.56 | 1.79 | 1.51 | 1.72 | 1.38 | 1.395 | 0.550 | 71.87 | 7.6 |
| 13.0 | 1.85 | 1.51 | 1.70 | 1.53 | 1.54 | 1.36 | 1.401 | 0.528 | 69.54 | 7.3 |
| 13.1 | 1.58 | 1.72 | 1.79 | 1.87 | 1.53 | 1.37 | 1.418 | 0.560 | 74.38 | 8.0 |
| 13.2 | 1.63 | 1.81 | 1.79 | 1.61 | 1.60 | 1.31 | 1.422 | 0.530 | 70.96 | 7.5 |
| 13.3 | 1.70 | 1.51 | 1.98 | 1.80 | 1.73 | 1.24 | 1.429 | 0.557 | 75.06 | 8.2 |
| 13.4 | 1.73 | 1.52 | 2.25 | 1.63 | 1.44 | 1.18 | 1.441 | 0.493 | 66.91 | 7.3 |
| 13.5 | 2.13 | 1.82 | 2.50 | 1.98 | 1.38 | 1.43 | 1.554 | 0.514 | 70.32 | 8.5 |
| 13.6 | 1.77 | 2.00 | 2.60 | 2.40 | 1.41 | 1.58 | 1.565 | 0.574 | 79.18 | 9.7 |
| 13.7 | 1.85 | 2.37 | 2.61 | 2.19 | 1.58 | 1.97 | 1.620 | 0.591 | 82.00 | 10.4 |
| 13.8 | 1.64 | 2.24 | 2.77 | 2.54 | 2.06 | 1.98 | 1.633 | 0.671 | 93.83 | 11.9 |
| 14.0 | 1.11 | 1.77 | 2.70 | 2.64 | 2.29 | 3.12 | 1.601 | 0.838 | 118.90 | 14.6 |
| 14.5 | 1.21 | 2.51 | 0.96 | 1.85 | 1.75 | 2.72 | 1.447 | 0.729 | 107.10 | 12.2 |
| 15.0 | 0.72 | 1.62 | 0.38 | 1.88 | 2.70 | 1.95 | 1.278 | 0.851 | 129.42 | 14.3 |
| 15.5 | 1.32 | 1.48 | 1.40 | 1.45 | 2.80 | 1.83 | 1.390 | 0.730 | 114.64 | 10.8 |
| 16.0 | 1.35 | 0.09 | 0.87 | 2.31 | 2.73 | 2.29 | 1.290 | 0.947 | 153.58 | 16.5 |
| 16.5 | 0.74 | 0.42 | 0.67 | 2.43 | 1.99 | 2.52 | 1.225 | 0.944 | 157.83 | 16.2 |
| 17.0 | 0.31 | 0.52 | 0.19 | 1.86 | 1.70 | 1.62 | 1.023 | 0.843 | 145.29 | 14.9 |
| 17.5 | 0.39 | 0.66 | 0.79 | 1.50 | 1.61 | 1.45 | 1.061 | 0.715 | 126.82 | 11.0 |
| 18.0 | 0.54 | 0.34 | 0.41 | 1.63 | 1.84 | 2.13 | 1.082 | 0.863 | 157.40 | 14.8 |
| 18.5 | 0.38 | 0.37 | 0.22 | 1.44 | 1.34 | 1.66 | 0.959 | 0.771 | 144.57 | 13.4 |
| 19.0 | 0.17 | 0.40 | -0.04 | 1.51 | 1.66 | 1.43 | 0.929 | 0.826 | 159.10 | 16.0 |
| 19.5 | 0.33 | 0.22 | 0.15 | 1.11 | 1.18 | 1.08 | 0.831 | 0.676 | 133.56 | 12.8 |
| 20.0 | 0.53 | 0.37 | 0.43 | 1.50 | 1.17 | 1.25 | 0.954 | 0.684 | 138.62 | 11.0 |
| 20.5 | -0.09 | 0.24 | 0.25 | 1.49 | 1.46 | 1.31 | 0.883 | 0.805 | 167.30 | 15.9 |
| 21.0 | 0.00 | 0.04 | 0.16 | 1.06 | 1.05 | 1.05 | 0.749 | 0.702 | 149.50 | 15.7 |
| 21.5 | 0.17 | 0.32 | 0.07 | 0.98 | 1.34 | 1.10 | 0.818 | 0.695 | 151.41 | 13.9 |
| 22.0 | 0.10 | 0.43 | 0.18 | 1.34 | 1.25 | 0.95 | 0.848 | 0.696 | 155.11 | 13.3 |
| 22.5 | -0.11 | 0.21 | 0.05 | 1.68 | 1.13 | 1.03 | 0.815 | 0.784 | 178.88 | 16.6 |
| 23.0 | -0.21 | -0.07 | 0.13 | 1.11 | 1.04 | 1.03 | 0.711 | 0.745 | 173.65 | 18.4 |
| 23.5 | 0.02 | -0.03 | 0.03 | 0.80 | 0.93 | 0.77 | 0.648 | 0.643 | 153.10 | 17.2 |
| 24.0 | -0.03 | -0.09 | 0.08 | 0.67 | 0.94 | 0.66 | 0.609 | 0.623 | 151.49 | 18.2 |
| 24.5 | 0.03 | 0.01 | 0.13 | 0.53 | 0.57 | 0.62 | 0.562 | 0.509 | 126.51 | 16.9 |
| 25.0 | 0.08 | -0.01 | 0.17 | 0.46 | 0.52 | 0.54 | 0.546 | 0.465 | 117.82 | 16.4 |

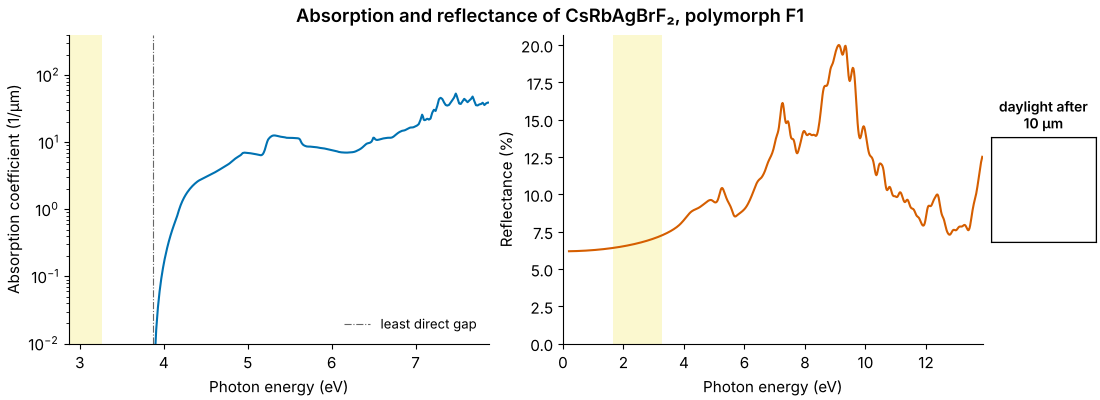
The absorption coefficient of the mean permittivity (left), and the reflectance face on as a mean over polarisations, smoothed by 0.05 eV (middle), moved up by 0.94 eV to HSE06's gap. Yellow marks the visible range. The square is the colour of daylight after 10 µm of the crystal, with no loss to reflection.

Daylight that has passed 10 µm of the crystal has the CIELAB coordinates L* 100, a* 0, b* 0, which is colourless. With no shift it has L* 100, a* -1, b* 1, which is colourless. Daylight and the eye are the CIE's standards, D65 and the observer of 1931. Excitons, which are left out, absorb below the gap, and so could colour it.

These are the most prominent peaks of the mean ε₂ between bands below 14 eV, after smoothing by 0.1 eV. The shares are those of the transitions within 0.25 eV of each, by the shells on which they start and end.

| Energy (eV) | ε₂ | Largest shares |
| --- | --- | --- |
| 5.38 | 0.80 | Ag d → Ag s 16%, Ag d → Br p 11% and Br p → Ag s 9% |
| 9.06 | 3.69 | Ag d → Cs d 13% |

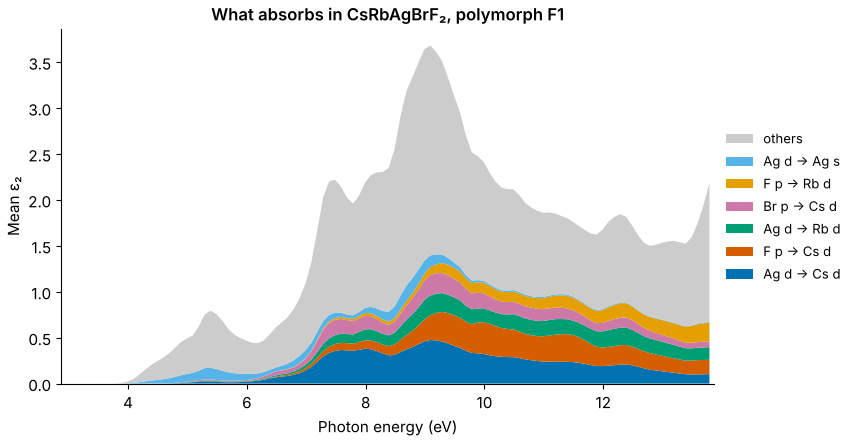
The mean ε₂, moved up by 0.94 eV to HSE06's gap, smoothed by 0.1 eV and split by the shells on which its transitions start and end. The shares are those at the coarser mesh's points, by the states' weights in the atoms' spheres.

#### Energy loss and films

A fast electron loses energy in proportion to −Im(1/ε), which peaks at a plasmon, where ε₁ passes through zero. A peak at which ε₁ stays far from zero comes from transitions between bands, and the main plasmon can lie above the range shown. Local fields, which are left out, move such peaks, and transitions above 30 eV count here only by their static part. The curve is highest near the end of its range, and isn't reliable there, since local fields can damp such a rise strongly and the calculated bands are running out.

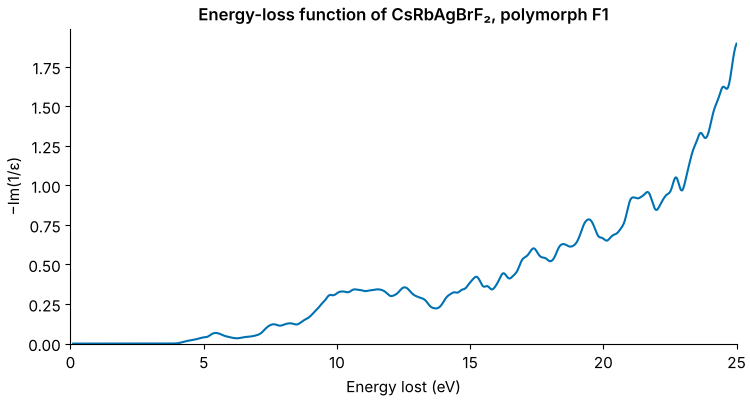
The loss function of the mean permittivity, as fast electrons would see it at small angles, moved up by 0.94 eV to HSE06's gap, smoothed by 0.1 eV.

A free-standing film of thickness d passes the share |(1 − r²) e^(iδ) / (1 − r² e^(2iδ))|² of the light, with r = (√ε − 1)/(√ε + 1) and δ = 2π √ε d/λ. The table gives it in %, for the mean permittivity.

| Wavelength (nm) | 50 nm | 200 nm | 1000 nm |
| --- | --- | --- | --- |
| 193 | 56.5 | 12.1 | 0.0 |
| 248 | 60.0 | 21.6 | 0.1 |
| 355 | 74.1 | 99.8 | 94.9 |
| 405 | 76.3 | 82.6 | 75.4 |
| 486 | 80.2 | 78.0 | 100.0 |
| 589 | 84.4 | 94.4 | 85.8 |
| 656 | 86.6 | 99.8 | 95.4 |
| 1064 | 94.0 | 80.5 | 95.2 |
| 1550 | 97.0 | 78.7 | 94.5 |
| 2500 | 98.8 | 86.6 | 82.7 |

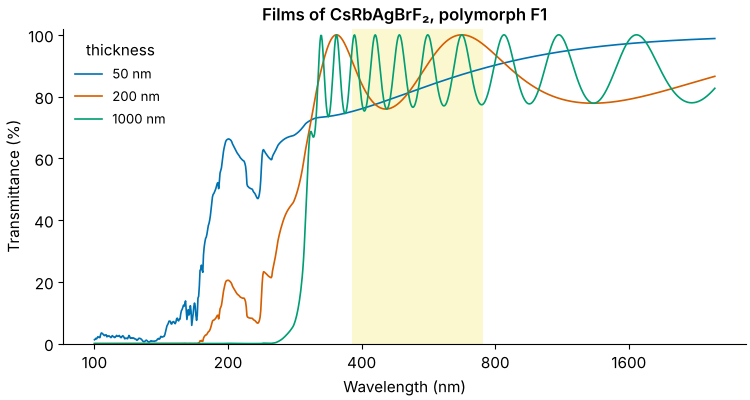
The transmittance of free-standing films of fine grains, with their interference fringes, moved up by 0.94 eV to HSE06's gap. Yellow marks the visible range.

#### Refractive index

Under the gap the principal indices are the roots of the tensor's eigenvalues, and the birefringence is the greatest less the least. The lattice's part, which lowers the index in the infrared, is left out.

| Wavelength (nm) | Least | Middle | Greatest | Mean | Birefringence |
| --- | --- | --- | --- | --- | --- |
| 355 | 1.680 | 1.743 | 1.831 | 1.751 | 0.151 |
| 405 | 1.662 | 1.720 | 1.791 | 1.725 | 0.129 |
| 486 | 1.646 | 1.701 | 1.761 | 1.702 | 0.115 |
| 589 | 1.635 | 1.688 | 1.742 | 1.688 | 0.107 |
| 656 | 1.631 | 1.682 | 1.735 | 1.683 | 0.104 |
| 1064 | 1.620 | 1.670 | 1.717 | 1.669 | 0.097 |
| 1550 | 1.617 | 1.666 | 1.712 | 1.665 | 0.095 |
| 2500 | 1.615 | 1.664 | 1.710 | 1.663 | 0.094 |
| 5000 | 1.615 | 1.663 | 1.708 | 1.662 | 0.094 |

The Abbe number is (n₅₈₉ − 1)/(n₄₈₆ − n₆₅₆) = 0.6882/0.01974 = 35. Infrared phonons and excitons, which are missing, would both lower it.

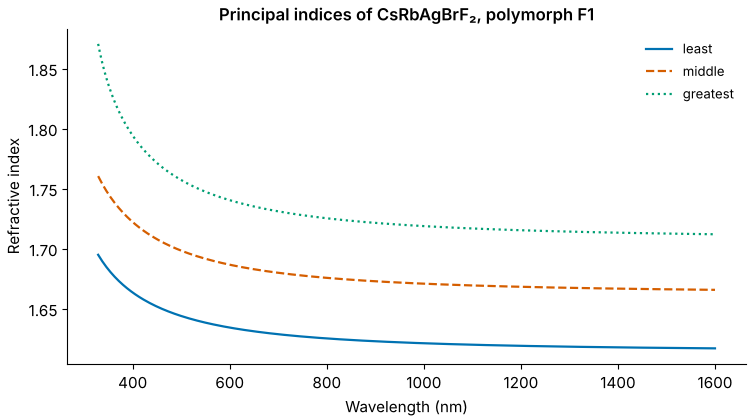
The three principal refractive indices where the crystal doesn't absorb by direct transitions, moved up by 0.94 eV to HSE06's gap. The lattice's part is left out.

Up to 2.90 eV the mean permittivity fits Sellmeier's form n² = 1.8924 + 0.8698 λ²/(λ² − 0.03238), with λ in µm, and misses by 8.4e-05 as a root mean square. From it come the group index, n − λ dn/dλ, and the dispersion of the group velocity, λ³/(2πc²) d²n/dλ². The lattice's part, which turns the dispersion negative in the infrared, is left out.

| Wavelength (nm) | Index | Group index | Dispersion (fs²/mm) |
| --- | --- | --- | --- |
| 486 | 1.703 | 1.797 | 290 |
| 589 | 1.689 | 1.747 | 206 |
| 656 | 1.683 | 1.729 | 174 |
| 1064 | 1.670 | 1.685 | 92 |
| 1550 | 1.666 | 1.673 | 61 |
| 2500 | 1.663 | 1.666 | 37 |

#### Excitons

The band structure's run gave the edges' curvatures along x, y and z, as inverse masses in units of the free electron's: 2.667, 0.199, 0.094 for holes and 3.034, 2.152, 2.142 for electrons. Their means are 0.987 and 2.443, so the reduced mass is μ = 1/(0.987 + 2.443) = 0.292. With the electronic permittivity ε = 2.76, the hydrogen model binds an exciton by 13.606 eV × μ/ε² = 520 meV, at a radius of 0.529 Å × ε/μ = 5.0 Å. That radius is under 8 Å, the least at which the model is trusted here, so the number only says that the exciton is tightly bound.

#### As a solar absorber

A film of thickness d with a mirror behind it absorbs the share 1 − exp(−2αd) of each energy in the standard spectrum AM1.5G (ASTM G173, 1000 W/m²), which gives its short-circuit current J. Its dark current is taken as the emission of a perfect absorber with its gap of 3.8701 eV, without spin–orbit coupling, at 300 K: J₀ = 2πq (kT)³ (x² + 2x + 2) exp(−x)/(h³c²) = 6.01e-59 mA/cm², with q the electron's charge and x the gap over kT. So a weak edge lowers the current, and isn't allowed to raise the open-circuit voltage, V = kT ln(J/J₀ + 1)/q. The efficiency is the greatest power on the diode's curve, J × V × the fill factor, over the sunlight's. All the sunlight above the gap would give 0.0 mA/cm² and 0.1%, which is Shockley and Queisser's limit. Defects, reflection and transport are left out.

| Thickness (nm) | J (mA/cm²) | Share of the light above the gap (%) | V (V) | Fill factor | Efficiency (%) |
| --- | --- | --- | --- | --- | --- |
| 50 | 0.00 | 1 | 3.252 | 0.954 | 0.0 |
| 100 | 0.00 | 1 | 3.270 | 0.954 | 0.0 |
| 200 | 0.00 | 2 | 3.287 | 0.954 | 0.0 |
| 500 | 0.00 | 6 | 3.309 | 0.955 | 0.0 |
| 1000 | 0.00 | 11 | 3.325 | 0.955 | 0.0 |
| 2000 | 0.01 | 18 | 3.339 | 0.955 | 0.0 |
| 5000 | 0.01 | 33 | 3.355 | 0.955 | 0.0 |

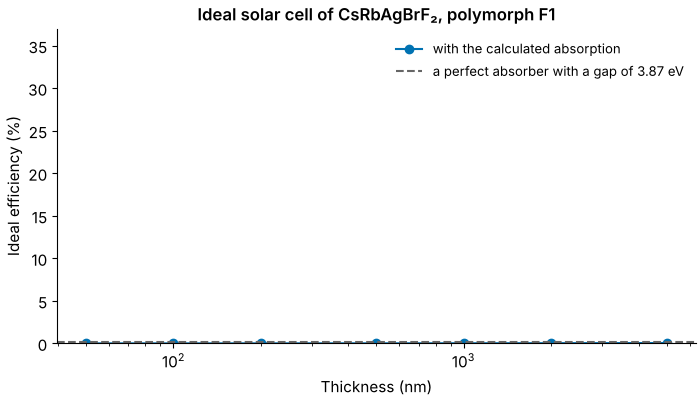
An ideal solar cell's efficiency against the film's thickness, with two passes of the light and a perfect absorber's dark current.

#### Error bars

Each value was found again from the coarser mesh's spectrum, and with the gap raised by its own error bar. Its error bar is the root of the sum of the two changes' squares. That covers the sampling of the Brillouin zone alone. The last column has each value with r²SCAN+rVV10's own gap, and so shows how much it hangs on the functional. Neither covers excitons, local fields or the lattice's motion.

|  | Finer mesh | Coarser mesh | Gap raised by its error bar | ± | With no shift |
| --- | --- | --- | --- | --- | --- |
| Mean electronic permittivity after the shift | 2.762 | 2.770 | 2.760 | 0.008 | 2.937 |
| Least principal permittivity | 2.606 | 2.608 | 2.604 | 0.002 | 2.752 |
| Greatest principal permittivity | 2.917 | 2.937 | 2.914 | 0.020 | 3.123 |
| Mean index at 589 nm | 1.6882 | 1.6902 | 1.6875 | 0.0022 | 1.7537 |
| Birefringence at 589 nm without local fields | 0.1067 | 0.1121 | 0.1064 | 0.0054 | 0.1341 |
| Abbe number | 34.9 | 35.3 | 35.0 | 0.4 | 22.5 |
| Energy at which absorption first reaches 1 per µm (eV) | 4.184 | 4.285 | 4.194 | 0.102 | 3.282 |
| Absorption 0.5 eV above the least direct gap (1/µm) | 2.41 | 1.45 | 2.42 | 0.97 | 1.87 |
| Absorption 1 eV above the least direct gap (1/µm) | 5.91 | 5.80 | 5.92 | 0.11 | 4.72 |
| Ideal solar efficiency of a 500 nm film (%) | 0.01 | 0.00 | 0.01 | 0.00 | 2.34 |
| Ideal solar efficiency of a 2 µm film (%) | 0.02 | 0.02 | 0.02 | 0.01 | 3.44 |
| Solar limit of a perfect absorber with the same gap (%) | 0.13 | 0.13 | 0.12 | 0.02 | 5.43 |
| Reflectance at 589 nm (%) | 6.56 | 6.59 | 6.55 | 0.03 | 7.50 |

The error bar of HSE06's gaps is the 0.0107 eV between its two meshes, and covers the mesh alone.

#### Limits

The shift rests on HSE06. Another hybrid can give another gap, which the error bars don't cover.

The exciton's radius is too small for the hydrogen model, so its binding is only a rough size.

Local fields differ between the axes, so they can change the birefringence by far more than its error bar here. A self-consistent response to a field includes them, and this spectrum doesn't.



Further known sources of error: the limited number of empty bands.

## The gap against temperature of CsRbAgBrF2 in polymorph F1

Structure: S1 (Pmmn), 12 atoms, which stands for 97% of the polymorph's weight at 300 K; these results are for that ordering alone

Atoms move even at 0 K, and that moves the band edges. The shift is found here by freezing the motion. In a supercell every phonon is given its root mean square amplitude at a temperature, with a random sign, and DFT gives the levels of that one arrangement. Each pattern of signs is calculated forward and reversed, which cancels every term that is odd in the displacements, and several patterns show how much is left of the cross terms between modes. The same signs serve at every temperature. Freezing the atoms is sound between levels that lie far more than a phonon's energy apart, and is rough for closer ones.

The levels are from VASP with r²SCAN+rVV10 at a cutoff of 500 eV. The density is summed at the one wave vector (¼, ¼, ¼) of the supercell, which can split degenerate levels a little, and the wave vectors of the band edges are added with no weight. The weighted point alone sets the Fermi level, so the occupations that VASP prints at the others mean nothing, and the edges are found by counting bands. Only differences from the same supercell at rest are used. A single edge's shift is measured from the cell's mean electrostatic potential, and only the gap's is free of that reference.

### The supercells and their phonons

A displaced supercell samples only the phonons whose waves fit it, so it should be wide in every direction. Among the multiples of the cell of its size, the roundest was taken, and a smaller one to show how much the size matters.

| Supercell | Atoms | Rows, in the cell's vectors | Lengths (Å) | Volume (Å³) |
| --- | --- | --- | --- | --- |
| Main | 48 | −2 −1 0; −2 1 0; −1 0 −1 | 10.90, 10.90, 11.32 | 1196 |
| Small | 24 | −1 −1 0; −1 1 0; 0 0 −1 | 7.88, 7.88, 10.46 | 598 |

The phonons come from PET-MAD, a potential learned from r²SCAN, which is the one meant here unless another is named, by displacements of 0.02 Å at DFT's lattice. Its atoms were first relaxed, and moved by at most 0.019 Å. The modes are then laid on DFT's own positions. All of that took 29 s of wall time on 16 virtual x86-64 CPUs, loading included. The main supercell has 141 modes besides the translations, all real. Their frequencies in THz are:

```
1.01 1.02 1.03 1.03 1.04 1.04 1.18 1.19 1.23 1.23 1.23 1.23 1.25 1.36 1.37 1.38
1.38 1.39 1.39 1.39 1.43 1.44 1.49 1.51 1.56 1.58 1.58 1.59 1.59 1.62 1.67 1.73
1.74 1.79 1.80 1.80 1.80 1.80 1.89 1.89 1.89 1.89 1.93 2.02 2.03 2.09 2.09 2.10
2.10 2.16 2.18 2.19 2.19 2.20 2.20 2.20 2.23 2.24 2.25 2.30 2.60 2.61 2.85 2.86
2.96 2.96 2.97 2.97 3.05 3.12 3.12 3.13 3.13 3.19 3.20 3.36 3.36 3.55 3.58 3.59
3.77 3.80 4.04 4.05 4.08 4.08 4.08 4.09 4.09 4.09 4.11 4.11 4.12 4.12 4.12 4.14
4.22 4.46 4.46 4.47 4.47 4.50 4.51 4.70 4.73 4.84 4.84 4.85 4.85 5.00 5.00 5.01
5.01 5.01 5.11 5.33 5.33 5.33 5.33 5.45 5.46 5.70 5.70 5.71 6.02 6.85 6.86 6.89
7.02 7.90 7.90 7.90 7.90 8.43 8.43 8.44 8.44 8.76 8.77 9.01 9.40
```

A mode of angular frequency ω has the mean square amplitude σ² = (ħ/2ω) coth(ħω/2kT), in coordinates weighted by the square root of the mass. Summed over the modes, that gives each element's root mean square displacement along one axis, in pm:

| T (K) | F | Br | Rb | Ag | Cs |
| --- | --- | --- | --- | --- | --- |
| 0 | 7.5 | 5.3 | 4.8 | 5.0 | 4.6 |
| 75 | 8.5 | 7.8 | 6.1 | 7.7 | 6.6 |
| 150 | 10.5 | 10.6 | 8.1 | 10.5 | 9.0 |
| 300 | 14.1 | 14.8 | 11.3 | 14.8 | 12.7 |
| 600 | 19.7 | 20.9 | 15.9 | 20.8 | 17.9 |

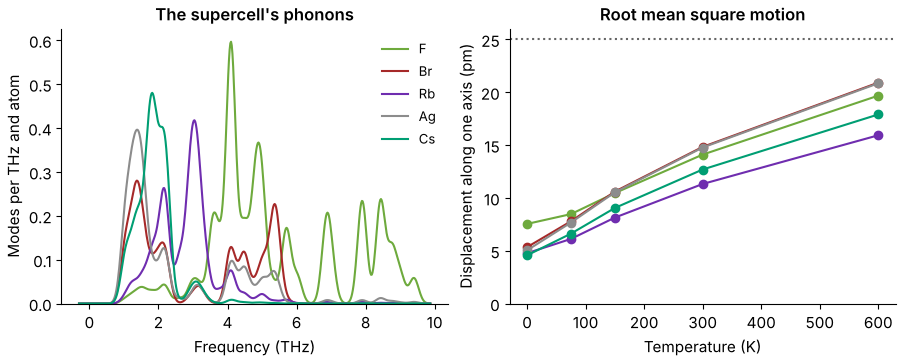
The phonons from which the supercell of 48 atoms is displaced, divided among the elements by their shares of each mode's kinetic energy (left), and each element's harmonic motion (right). Temperatures at which any element passes the dotted line aren't used.

Harmonic motion is taken as a guide only up to 25 pm, and the supercells are displaced as at 0, 300 and 600 K.

### The main supercell, of 48 atoms

At rest its 464 electrons fill 232 bands. VASP's settings, its cycles and its levels round the gap were:

```
ENCUT = 500
EDIFF = 1.44e-05
NBANDS = 276
ISMEAR = 0
SIGMA = 0.02
METAGGA = R2SCAN
LUSE_VDW = True
BPARAM = 11.95
CPARAM = 0.0093
ISYM = -1
```

```
       N       E                     dE             d eps       ncg     rms          rms(c)
DAV:   1    -0.738051900867E+03   -0.73805E+03   -0.26849E+01  1695   0.219E+01    0.146E+01
DAV:   2    -0.737104326375E+03    0.94757E+00   -0.60475E+00  1740   0.994E+00    0.434E+00
DAV:   3    -0.736481984514E+03    0.62234E+00   -0.10655E+00  1980   0.418E+00    0.382E+00
DAV:   4    -0.736144759273E+03    0.33723E+00   -0.55085E-01  1980   0.355E+00    0.328E+00
DAV:   5    -0.736070809715E+03    0.73950E-01   -0.14677E-01  1770   0.148E+00    0.176E+00
DAV:   6    -0.735976849581E+03    0.93960E-01   -0.15289E-01  1995   0.177E+00    0.777E-01
DAV:   7    -0.735978569885E+03   -0.17203E-02   -0.48420E-02  1965   0.646E-01    0.710E-01
DAV:   8    -0.735977608160E+03    0.96172E-03   -0.51107E-03  2085   0.299E-01    0.894E-01
DAV:   9    -0.735977266330E+03    0.34183E-03   -0.14693E-03  1785   0.120E-01    0.437E-01
DAV:  10    -0.735977646260E+03   -0.37993E-03   -0.20934E-03  1680   0.168E-01    0.431E-01
DAV:  11    -0.735977647302E+03   -0.10416E-05   -0.42708E-04  1770   0.693E-02    0.368E-01
DAV:  12    -0.735977669033E+03   -0.21731E-04   -0.33158E-05  1020   0.449E-02    0.477E-01
DAV:  13    -0.735977591959E+03    0.77075E-04   -0.12275E-04  1590   0.514E-02    0.452E-02
DAV:  14    -0.735977587724E+03    0.42349E-05   -0.36573E-05   990   0.366E-02
   1 F= -.73597759E+03 E0= -.73597759E+03  d E =-.117813E-27
```

```
 k-point     2 :       0.0000    0.0000    0.0000
  band No.  band energies     occupation
    227       0.6832      2.00000
    228       0.6832      2.00000
    229       0.7125      2.00000
    230       0.8577      2.00000
    231       1.0101      2.00000
    232       1.2781      0.00000
    233       4.2125      0.00000
    234       5.3885      0.00000
    235       5.8587      0.00000
    236       5.8587      0.00000
    237       5.8587      0.00000
    238       5.8587      0.00000
```

In the supercell's zone the valence edge lies at Γ, and the conduction edge at Γ. The gap at rest is 4.2125 − 1.2781 = 2.9344 eV, the energy is −735.9776 eV, and the root mean square force 0.014 eV/Å.

Vibrations mix levels that are closer than a phonon's energy, which here reaches 39 meV. So each edge is followed as the mean of a group of levels, cut off at the widest spacing that starts within 39 meV of the edge and ends beyond 35 meV. That is one level for the valence edge, at 1.2781 eV, and one level for the conduction edge, at 4.2125 eV. Their separation at rest is 2.9344 eV, and its change is taken as the gap's shift.

#### Main supercell at 0 K

Pattern 1, forward: 12 cycles, energy −735.4482 eV, root mean square force 0.195 eV/Å.

```
 k-point     2 :       0.0000    0.0000    0.0000
  band No.  band energies     occupation
    227       0.7215      2.00000
    228       0.7589      2.00000
    229       0.8960      2.00000
    230       0.9386      2.00000
    231       1.0652      2.00000
    232       1.3262      1.99576
    233       4.2358      0.00000
    234       5.4102      0.00000
    235       5.8484      0.00000
    236       5.8767      0.00000
    237       5.8903      0.00000
    238       5.9801      0.00000
```

Pattern 1, reversed: 16 cycles, energy −735.4775 eV, root mean square force 0.166 eV/Å.

```
 k-point     2 :       0.0000    0.0000    0.0000
  band No.  band energies     occupation
    227       0.6791      2.00000
    228       0.6971      2.00000
    229       0.7186      2.00000
    230       0.8123      2.00000
    231       0.9573      2.00000
    232       1.2251      0.00000
    233       4.1683      0.00000
    234       5.3085      0.00000
    235       5.7044      0.00000
    236       5.7423      0.00000
    237       5.8109      0.00000
    238       5.8575      0.00000
```

Pattern 2, forward: 17 cycles, energy −735.4656 eV, root mean square force 0.177 eV/Å.

```
 k-point     2 :       0.0000    0.0000    0.0000
  band No.  band energies     occupation
    227       0.7586      2.00000
    228       0.7660      2.00000
    229       0.8212      2.00000
    230       0.8931      2.00000
    231       1.0224      2.00000
    232       1.2995      2.00000
    233       4.2110      0.00000
    234       5.3913      0.00000
    235       5.7757      0.00000
    236       5.8377      0.00000
    237       5.8612      0.00000
    238       5.9165      0.00000
```

Pattern 2, reversed: 38 cycles, energy −735.4690 eV, root mean square force 0.175 eV/Å.

```
 k-point     2 :       0.0000    0.0000    0.0000
  band No.  band energies     occupation
    227       0.6700      2.00000
    228       0.7082      2.00000
    229       0.7678      2.00000
    230       0.8493      2.00000
    231       1.0037      2.00000
    232       1.2602      2.00000
    233       4.1918      0.00000
    234       5.3574      0.00000
    235       5.7862      0.00000
    236       5.8118      0.00000
    237       5.8498      0.00000
    238       5.8842      0.00000
```

Pattern 3, forward: 16 cycles, energy −735.4640 eV, root mean square force 0.183 eV/Å.

```
 k-point     2 :       0.0000    0.0000    0.0000
  band No.  band energies     occupation
    227       0.7671      2.00000
    228       0.7977      2.00000
    229       0.8546      2.00000
    230       0.8961      2.00000
    231       0.9982      2.00000
    232       1.2907      2.00000
    233       4.2117      0.00000
    234       5.3870      0.00000
    235       5.7229      0.00000
    236       5.8356      0.00000
    237       5.8880      0.00000
    238       5.9434      0.00000
```

Pattern 3, reversed: 15 cycles, energy −735.4654 eV, root mean square force 0.184 eV/Å.

```
 k-point     2 :       0.0000    0.0000    0.0000
  band No.  band energies     occupation
    227       0.6982      2.00000
    228       0.7168      2.00000
    229       0.8047      2.00000
    230       0.8818      2.00000
    231       0.9983      2.00000
    232       1.2874      2.00000
    233       4.1884      0.00000
    234       5.3558      0.00000
    235       5.7370      0.00000
    236       5.7715      0.00000
    237       5.8641      0.00000
    238       5.8885      0.00000
```

| Pattern | Separation, forward (eV) | Reversed (eV) | Their mean (eV) | Less that at rest (meV) | Valence edge's shift (meV) | Conduction edge's shift (meV) |
| --- | --- | --- | --- | --- | --- | --- |
| 1 | 2.9096 | 2.9432 | 2.9264 | −8.0 | −2.4 | −10.5 |
| 2 | 2.9115 | 2.9316 | 2.9215 | −12.9 | +1.8 | −11.1 |
| 3 | 2.9210 | 2.9010 | 2.9110 | −23.4 | +11.0 | −12.5 |

The mean shift of the gap is −14.8 meV, with a standard error of 4.5 meV over the 3 patterns.

#### Main supercell at 300 K

Pattern 1, forward: 33 cycles, energy −733.9620 eV, root mean square force 0.357 eV/Å.

```
 k-point     2 :       0.0000    0.0000    0.0000
  band No.  band energies     occupation
    227       0.7574      2.00000
    228       0.7765      2.00000
    229       0.8629      2.00000
    230       0.9832      2.00000
    231       1.0729      2.00000
    232       1.3197      1.99997
    233       4.1985      0.00000
    234       5.3228      0.00000
    235       5.7180      0.00000
    236       5.8069      0.00000
    237       5.8381      0.00000
    238       6.0340      0.00000
```

Pattern 1, reversed: 15 cycles, energy −734.1407 eV, root mean square force 0.286 eV/Å.

```
 k-point     2 :       0.0000    0.0000    0.0000
  band No.  band energies     occupation
    227       0.6434      2.00000
    228       0.7004      2.00000
    229       0.7314      2.00000
    230       0.7729      2.00000
    231       0.8806      2.00000
    232       1.1525      0.00324
    233       4.1161      0.00000
    234       5.2399      0.00000
    235       5.4929      0.00000
    236       5.6545      0.00000
    237       5.6930      0.00000
    238       5.8402      0.00000
```

Pattern 2, forward: 17 cycles, energy −734.0846 eV, root mean square force 0.298 eV/Å.

```
 k-point     2 :       0.0000    0.0000    0.0000
  band No.  band energies     occupation
    227       0.7718      2.00000
    228       0.7918      2.00000
    229       0.8357      2.00000
    230       0.8915      2.00000
    231       0.9766      2.00000
    232       1.2738      0.00000
    233       4.1459      0.00000
    234       5.3243      0.00000
    235       5.6479      0.00000
    236       5.7020      0.00000
    237       5.7713      0.00000
    238       5.8586      0.00000
```

Pattern 2, reversed: 15 cycles, energy −734.0344 eV, root mean square force 0.313 eV/Å.

```
 k-point     2 :       0.0000    0.0000    0.0000
  band No.  band energies     occupation
    227       0.6871      2.00000
    228       0.7137      2.00000
    229       0.7867      2.00000
    230       0.8347      2.00000
    231       0.9910      2.00000
    232       1.2386      0.00000
    233       4.1456      0.00000
    234       5.3478      0.00000
    235       5.6537      0.00000
    236       5.7358      0.00000
    237       5.7805      0.00000
    238       5.8661      0.00000
```

Pattern 3, forward: 17 cycles, energy −734.0534 eV, root mean square force 0.328 eV/Å.

```
 k-point     2 :       0.0000    0.0000    0.0000
  band No.  band energies     occupation
    227       0.7996      2.00000
    228       0.8050      2.00000
    229       0.8435      2.00000
    230       0.8893      2.00000
    231       0.9394      2.00000
    232       1.2310      2.00000
    233       4.1599      0.00000
    234       5.3310      0.00000
    235       5.5433      0.00000
    236       5.7526      0.00000
    237       5.8113      0.00000
    238       5.8417      0.00000
```

Pattern 3, reversed: 13 cycles, energy −734.0207 eV, root mean square force 0.354 eV/Å.

```
 k-point     2 :       0.0000    0.0000    0.0000
  band No.  band energies     occupation
    227       0.6944      2.00000
    228       0.7363      2.00000
    229       0.8715      2.00000
    230       0.9018      2.00000
    231       0.9969      2.00000
    232       1.2906      1.99999
    233       4.1315      0.00000
    234       5.2817      0.00000
    235       5.6254      0.00000
    236       5.6559      0.00000
    237       5.7858      0.00000
    238       5.8293      0.00000
```

| Pattern | Separation, forward (eV) | Reversed (eV) | Their mean (eV) | Less that at rest (meV) | Valence edge's shift (meV) | Conduction edge's shift (meV) |
| --- | --- | --- | --- | --- | --- | --- |
| 1 | 2.8788 | 2.9636 | 2.9212 | −13.2 | −42.0 | −55.2 |
| 2 | 2.8721 | 2.9070 | 2.8895 | −44.9 | −21.9 | −66.8 |
| 3 | 2.9289 | 2.8409 | 2.8849 | −49.5 | −17.3 | −66.8 |

The mean shift of the gap is −35.9 meV, with a standard error of 11.4 meV over the 3 patterns.

#### Main supercell at 600 K

Pattern 1, forward: 16 cycles, energy −731.7626 eV, root mean square force 0.586 eV/Å.

```
 k-point     2 :       0.0000    0.0000    0.0000
  band No.  band energies     occupation
    227       0.7731      2.00000
    228       0.8173      2.00000
    229       0.8318      2.00000
    230       1.0554      2.00000
    231       1.1262      2.00000
    232       1.3224      1.93796
    233       4.1468      0.00000
    234       5.1794      0.00000
    235       5.5895      0.00000
    236       5.7490      0.00000
    237       5.8253      0.00000
    238       6.0628      0.00000
```

Pattern 1, reversed: 15 cycles, energy −732.2948 eV, root mean square force 0.432 eV/Å.

```
 k-point     2 :       0.0000    0.0000    0.0000
  band No.  band energies     occupation
    227       0.6367      2.00000
    228       0.6537      2.00000
    229       0.7079      2.00000
    230       0.7583      2.00000
    231       0.8004      2.00000
    232       1.0760      1.14589
    233       4.0418      0.00000
    234       5.1478      0.00000
    235       5.2802      0.00000
    236       5.5125      0.00000
    237       5.5593      0.00000
    238       5.7965      0.00000
```

Pattern 2, forward: 18 cycles, energy −732.1571 eV, root mean square force 0.452 eV/Å.

```
 k-point     2 :       0.0000    0.0000    0.0000
  band No.  band energies     occupation
    227       0.8152      2.00000
    228       0.8364      2.00000
    229       0.8596      2.00000
    230       0.9180      2.00000
    231       0.9773      2.00000
    232       1.2601      2.00000
    233       4.0809      0.00000
    234       5.2180      0.00000
    235       5.5330      0.00000
    236       5.6043      0.00000
    237       5.6825      0.00000
    238       5.7988      0.00000
```

Pattern 2, reversed: 16 cycles, energy −731.9429 eV, root mean square force 0.496 eV/Å.

```
 k-point     2 :       0.0000    0.0000    0.0000
  band No.  band energies     occupation
    227       0.6824      2.00000
    228       0.6970      2.00000
    229       0.7829      2.00000
    230       0.8238      2.00000
    231       0.9705      2.00000
    232       1.2088      2.00000
    233       4.0797      0.00000
    234       5.3030      0.00000
    235       5.4856      0.00000
    236       5.6264      0.00000
    237       5.6879      0.00000
    238       5.8334      0.00000
```

Pattern 3, forward: 18 cycles, energy −732.0289 eV, root mean square force 0.506 eV/Å.

```
 k-point     2 :       0.0000    0.0000    0.0000
  band No.  band energies     occupation
    227       0.7494      2.00000
    228       0.8061      2.00000
    229       0.8759      2.00000
    230       0.9052      2.00000
    231       0.9747      2.00000
    232       1.1918      2.00000
    233       4.0999      0.00000
    234       5.2297      0.00000
    235       5.3800      0.00000
    236       5.6516      0.00000
    237       5.7216      0.00000
    238       5.7517      0.00000
```

Pattern 3, reversed: 17 cycles, energy −731.8855 eV, root mean square force 0.589 eV/Å.

```
 k-point     2 :       0.0000    0.0000    0.0000
  band No.  band energies     occupation
    227       0.7055      2.00000
    228       0.7603      2.00000
    229       0.8956      2.00000
    230       0.9415      2.00000
    231       1.0233      2.00000
    232       1.3010      1.98554
    233       4.0535      0.00000
    234       5.1571      0.00000
    235       5.4530      0.00000
    236       5.5218      0.00000
    237       5.7095      0.00000
    238       5.7902      0.00000
```

| Pattern | Separation, forward (eV) | Reversed (eV) | Their mean (eV) | Less that at rest (meV) | Valence edge's shift (meV) | Conduction edge's shift (meV) |
| --- | --- | --- | --- | --- | --- | --- |
| 1 | 2.8244 | 2.9658 | 2.8951 | −39.3 | −78.9 | −118.2 |
| 2 | 2.8208 | 2.8709 | 2.8458 | −88.6 | −43.6 | −132.2 |
| 3 | 2.9081 | 2.7525 | 2.8303 | −104.1 | −31.7 | −135.8 |

The mean shift of the gap is −77.3 meV, with a standard error of 19.5 meV over the 3 patterns.

### The small supercell, of 24 atoms

At rest its 232 electrons fill 116 bands. VASP's settings, its cycles and its levels round the gap were:

```
ENCUT = 500
EDIFF = 7.2e-06
NBANDS = 138
ISMEAR = 0
SIGMA = 0.02
METAGGA = R2SCAN
LUSE_VDW = True
BPARAM = 11.95
CPARAM = 0.0093
ISYM = -1
```

```
       N       E                     dE             d eps       ncg     rms          rms(c)
DAV:   1    -0.369492393406E+03   -0.36949E+03   -0.16896E+01   856   0.240E+01    0.163E+01
DAV:   2    -0.368977879081E+03    0.51451E+00   -0.35843E+00   880   0.913E+00    0.109E+01
DAV:   3    -0.368362872863E+03    0.61501E+00   -0.15344E+00   992   0.897E+00    0.711E+00
DAV:   4    -0.368431176138E+03   -0.68303E-01   -0.39731E-01   816   0.382E+00    0.182E+00
DAV:   5    -0.368368491187E+03    0.62685E-01   -0.52693E-02   968   0.151E+00    0.322E+00
DAV:   6    -0.368304959035E+03    0.63532E-01   -0.78668E-02   944   0.195E+00    0.121E+00
DAV:   7    -0.368276455320E+03    0.28504E-01   -0.50133E-02   880   0.115E+00    0.354E+00
DAV:   8    -0.368273232928E+03    0.32224E-02   -0.15878E-02   936   0.633E-01    0.228E+00
DAV:   9    -0.368272904953E+03    0.32798E-03   -0.50713E-03   968   0.252E-01    0.840E-01
DAV:  10    -0.368272991893E+03   -0.86940E-04   -0.76172E-04   992   0.124E-01    0.919E-01
DAV:  11    -0.368273055510E+03   -0.63617E-04   -0.39641E-04   752   0.950E-02    0.714E-01
DAV:  12    -0.368273033636E+03    0.21874E-04   -0.27373E-04   832   0.990E-02    0.193E-01
DAV:  13    -0.368273026586E+03    0.70500E-05   -0.61725E-05   592   0.295E-02
   1 F= -.36827303E+03 E0= -.36827303E+03  d E =-.135227E-21
```

```
 k-point     2 :       0.0000    0.0000    0.0000
  band No.  band energies     occupation
    111       0.5569      2.00000
    112       0.6484      2.00000
    113       0.7102      2.00000
    114       0.8550      0.00650
    115       1.0030      0.00000
    116       1.2679      0.00000
    117       4.2098      0.00000
    118       5.3826      0.00000
    119       6.0690      0.00000
    120       6.0690      0.00000
    121       6.8818      0.00000
    122       6.9123      0.00000
```

In the supercell's zone the valence edge lies at Γ, and the conduction edge at Γ. The gap at rest is 4.2098 − 1.2679 = 2.9419 eV, the energy is −368.2730 eV, and the root mean square force 0.061 eV/Å.

Vibrations mix levels that are closer than a phonon's energy, which here reaches 39 meV. So each edge is followed as the mean of a group of levels, cut off at the widest spacing that starts within 39 meV of the edge and ends beyond 35 meV. That is one level for the valence edge, at 1.2679 eV, and one level for the conduction edge, at 4.2098 eV. Their separation at rest is 2.9419 eV, and its change is taken as the gap's shift.

#### Small supercell at 300 K

Pattern 1, forward: 16 cycles, energy −367.3189 eV, root mean square force 0.336 eV/Å.

```
 k-point     2 :       0.0000    0.0000    0.0000
  band No.  band energies     occupation
    111       0.5071      2.00000
    112       0.5503      2.00000
    113       0.6350      2.00000
    114       0.7593      2.00000
    115       0.9536      1.99915
    116       1.2087      0.00000
    117       4.1238      0.00000
    118       5.2847      0.00000
    119       5.8508      0.00000
    120       6.0834      0.00000
    121       6.8182      0.00000
    122       6.9180      0.00000
```

Pattern 1, reversed: 17 cycles, energy −367.3029 eV, root mean square force 0.328 eV/Å.

```
 k-point     2 :       0.0000    0.0000    0.0000
  band No.  band energies     occupation
    111       0.6079      2.00000
    112       0.6673      2.00000
    113       0.8758      2.00000
    114       0.9896      2.00000
    115       1.0662      2.00000
    116       1.3485      0.00000
    117       4.2121      0.00000
    118       5.4146      0.00000
    119       5.8607      0.00000
    120       6.2464      0.00000
    121       6.6887      0.00000
    122       6.8105      0.00000
```

Pattern 2, forward: 18 cycles, energy −367.1689 eV, root mean square force 0.359 eV/Å.

```
 k-point     2 :       0.0000    0.0000    0.0000
  band No.  band energies     occupation
    111       0.3615      2.00000
    112       0.5028      2.00000
    113       0.6332      2.00000
    114       0.7254      2.00000
    115       0.8195      2.00000
    116       1.1099      0.00000
    117       4.0554      0.00000
    118       5.2439      0.00000
    119       5.7073      0.00000
    120       6.0039      0.00000
    121       6.8706      0.00000
    122       6.9256      0.00000
```

Pattern 2, reversed: 13 cycles, energy −367.4004 eV, root mean square force 0.293 eV/Å.

```
 k-point     2 :       0.0000    0.0000    0.0000
  band No.  band energies     occupation
    111       0.6210      2.00000
    112       0.7263      2.00000
    113       0.8221      2.00000
    114       1.0062      1.99977
    115       1.0828      0.08462
    116       1.4137      0.00000
    117       4.2072      0.00000
    118       5.4485      0.00000
    119       5.9963      0.00000
    120       6.3158      0.00000
    121       6.6248      0.00000
    122       6.8852      0.00000
```

| Pattern | Separation, forward (eV) | Reversed (eV) | Their mean (eV) | Less that at rest (meV) | Valence edge's shift (meV) | Conduction edge's shift (meV) |
| --- | --- | --- | --- | --- | --- | --- |
| 1 | 2.9151 | 2.8636 | 2.8894 | −52.6 | +10.7 | −41.9 |
| 2 | 2.9455 | 2.7935 | 2.8695 | −72.4 | −6.1 | −78.5 |

The mean shift of the gap is −62.5 meV, with a standard error of 9.9 meV over the 2 patterns.

### Wider groups of levels

Displacements also make the edge's levels repel those a little further out. That narrows the gap in the real crystal too, but a supercell holds only a few of those levels, and one that happens to lie close can push far too hard. In a flat band the outermost level is also just that of the site which the displacements favour most. The mean of a wider group, cut off at the widest spacing between 0.15 and 0.35 eV from the edge, has none of these effects among its own levels, real or not, though it keeps those with deeper ones, and may take in other bands that move differently. Its difference from the edge's own shift is counted as an error. In the main supercell the wide groups have 1 and 1 of the valence and conduction levels, whose means lie 2.9344 eV apart at rest. In the small supercell the wide groups have 1 and 1 of the valence and conduction levels, whose means lie 2.9419 eV apart at rest.

| Supercell | T (K) | Pattern | Separation, forward (eV) | Reversed (eV) | Their mean less that at rest (meV) |
| --- | --- | --- | --- | --- | --- |
| Main | 0 | 1 | 2.9096 | 2.9432 | −8.0 |
| Main | 0 | 2 | 2.9115 | 2.9316 | −12.9 |
| Main | 0 | 3 | 2.9210 | 2.9010 | −23.4 |
| Main | 300 | 1 | 2.8788 | 2.9636 | −13.2 |
| Main | 300 | 2 | 2.8721 | 2.9070 | −44.9 |
| Main | 300 | 3 | 2.9289 | 2.8409 | −49.5 |
| Main | 600 | 1 | 2.8244 | 2.9658 | −39.3 |
| Main | 600 | 2 | 2.8208 | 2.8709 | −88.6 |
| Main | 600 | 3 | 2.9081 | 2.7525 | −104.1 |
| Small | 300 | 1 | 2.9151 | 2.8636 | −52.6 |
| Small | 300 | 2 | 2.9455 | 2.7935 | −72.4 |

### The amplitudes against DFT's forces

The displaced supercells also test the amplitudes. DFT's forces F do the work W = −F·u against the displacements u, which for harmonic motion is twice the energy E above rest. So 2E − W/2 is the quadratic part of DFT's energy, which should equal the potential's harmonic energy, and W/2 − E is the quartic part.

| T (K) | Pattern | Potential's harmonic energy (eV) | E, mean of the pair (eV) | W, mean of the pair (eV) | Quadratic part (eV) | Quartic part (eV) |
| --- | --- | --- | --- | --- | --- | --- |
| 0 | 1 | 0.518 | 0.515 | 1.054 | 0.503 | 0.012 |
| 0 | 2 | 0.518 | 0.510 | 1.028 | 0.506 | 0.004 |
| 0 | 3 | 0.518 | 0.513 | 1.034 | 0.509 | 0.004 |
| 300 | 1 | 1.888 | 1.926 | 4.047 | 1.829 | 0.097 |
| 300 | 2 | 1.888 | 1.918 | 4.020 | 1.826 | 0.092 |
| 300 | 3 | 1.888 | 1.941 | 4.134 | 1.814 | 0.126 |
| 600 | 1 | 3.678 | 3.949 | 8.720 | 3.538 | 0.411 |
| 600 | 2 | 3.678 | 3.928 | 8.634 | 3.538 | 0.390 |
| 600 | 3 | 3.678 | 4.020 | 8.988 | 3.547 | 0.473 |

The mean work over twice the potential's mean harmonic energy is r = 1.002 at 0 K, r = 1.077 at 300 K and r = 1.194 at 600 K. A ratio above 1, from either part, means that DFT's own amplitudes would be smaller. Their squares, and with them the shift, go as 1/√r at 0 K and nearer to 1/r when warm.

### Polar waves longer than the supercell

A periodic supercell holds no wave longer than itself, and so misses the long-range field of those longitudinal optical phonons, which binds a free electron and a free hole. That part is added by Fröhlich's model, to lowest order, over a sphere of wave vectors with the volume of the supercell's zone. Its radius is q = (6π²/1196)^(1/3) = 0.3672 Å⁻¹. A phonon of energy ħω and strength s moves an edge of mass m into the gap by s (e²k/π) [(n + 1) arctan(q/k) + (n/2) ln|(q − k)/(q + k)|], where k = √(2mω/ħ), n is its Bose occupation and e² = 14.400 eV Å. The second term, for absorption, works against the first, so this part need not grow on warming. Its singularity at q = k is rounded off over a tenth of k.

The phonons and strengths are the poles of the inverse of the direction-averaged permittivity, from this structure's Born charges, modes at Γ and electronic permittivity, ε∞ = 2.814. Those three are taken from the calculation of the permittivity and Born charges, by perturbation theory and finite displacements. The strengths add up to 0.2112, which is 1/ε∞ less the inverse of the static permittivity. The bands' curvatures are second differences of VASP's r²SCAN levels in the relaxed structure, at each edge and 0.05 Å⁻¹ to either side of it:

| Inverse mass (1/mₑ) | Along x | Along y | Along z |
| --- | --- | --- | --- |
| Holes | 2.667 | 0.199 | 0.094 |
| Electrons | 3.034 | 2.152 | 2.142 |

The masses are the inverses of these, and are capped at 50 electron masses. An inverse mass under 0.1 means that the level moves by under 1 meV over that step, or the wrong way, so it shows little more than that the band is flat there. The formula is averaged over 400 directions d, along each of which the inverse mass is the sum of d²/m over x, y and z.

| Phonon (meV) | Strength s | Hole at 0 K (meV) | Electron at 0 K (meV) | Hole at 300 K (meV) | Electron at 300 K (meV) | Hole at 600 K (meV) | Electron at 600 K (meV) |
| --- | --- | --- | --- | --- | --- | --- | --- |
| 4.60 | 0.0129 | 3.9 | 2.0 | 21.8 | 11.8 | 41.4 | 22.6 |
| 7.79 | 0.0031 | 1.2 | 0.6 | 4.0 | 2.2 | 7.3 | 4.2 |
| 7.98 | 0.0002 | 0.1 | 0.0 | 0.3 | 0.2 | 0.5 | 0.3 |
| 8.87 | 0.0030 | 1.2 | 0.6 | 3.7 | 2.1 | 6.7 | 3.9 |
| 9.55 | 0.0061 | 2.6 | 1.3 | 7.3 | 4.2 | 13.0 | 7.6 |
| 12.68 | 0.0025 | 1.2 | 0.6 | 2.6 | 1.5 | 4.5 | 2.7 |
| 15.52 | 0.0054 | 2.7 | 1.5 | 5.3 | 3.1 | 8.7 | 5.3 |
| 20.18 | 0.0471 | 26.7 | 14.6 | 42.9 | 25.8 | 66.8 | 42.4 |
| 21.14 | 0.0001 | 0.1 | 0.0 | 0.1 | 0.1 | 0.1 | 0.1 |
| 25.23 | 0.0321 | 19.8 | 11.0 | 27.8 | 17.0 | 40.9 | 26.7 |
| 30.75 | 0.0574 | 38.0 | 21.5 | 48.3 | 29.8 | 67.0 | 44.9 |
| 38.87 | 0.0415 | 29.9 | 17.2 | 34.5 | 21.5 | 44.3 | 30.6 |
| Sum | 0.2112 | 127.3 | 71.0 | 198.6 | 119.2 | 301.2 | 191.1 |

Both edges move into the gap, so its shift is minus their sum. A band isn't parabolic over the whole sphere, so the sum is repeated with every mass halved and doubled, and the larger change is its error bar.

| T (K) | Shift of the gap (meV) | With the masses halved | Doubled | Error bar |
| --- | --- | --- | --- | --- |
| 0 | −198.2 | −148.8 | −258.4 | 60.2 |
| 300 | −317.9 | −245.5 | −391.7 | 73.8 |
| 600 | −492.3 | −388.4 | −580.6 | 103.9 |

Fröhlich's coupling constant, the sum of s e²k/2ħω averaged over directions, is 7.27 for holes and 3.46 for electrons with these masses. The carriers' calculation uses its own bands' thermally averaged masses and one effective phonon, so its constants differ.

### Thermal expansion

The expansion hasn't been calculated up to these temperatures, so the shifts are at a fixed lattice.

### Error bars and the sum

The sampling error is the standard error over the patterns. The error from the choice of levels is the difference from the wide groups' mean shifts, of −14.8 meV at 0 K, −35.9 meV at 300 K and −77.3 meV at 600 K. The error from the size is the difference between the two supercells' wide groups at 300 K, |−35.9 − (−62.5)| = 26.6 meV, or that difference's standard error of 15.1 meV if it is more. It includes the smaller supercell's sampling noise and its coarser sum over the electrons' wave vectors, and tests no direction in which the two are equally long. At another temperature it is multiplied by the ratio of the wide groups' shifts, capped at 2. The error from the amplitudes is the shift times |1/√r − 1| at 0 K, and times |1/r − 1| above.

| T (K) | Sampling (meV) | Choice of levels (meV) | Supercell's size, by the wider groups (meV) | Amplitudes (meV) | In quadrature (meV) | DFT's restoring work over the harmonic one |
| --- | --- | --- | --- | --- | --- | --- |
| 0 | 4.5 | 0.0 | 11.0 | 0.0 | 11.9 | 1.00 |
| 300 | 11.4 | 0.0 | 26.6 | 2.6 | 29.1 | 1.08 |
| 600 | 19.5 | 0.0 | 53.3 | 12.5 | 58.1 | 1.19 |

The parts add up as follows, and their bars in quadrature.

| T (K) | In the supercell (meV) | By longer polar waves (meV) | In all (meV) |
| --- | --- | --- | --- |
| 0 | −15 ± 12 | −198 ± 60 | −213 ± 61 |
| 300 | −36 ± 29 | −318 ± 74 | −354 ± 79 |
| 600 | −77 ± 58 | −492 ± 104 | −569 ± 119 |

Between 300 and 600 K the slope is (−569 − (−354))/300 = −0.717 meV/K. The patterns' own slopes in the supercell are −0.087, −0.146 and −0.182 meV/K, with a standard error of 0.028. The errors from the levels, the size and the amplitudes change between those temperatures by 0.000, 0.089 and 0.033 meV/K, and all four in quadrature give ±0.099 meV/K.

If one phonon of energy E did it all, the supercell's shift would be A coth(E/2kT). A least-squares fit to the three temperatures gives A = −14.1 meV and E = 19.5 meV, and misses by at most 3.3 meV. Fitted one at a time, the patterns give 19.8, 15.1 and 23.2 meV, a standard error of 2.3. Fitted in the same way, the wider groups of levels give 19.5. The supercell's mean phonon has 14.7 meV.

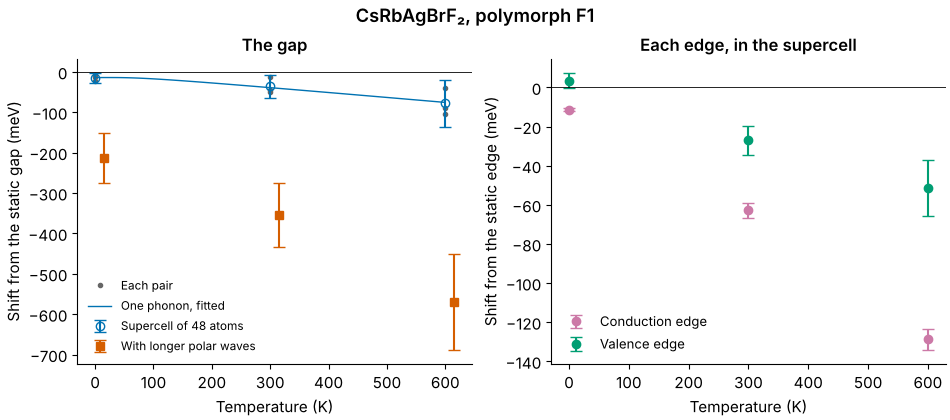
The gap's shift from its value with the atoms at rest, with its error bars (left), and each edge's shift in the main supercell, with its standard error (right). Points of one temperature are set a little apart.

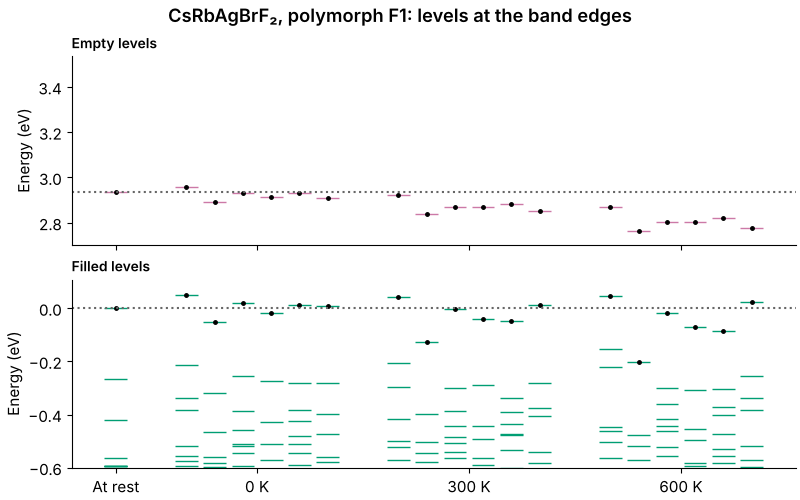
The levels at each band edge's wave vector in the main supercell, at rest and in each displaced arrangement that is used, measured from the highest filled level at rest. Black dots are the means that stand for the edges, and the dotted lines are those at rest.

### Limits

No bar covers the functional's error in the coupling. Self-trapping and spin–orbit coupling are left out. Each edge is followed at one wave vector, and another may pass it.

Fröhlich's coupling constant is 7.3 for holes and 3.5 for electrons, from the masses at the very edges and summed over all polar phonons (thermally averaged masses and one effective phonon, as used for mobility, give other values). The longer polar waves are taken only to lowest order, which no bar covers.

The longer polar waves' part is for a free electron and a free hole, and would be smaller for a bound pair. Its bar is from halving and doubling the masses.

Thermal expansion is left out.

### Wall time and hardware

Phonons by finite displacements in PET-MAD, supercells of 48 and 24 atoms: 29 s of wall time on 16 virtual x86-64 CPUs, loading included
VASP, r²SCAN+rVV10, self-consistent supercell of 48 atoms: a median of 4 min of wall time each (2 to 22 over 19 runs, to the nearest minute), on 60 virtual x86-64 CPUs of shared hosts
VASP, r²SCAN+rVV10, self-consistent supercell of 24 atoms: a median of 2 min of wall time each (2 to 3 over 5 runs, to the nearest minute), on 16 virtual x86-64 CPUs of shared hosts

## Molecular dynamics of CsRbAgBrF2, polymorph F1

Classical molecular dynamics in a learned interatomic potential, by velocity Verlet with stochastic rescaling of the velocities and of the cell, which sample the constant-temperature, constant-pressure ensemble. It asks whether the structure survives heat, where it melts, and how its atoms move. The nuclei are classical, which overstates the heat capacity and the expansion of light or stiffly bound atoms near room temperature, and understates their motion. The potential has no explicit electrons. The runs last tens of picoseconds in small boxes, so surviving them shows that nothing happens quickly, and says nothing of slow decomposition.

Polymorph F1 has several orderings. Only S1 was run, and it stands for orderings that have 97% of the weight at 300 K. No run is long enough for the orderings to come to equilibrium, so each keeps the one that it began with unless atoms are seen to move.

### The box

Relaxed again in the learned potential, the cell has 12 atoms, with a = 4.311, b = 6.598 and c = 10.506 Å, α = 90.0°, β = 90.0° and γ = 90.0°. Its volume is 24.898 Å³ per atom, 0.1% less than in r²SCAN+rVV10. This is the smallest cell with its shortest edges, and all directions below refer to it.

| Atom | Element | x | y | z |
| --- | --- | --- | --- | --- |
| 1 | F | 0.0000 | 0.7570 | 0.8521 |
| 2 | F | 0.0000 | 0.2430 | 0.8521 |
| 3 | F | 0.5000 | 0.2570 | 0.1479 |
| 4 | F | 0.5000 | 0.7430 | 0.1479 |
| 5 | Br | 0.0000 | 0.5000 | 0.4462 |
| 6 | Br | 0.5000 | 0.0000 | 0.5538 |
| 7 | Rb | 0.0000 | 0.5000 | 0.0551 |
| 8 | Rb | 0.5000 | 0.0000 | 0.9449 |
| 9 | Ag | 0.0000 | 0.0000 | 0.6900 |
| 10 | Ag | 0.5000 | 0.5000 | 0.3100 |
| 11 | Cs | 0.0000 | 0.0000 | 0.2783 |
| 12 | Cs | 0.5000 | 0.5000 | 0.7217 |

It was repeated 4×3×2 times, which gives 288 atoms and a box 17.2 Å wide at its narrowest. The time step was 2 fs, set by the lightest atom.

### Heating until it flows

Three independent runs began at 100 K and were heated at 20 K/ps at zero pressure, with the cell free to change size and shape. The first run's table has every element. Each row is a mean over 2 ps. An element's order is the projection of its 20 strongest Bragg amplitudes on those of the crystal at rest, Re Σ F(hkl) F₀(hkl)* / Σ |F₀(hkl)|². Vibration lowers it gently, and melting takes it to 0. Its move is the mean squared shift, in Å², of its atoms' mean positions since two rows before. The order counts as lost from where its mean over the atoms stays under 0.25, which sliding layers or turning groups can bring about too. The box flows from where every element's move stays over 1.5 Å².

| T (K) | Enthalpy (meV/atom) | V (Å³/atom) | F order | Br order | Rb order | Ag order | Cs order | Mean order | F move | Br move | Rb move | Ag move | Cs move |
| --- | --- | --- | --- | --- | --- | --- | --- | --- | --- | --- | --- | --- | --- |
| 120 | 0.0 | 25.269 | 0.97 | 0.98 | 0.98 | 0.98 | 0.98 | 0.98 | 0.00 | 0.00 | 0.00 | 0.00 | 0.00 |
| 160 | 11.3 | 25.382 | 0.96 | 0.97 | 0.98 | 0.97 | 0.98 | 0.97 | 0.00 | 0.00 | 0.00 | 0.00 | 0.00 |
| 200 | 22.9 | 25.512 | 0.95 | 0.97 | 0.97 | 0.96 | 0.97 | 0.96 | 0.00 | 0.00 | 0.00 | 0.00 | 0.00 |
| 240 | 32.4 | 25.618 | 0.95 | 0.96 | 0.96 | 0.95 | 0.96 | 0.95 | 0.00 | 0.00 | 0.00 | 0.00 | 0.00 |
| 280 | 42.8 | 25.627 | 0.93 | 0.96 | 0.96 | 0.94 | 0.96 | 0.95 | 0.00 | 0.00 | 0.00 | 0.00 | 0.00 |
| 320 | 54.8 | 25.722 | 0.92 | 0.95 | 0.95 | 0.93 | 0.95 | 0.94 | 0.00 | 0.01 | 0.00 | 0.01 | 0.00 |
| 360 | 64.5 | 25.790 | 0.91 | 0.93 | 0.94 | 0.92 | 0.95 | 0.93 | 0.00 | 0.01 | 0.00 | 0.01 | 0.01 |
| 400 | 72.7 | 25.930 | 0.90 | 0.93 | 0.93 | 0.90 | 0.94 | 0.92 | 0.01 | 0.01 | 0.01 | 0.02 | 0.01 |
| 440 | 86.8 | 26.257 | 0.88 | 0.92 | 0.93 | 0.89 | 0.92 | 0.90 | 0.01 | 0.01 | 0.01 | 0.01 | 0.01 |
| 480 | 93.3 | 26.392 | 0.88 | 0.91 | 0.92 | 0.88 | 0.92 | 0.90 | 0.01 | 0.01 | 0.01 | 0.02 | 0.01 |
| 520 | 110.4 | 26.452 | 0.86 | 0.90 | 0.91 | 0.83 | 0.90 | 0.88 | 0.01 | 0.01 | 0.01 | 0.04 | 0.02 |
| 560 | 121.5 | 26.868 | 0.85 | 0.88 | 0.90 | 0.83 | 0.89 | 0.86 | 0.01 | 0.02 | 0.01 | 0.04 | 0.02 |
| 600 | 135.9 | 26.944 | 0.83 | 0.86 | 0.88 | 0.78 | 0.88 | 0.84 | 0.02 | 0.02 | 0.02 | 0.08 | 0.03 |
| 640 | 153.2 | 26.974 | 0.81 | 0.85 | 0.87 | 0.77 | 0.86 | 0.83 | 0.02 | 0.03 | 0.02 | 0.09 | 0.03 |
| 680 | 161.6 | 27.275 | 0.80 | 0.87 | 0.87 | 0.77 | 0.87 | 0.83 | 0.03 | 0.03 | 0.03 | 0.15 | 0.04 |
| 720 | 180.3 | 27.671 | 0.77 | 0.84 | 0.84 | 0.72 | 0.86 | 0.80 | 0.04 | 0.05 | 0.03 | 0.15 | 0.05 |
| 760 | 191.0 | 27.667 | 0.76 | 0.84 | 0.84 | 0.72 | 0.82 | 0.79 | 0.04 | 0.04 | 0.03 | 0.15 | 0.05 |
| 800 | 190.8 | 27.373 | 0.76 | 0.83 | 0.84 | 0.74 | 0.84 | 0.80 | 0.05 | 0.05 | 0.04 | 0.19 | 0.06 |
| 840 | 210.8 | 27.966 | 0.71 | 0.81 | 0.81 | 0.68 | 0.80 | 0.75 | 0.06 | 0.05 | 0.04 | 0.28 | 0.09 |
| 880 | 227.1 | 28.191 | 0.70 | 0.78 | 0.80 | 0.63 | 0.78 | 0.73 | 0.10 | 0.07 | 0.07 | 0.38 | 0.14 |
| 920 | 248.4 | 28.747 | 0.65 | 0.75 | 0.75 | 0.62 | 0.76 | 0.69 | 0.11 | 0.09 | 0.09 | 0.34 | 0.13 |
| 960 | 276.4 | 29.305 | 0.57 | 0.72 | 0.69 | 0.56 | 0.71 | 0.64 | 0.26 | 0.13 | 0.21 | 0.67 | 0.24 |
| 1000 | 270.7 | 29.312 | 0.53 | 0.69 | 0.67 | 0.48 | 0.66 | 0.59 | 0.45 | 0.15 | 0.21 | 0.78 | 0.32 |
| 1040 | 290.9 | 29.735 | 0.47 | 0.64 | 0.62 | 0.44 | 0.60 | 0.54 | 0.79 | 0.28 | 0.31 | 1.01 | 0.47 |
| 1080 | 315.8 | 30.164 | 0.40 | 0.57 | 0.56 | 0.39 | 0.54 | 0.48 | 0.89 | 0.46 | 0.65 | 0.97 | 0.74 |
| 1120 | 348.5 | 31.086 | 0.31 | 0.56 | 0.45 | 0.27 | 0.45 | 0.39 | 1.33 | 0.59 | 1.20 | 2.15 | 1.60 |
| 1160 | 372.0 | 31.594 | 0.13 | 0.35 | 0.26 | 0.13 | 0.19 | 0.20 | 4.25 | 1.74 | 3.12 | 4.56 | 4.44 |
| 1200 | 382.5 | 32.850 | 0.05 | 0.14 | 0.10 | 0.05 | 0.06 | 0.07 | 9.21 | 5.14 | 7.35 | 9.25 | 6.10 |
| 1240 | 424.1 | 34.179 | 0.00 | 0.02 | 0.04 | 0.00 | 0.00 | 0.01 | 14.27 | 9.50 | 12.23 | 13.91 | 11.69 |
| 1280 | 441.1 | 35.694 | 0.00 | 0.02 | 0.04 | -0.02 | -0.03 | 0.00 | 16.18 | 11.77 | 14.41 | 12.32 | 12.31 |
| 1320 | 456.7 | 36.286 | -0.01 | 0.03 | 0.01 | 0.00 | 0.00 | 0.01 | 17.23 | 12.47 | 12.81 | 15.31 | 16.91 |
| 1360 | 465.6 | 36.034 | -0.01 | -0.01 | 0.04 | -0.02 | -0.03 | -0.01 | 17.83 | 15.70 | 13.03 | 16.59 | 14.16 |

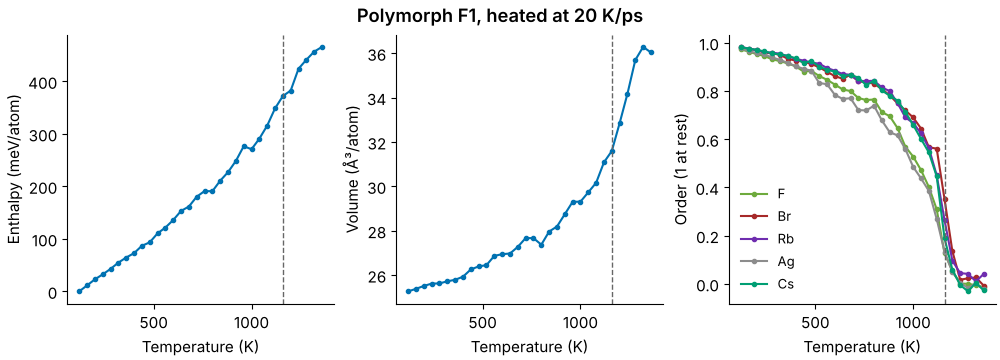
The enthalpy (from the first point), volume and each element's order as polymorph F1 is heated at 20 K/ps in the learned potential. The dashed line, at 1160 K, is where the order's mean over the atoms falls under 0.25 for good.

Heated at 20 K/ps, the crystal lost its order at about 1160 K and flowed from there. A perfect crystal with no surface superheats at this rate, so it would melt below where it flowed.

Another run, with the order's mean over the atoms, and the least move among the elements:

| T (K) | Enthalpy (meV/atom) | V (Å³/atom) | Mean order | Move |
| --- | --- | --- | --- | --- |
| 120 | 0.0 | 25.127 | 0.98 | 0.00 |
| 160 | 9.4 | 25.301 | 0.97 | 0.00 |
| 200 | 21.8 | 25.441 | 0.96 | 0.00 |
| 240 | 31.9 | 25.484 | 0.96 | 0.00 |
| 280 | 41.4 | 25.770 | 0.95 | 0.00 |
| 320 | 49.6 | 25.638 | 0.94 | 0.00 |
| 360 | 61.3 | 25.687 | 0.93 | 0.00 |
| 400 | 71.5 | 25.900 | 0.92 | 0.00 |
| 440 | 81.5 | 25.947 | 0.91 | 0.01 |
| 480 | 92.4 | 26.076 | 0.91 | 0.00 |
| 520 | 106.9 | 26.385 | 0.89 | 0.01 |
| 560 | 118.9 | 26.459 | 0.87 | 0.01 |
| 600 | 130.1 | 26.686 | 0.87 | 0.01 |
| 640 | 148.5 | 26.988 | 0.84 | 0.02 |
| 680 | 154.2 | 27.027 | 0.83 | 0.02 |
| 720 | 165.0 | 27.114 | 0.82 | 0.03 |
| 760 | 177.7 | 27.235 | 0.81 | 0.04 |
| 800 | 191.1 | 27.467 | 0.78 | 0.04 |
| 840 | 207.9 | 28.018 | 0.75 | 0.05 |
| 880 | 215.6 | 28.158 | 0.75 | 0.06 |
| 920 | 234.8 | 28.260 | 0.73 | 0.06 |
| 960 | 241.5 | 28.522 | 0.71 | 0.06 |
| 1000 | 267.7 | 28.633 | 0.65 | 0.10 |
| 1040 | 300.8 | 29.434 | 0.56 | 0.18 |
| 1080 | 327.5 | 30.061 | 0.42 | 0.56 |
| 1120 | 336.2 | 30.717 | 0.26 | 1.94 |
| 1160 | 366.3 | 32.119 | 0.10 | 4.10 |
| 1200 | 400.7 | 33.083 | 0.04 | 8.48 |
| 1240 | 421.5 | 34.314 | 0.02 | 8.37 |
| 1280 | 442.4 | 35.373 | 0.00 | 8.58 |
| 1320 | 450.7 | 35.456 | 0.01 | 12.54 |

Another run, with the order's mean over the atoms, and the least move among the elements:

| T (K) | Enthalpy (meV/atom) | V (Å³/atom) | Mean order | Move |
| --- | --- | --- | --- | --- |
| 120 | 0.0 | 25.171 | 0.98 | 0.00 |
| 160 | 9.9 | 25.290 | 0.97 | 0.00 |
| 200 | 20.0 | 25.437 | 0.96 | 0.00 |
| 240 | 29.7 | 25.500 | 0.95 | 0.00 |
| 280 | 42.2 | 25.808 | 0.94 | 0.00 |
| 320 | 51.4 | 25.717 | 0.94 | 0.00 |
| 360 | 64.1 | 25.802 | 0.93 | 0.00 |
| 400 | 77.5 | 25.952 | 0.91 | 0.00 |
| 440 | 84.7 | 25.839 | 0.90 | 0.01 |
| 480 | 94.5 | 26.157 | 0.89 | 0.01 |
| 520 | 112.4 | 26.170 | 0.88 | 0.01 |
| 560 | 120.6 | 26.516 | 0.87 | 0.02 |
| 600 | 139.8 | 26.504 | 0.86 | 0.02 |
| 640 | 139.8 | 26.742 | 0.85 | 0.02 |
| 680 | 152.8 | 26.872 | 0.85 | 0.02 |
| 720 | 171.7 | 27.273 | 0.79 | 0.04 |
| 760 | 184.4 | 27.302 | 0.77 | 0.05 |
| 800 | 199.6 | 28.097 | 0.77 | 0.05 |
| 840 | 225.2 | 28.123 | 0.74 | 0.06 |
| 880 | 233.0 | 27.928 | 0.72 | 0.07 |
| 920 | 243.1 | 28.192 | 0.71 | 0.11 |
| 960 | 248.2 | 28.005 | 0.69 | 0.08 |
| 1000 | 275.1 | 28.865 | 0.61 | 0.12 |
| 1040 | 287.1 | 29.329 | 0.52 | 0.18 |
| 1080 | 314.8 | 29.857 | 0.47 | 0.25 |
| 1120 | 337.2 | 30.567 | 0.39 | 0.63 |
| 1160 | 367.9 | 32.025 | 0.15 | 3.38 |
| 1200 | 401.6 | 33.235 | 0.05 | 7.30 |
| 1240 | 411.7 | 33.423 | 0.01 | 10.37 |
| 1280 | 420.7 | 33.592 | 0.01 | 9.42 |
| 1320 | 449.0 | 34.773 | 0.01 | 7.37 |
| 1360 | 466.2 | 35.948 | -0.01 | 13.02 |

Read in the same way, the runs give:

| Run | Order lost (K) | Flows (K) |
| --- | --- | --- |
| 1 | 1160 | 1160 |
| 2 | 1160 | 1120 |
| 3 | 1160 | 1160 |

Over 3 independent heating runs the order was lost at 1160 ± 20 K. That error is the runs' scatter, and leaves out the potential's own. It is the standard error of the mean, or half the step between rows if that is larger.

### The crystal beside its own melt

A second copy of the box was melted, and cooled to 840 K. That melt and the crystal were each followed there for 8 ps at zero pressure. The enthalpy is from the crystal at rest. Errors are from five blocks, and are doubled, since blocks so short are correlated.

|  | Enthalpy (meV/atom) | V (Å³/atom) |
| --- | --- | --- |
| Crystal | 245.4 ± 7.0 | 27.824 ± 0.203 |
| Melt | 331.6 ± 2.5 | 32.022 ± 0.135 |

So the heat of melting at that temperature is 331.6 − 245.4 = 86 ± 7 meV per atom, and the volume changes by 32.022/27.824 − 1 = 15%. A melt that is thick at that temperature may not have had time to settle, which those errors leave out.

A surface takes away the barrier to melting, so such a melt was stacked on a slab of the crystal 35.5 Å thick, cut across the a axis where that leaves the least dipole. That gave 864 atoms, 57.3 Å long, with two interfaces of 454 Å². Copies settled for 4 ps at each temperature and then ran for 40 ps at zero pressure. Melting takes up heat and freezing gives it out, so the enthalpy shows which side grows. The table has it in meV per atom, from the mean of each run's first three values.

| Time (ps) | 670 K | 760 K | 840 K | 920 K | 1010 K | 1090 K |
| --- | --- | --- | --- | --- | --- | --- |
| 1 | 2.5 | 3.5 | -0.2 | -2.4 | -11.3 | -11.0 |
| 3 | 0.1 | 1.4 | 1.1 | 4.1 | 0.2 | -2.6 |
| 5 | -2.6 | -4.9 | -0.9 | -1.7 | 11.0 | 13.7 |
| 7 | -5.4 | -4.7 | -5.1 | 2.7 | 14.3 | 14.9 |
| 9 | -5.7 | -5.3 | -4.3 | 2.5 | 18.1 | 14.2 |
| 11 | -9.0 | -3.6 | 6.7 | 15.0 | 23.2 | 17.4 |
| 13 | -8.4 | -5.4 | 5.3 | 17.6 | 19.7 | 13.6 |
| 15 | -13.0 | -2.2 | 2.9 | 17.2 | 20.5 | 18.9 |
| 17 | -7.4 | 1.4 | 7.4 | 19.9 | 21.9 | 15.6 |
| 19 | -7.4 | -1.2 | 2.3 | 17.8 | 26.0 | 22.0 |
| 21 | -10.5 | 1.1 | 5.2 | 26.4 | 26.1 | 17.6 |
| 23 | -15.8 | 3.7 | 7.9 | 33.6 | 20.8 | 22.6 |
| 25 | -11.7 | 1.9 | 1.7 | 34.0 | 26.9 | 24.5 |
| 27 | -16.7 | 11.0 | 3.3 | 39.3 | 28.7 | 26.7 |
| 29 | -13.0 | 6.4 | 3.8 | 34.3 | 20.8 | 27.3 |
| 31 | -11.2 | -2.2 | 9.6 | 35.4 | 23.9 | 31.7 |
| 33 | -11.7 | 3.5 | 10.8 | 37.1 | 27.1 | 31.1 |
| 35 | -8.3 | 1.2 | 7.4 | 34.9 | 27.8 | 22.5 |
| 37 | -9.1 | 0.3 | 11.9 | 35.5 | 27.6 | 25.8 |
| 39 | -13.0 | 6.7 | 13.1 | 32.8 | 30.2 | 32.3 |

The mean of the last three values, over the heat of melting of 86 meV per atom, is the run's rise, which is about the share of the box that melted between those times. It misses what melted sooner, so it can be small in a hot run whose slab has gone. Its error is from the scatter between successive values, taken 1.6 times since they are correlated. The table also gives the share of each element's atoms in the slab that ended within 1.5 Å of where they began, and the share of the melt's atoms within 0.7 Å of the crystal's lattice, carried on beyond its faces, at the start and at the end. A run melts if its rise is over 6% and over twice its error. If instead no element kept 30% of its places, its slab counts as gone, by melting while it settled, provided that a colder run melted. Otherwise it has only left its places, as sliding would do too. It grows if half the melt ends on the lattice, or if the enthalpy fell by 6% and the share on the lattice rose by 10 points, since a cold melt also gives out heat by relaxing.

| T (K) | Rise (%) | F kept (%) | Br kept (%) | Rb kept (%) | Ag kept (%) | Cs kept (%) | Melt on the lattice (%) | Verdict |
| --- | --- | --- | --- | --- | --- | --- | --- | --- |
| 670 | -12 ± 3 | 86 | 93 | 91 | 79 | 91 | 2 to 2 | steady |
| 760 | 3 ± 5 | 74 | 84 | 82 | 66 | 75 | 2 to 1 | steady |
| 840 | 13 ± 4 | 55 | 70 | 62 | 48 | 62 | 1 to 2 | melts |
| 920 | 40 ± 5 | 2 | 1 | 3 | 3 | 2 | 2 to 1 | melts |
| 1010 | 33 ± 5 | 0 | 0 | 1 | 0 | 0 | 1 to 0 | melts |
| 1090 | 31 ± 6 | 0 | 1 | 0 | 0 | 0 | 2 to 2 | melts |

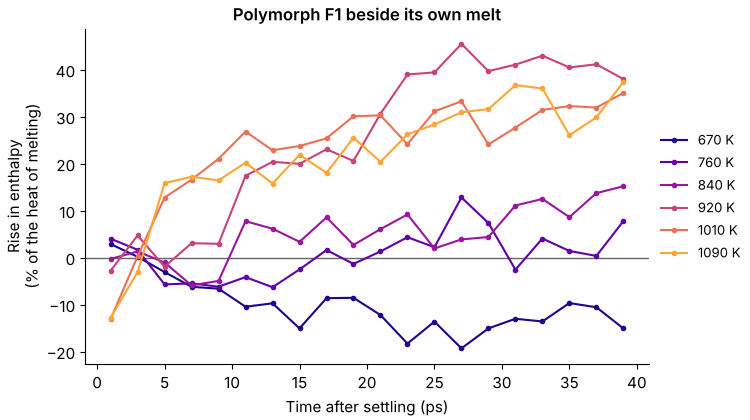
The enthalpy of a box of polymorph F1 and its melt against time, at 6 temperatures, from each run's start and as a share of the heat of melting. A rising line is melting, and a falling one is growth or a relaxing melt. A level line is a slab that neither melts nor grows, or one that has already gone.

Beside its own melt it melted from 840 K, and at 760 K did not clearly melt in 40 ps. It was never seen to grow, so the melting point may be well below 840 K, and below runs in which the slab stood. A complex crystal grows far more slowly than it melts, and a slab this thin can melt a little below the bulk. This is melting to a liquid of the same composition, and a real sample may first split into other compounds, which takes longer than any of these runs.

### Runs at fixed temperatures

Independent runs began from the crystal at rest. Each settled for 10 ps and was measured for 20 ps at zero pressure, and then ran for 20 ps in its mean cell with a weak thermostat, so that the vibrations are undisturbed. The temperatures were chosen from the runs above. The enthalpy is measured from the crystal at rest, and errors are from five blocks.

| T set (K) | T found (K) | Enthalpy (meV/atom) | V (Å³/atom) | a (Å) | b (Å) | c (Å) | α (°) | β (°) | γ (°) |
| --- | --- | --- | --- | --- | --- | --- | --- | --- | --- |
| 300 | 303 | 80.6 ± 0.3 | 25.706 ± 0.048 | 4.342 ± 0.002 | 6.723 ± 0.010 | 10.569 ± 0.010 | 89.97 ± 0.15 | 89.98 ± 0.17 | 89.94 ± 0.11 |
| 425 | 419 | 113.1 ± 0.9 | 26.191 ± 0.068 | 4.349 ± 0.005 | 6.760 ± 0.010 | 10.691 ± 0.019 | 89.91 ± 0.16 | 90.29 ± 0.08 | 90.12 ± 0.21 |
| 550 | 553 | 152.0 ± 1.0 | 26.605 ± 0.050 | 4.365 ± 0.006 | 6.847 ± 0.014 | 10.685 ± 0.022 | 90.19 ± 0.18 | 90.41 ± 0.13 | 90.77 ± 0.24 |
| 650 | 653 | 183.2 ± 2.5 | 27.097 ± 0.082 | 4.376 ± 0.006 | 6.920 ± 0.010 | 10.741 ± 0.032 | 90.24 ± 0.32 | 90.01 ± 0.12 | 89.20 ± 0.33 |
| 775 | 771 | 221.3 ± 2.3 | 27.634 ± 0.094 | 4.410 ± 0.009 | 7.018 ± 0.026 | 10.718 ± 0.046 | 89.62 ± 0.28 | 89.89 ± 0.18 | 90.93 ± 0.28 |

A run that is still changing shows a drift. These are successive tenths of each measured stretch, as the enthalpy in meV per atom and V in Å³ per atom.

| Tenth | 300 K | 425 K | 550 K | 650 K | 775 K |
| --- | --- | --- | --- | --- | --- |
| 1 | 79.2, 25.862 | 115.2, 26.234 | 145.5, 26.540 | 180.1, 27.044 | 220.4, 27.923 |
| 2 | 83.4, 25.800 | 113.5, 26.155 | 151.0, 26.610 | 178.8, 27.148 | 226.9, 28.043 |
| 3 | 80.9, 25.892 | 109.5, 25.973 | 153.4, 26.689 | 186.2, 26.925 | 232.5, 27.799 |
| 4 | 81.6, 25.731 | 111.7, 25.892 | 149.7, 26.883 | 183.1, 26.925 | 220.2, 27.481 |
| 5 | 80.7, 25.559 | 114.5, 26.347 | 148.4, 26.388 | 173.5, 26.864 | 231.0, 27.506 |
| 6 | 79.9, 25.663 | 111.6, 26.201 | 157.2, 26.620 | 179.5, 27.006 | 213.5, 27.404 |
| 7 | 78.7, 25.600 | 112.7, 26.300 | 154.1, 26.658 | 180.8, 27.143 | 210.9, 27.484 |
| 8 | 80.2, 25.715 | 110.3, 26.167 | 153.4, 26.594 | 186.7, 27.182 | 214.3, 27.724 |
| 9 | 80.5, 25.646 | 115.2, 26.263 | 153.1, 26.437 | 189.9, 27.463 | 219.7, 27.382 |
| 10 | 80.9, 25.594 | 116.5, 26.375 | 154.4, 26.631 | 193.0, 27.273 | 223.5, 27.590 |

Straight lines were put through the runs at 300, 425, 550, 650 and 775 K. They take the two coldest runs, and further ones for as long as the framework stands, no element diffuses and the relaxed frame stays within 3 meV per atom of the coldest's (below). A line's slope is Σ (T − T̄) y / Σ (T − T̄)², where T is the temperature found and Σ (T − T̄)² = 137109 K². With y = ln V, the volume's expansion is 20.879/137109 = 152 ± 7 × 10⁻⁶/K. The same for a, b and c gives 32 ± 5, 93 ± 8 and 28 ± 11 × 10⁻⁶/K. With y the enthalpy in meV, the heat capacity is 41152/137109 = 0.3001 meV/K per atom, or 3.48 ± 0.06 k. The errors are from the blocks' errors, or from the points' scatter about the line where that is larger. These are means over that range with classical nuclei, and a classical harmonic crystal has exactly 3 k.

### Whether it survives

The last frame of each run was relaxed at 0 K, cell and all. A crystal that only vibrated returns to its starting energy, one that gathered defects ends above it, and an end below it is a lower structure or distortion that this box can hold. The framework counts as standing if the order's mean over the atoms is over 0.2 and some element's is over 0.3.

| T (K) | F order | Br order | Rb order | Ag order | Cs order | Mean order | Relaxed energy (meV/atom) | Relaxed V (Å³/atom) | Atoms off their sites |
| --- | --- | --- | --- | --- | --- | --- | --- | --- | --- |
| 300 | 0.93 | 0.95 | 0.95 | 0.94 | 0.95 | 0.94 | 0.0 | 24.894 | 0 |
| 425 | 0.90 | 0.92 | 0.93 | 0.90 | 0.92 | 0.91 | 0.0 | 24.894 | 0 |
| 550 | 0.85 | 0.89 | 0.90 | 0.86 | 0.90 | 0.87 | 0.0 | 24.893 | 0 |
| 650 | 0.80 | 0.85 | 0.86 | 0.79 | 0.86 | 0.83 | 0.0 | 24.892 | 0 |
| 775 | 0.74 | 0.82 | 0.83 | 0.73 | 0.83 | 0.78 | 0.0 | 24.892 | 0 |

The framework stood for 50 ps at 300, 425, 550, 650 and 775 K. Relaxed at 0 K, the last frame from 300, 425, 550, 650 and 775 K returned to the starting structure. Most Ag atoms were at some time over 1 Å from their first site at 775 K, though no D was resolved. Wide swings, groups that turn or tilt, and a few hops can each do that. No element's own diffusion was resolved while the framework stood.

### Thermal motion

The atoms' paths were followed over the last 40 ps of each run.

The mean squared displacement of F, in Å²:

| Time (ps) | 300 K | 425 K | 550 K | 650 K | 775 K |
| --- | --- | --- | --- | --- | --- |
| 0.05 | 0.074 | 0.109 | 0.139 | 0.167 | 0.201 |
| 0.10 | 0.155 | 0.232 | 0.301 | 0.369 | 0.450 |
| 0.15 | 0.167 | 0.256 | 0.340 | 0.427 | 0.537 |
| 0.25 | 0.140 | 0.228 | 0.319 | 0.419 | 0.556 |
| 0.45 | 0.185 | 0.291 | 0.396 | 0.512 | 0.677 |
| 0.75 | 0.173 | 0.283 | 0.387 | 0.523 | 0.700 |
| 1.35 | 0.163 | 0.265 | 0.360 | 0.500 | 0.673 |
| 2.30 | 0.167 | 0.259 | 0.363 | 0.473 | 0.668 |
| 4.00 | 0.159 | 0.262 | 0.361 | 0.477 | 0.678 |
| 6.00 | 0.162 | 0.265 | 0.354 | 0.478 | 0.662 |
| 8.00 | 0.157 | 0.255 | 0.355 | 0.473 | 0.666 |
| 10.00 | 0.158 | 0.260 | 0.376 | 0.497 | 0.634 |
| 12.00 | 0.161 | 0.258 | 0.351 | 0.482 | 0.704 |
| 14.00 | 0.169 | 0.253 | 0.366 | 0.484 | 0.656 |
| 16.00 | 0.157 | 0.258 | 0.370 | 0.503 | 0.645 |

The mean squared displacement of Br, in Å²:

| Time (ps) | 300 K | 425 K | 550 K | 650 K | 775 K |
| --- | --- | --- | --- | --- | --- |
| 0.05 | 0.021 | 0.030 | 0.040 | 0.047 | 0.056 |
| 0.10 | 0.067 | 0.094 | 0.127 | 0.150 | 0.180 |
| 0.15 | 0.112 | 0.158 | 0.214 | 0.254 | 0.309 |
| 0.25 | 0.201 | 0.280 | 0.375 | 0.444 | 0.541 |
| 0.45 | 0.257 | 0.365 | 0.498 | 0.606 | 0.758 |
| 0.75 | 0.173 | 0.272 | 0.384 | 0.524 | 0.672 |
| 1.35 | 0.183 | 0.268 | 0.385 | 0.497 | 0.621 |
| 2.30 | 0.192 | 0.280 | 0.384 | 0.474 | 0.616 |
| 4.00 | 0.177 | 0.261 | 0.370 | 0.471 | 0.609 |
| 6.00 | 0.186 | 0.264 | 0.375 | 0.473 | 0.595 |
| 8.00 | 0.180 | 0.258 | 0.370 | 0.465 | 0.610 |
| 10.00 | 0.176 | 0.263 | 0.375 | 0.502 | 0.634 |
| 12.00 | 0.186 | 0.253 | 0.371 | 0.474 | 0.617 |
| 14.00 | 0.176 | 0.261 | 0.365 | 0.476 | 0.651 |
| 16.00 | 0.176 | 0.266 | 0.367 | 0.490 | 0.590 |

The mean squared displacement of Rb, in Å²:

| Time (ps) | 300 K | 425 K | 550 K | 650 K | 775 K |
| --- | --- | --- | --- | --- | --- |
| 0.05 | 0.020 | 0.030 | 0.039 | 0.045 | 0.054 |
| 0.10 | 0.068 | 0.100 | 0.130 | 0.151 | 0.184 |
| 0.15 | 0.116 | 0.175 | 0.228 | 0.269 | 0.332 |
| 0.25 | 0.152 | 0.239 | 0.329 | 0.404 | 0.520 |
| 0.45 | 0.130 | 0.206 | 0.301 | 0.393 | 0.534 |
| 0.75 | 0.139 | 0.223 | 0.310 | 0.417 | 0.553 |
| 1.35 | 0.123 | 0.207 | 0.288 | 0.391 | 0.517 |
| 2.30 | 0.127 | 0.197 | 0.277 | 0.361 | 0.511 |
| 4.00 | 0.122 | 0.205 | 0.287 | 0.368 | 0.523 |
| 6.00 | 0.127 | 0.209 | 0.276 | 0.375 | 0.518 |
| 8.00 | 0.120 | 0.198 | 0.299 | 0.363 | 0.531 |
| 10.00 | 0.123 | 0.201 | 0.298 | 0.386 | 0.493 |
| 12.00 | 0.127 | 0.202 | 0.281 | 0.373 | 0.532 |
| 14.00 | 0.127 | 0.205 | 0.282 | 0.357 | 0.529 |
| 16.00 | 0.119 | 0.209 | 0.309 | 0.420 | 0.497 |

The mean squared displacement of Ag, in Å²:

| Time (ps) | 300 K | 425 K | 550 K | 650 K | 775 K |
| --- | --- | --- | --- | --- | --- |
| 0.05 | 0.016 | 0.023 | 0.031 | 0.036 | 0.043 |
| 0.10 | 0.056 | 0.079 | 0.105 | 0.124 | 0.148 |
| 0.15 | 0.104 | 0.148 | 0.199 | 0.237 | 0.283 |
| 0.25 | 0.205 | 0.292 | 0.399 | 0.480 | 0.582 |
| 0.45 | 0.289 | 0.435 | 0.638 | 0.806 | 1.027 |
| 0.75 | 0.189 | 0.318 | 0.525 | 0.770 | 1.099 |
| 1.35 | 0.205 | 0.327 | 0.502 | 0.721 | 1.022 |
| 2.30 | 0.208 | 0.312 | 0.495 | 0.691 | 1.041 |
| 4.00 | 0.180 | 0.318 | 0.487 | 0.694 | 1.062 |
| 6.00 | 0.203 | 0.319 | 0.503 | 0.697 | 1.072 |
| 8.00 | 0.197 | 0.313 | 0.509 | 0.716 | 1.022 |
| 10.00 | 0.193 | 0.311 | 0.528 | 0.698 | 0.986 |
| 12.00 | 0.200 | 0.315 | 0.484 | 0.733 | 1.074 |
| 14.00 | 0.204 | 0.324 | 0.506 | 0.720 | 1.033 |
| 16.00 | 0.201 | 0.317 | 0.492 | 0.790 | 1.026 |

The mean squared displacement of Cs, in Å²:

| Time (ps) | 300 K | 425 K | 550 K | 650 K | 775 K |
| --- | --- | --- | --- | --- | --- |
| 0.05 | 0.014 | 0.020 | 0.026 | 0.031 | 0.036 |
| 0.10 | 0.052 | 0.074 | 0.093 | 0.111 | 0.130 |
| 0.15 | 0.101 | 0.146 | 0.184 | 0.220 | 0.257 |
| 0.25 | 0.189 | 0.279 | 0.354 | 0.431 | 0.510 |
| 0.45 | 0.190 | 0.314 | 0.421 | 0.553 | 0.698 |
| 0.75 | 0.169 | 0.262 | 0.354 | 0.493 | 0.646 |
| 1.35 | 0.156 | 0.250 | 0.337 | 0.469 | 0.613 |
| 2.30 | 0.163 | 0.253 | 0.341 | 0.443 | 0.608 |
| 4.00 | 0.151 | 0.255 | 0.343 | 0.447 | 0.625 |
| 6.00 | 0.159 | 0.242 | 0.332 | 0.462 | 0.618 |
| 8.00 | 0.150 | 0.244 | 0.340 | 0.449 | 0.628 |
| 10.00 | 0.152 | 0.247 | 0.352 | 0.470 | 0.617 |
| 12.00 | 0.161 | 0.247 | 0.328 | 0.474 | 0.651 |
| 14.00 | 0.158 | 0.252 | 0.362 | 0.478 | 0.623 |
| 16.00 | 0.150 | 0.251 | 0.343 | 0.485 | 0.607 |

U is the variance of an atom's position along one direction, for the atoms that kept to one site, with their mean position over each picosecond within 1 Å of it, and B = 8π²U is the thermal factor that diffraction would measure. Their errors are from the scatter among copies of one site, and from how far the run was off its temperature, and are doubled, since the copies don't move independently. The counts and the furthest move compare an atom's mean position in the last picosecond with that in the first, so they leave out vibration and fast turning. D is a sixth of the slope of the mean squared displacement, between a tenth and four tenths of the run. It is resolved if it's over three times its error, from resampling the atoms, and ten atoms went beyond 2 Å, or if it's over twice its error and five went beyond 6 Å. The element then diffuses if two went beyond 6 Å, and otherwise D is an upper limit. Short of that, it changes place if any atom went beyond 2 Å, and strays if over a quarter of its atoms didn't keep to one site. Otherwise it vibrates, off its site if half its atoms ended over 0.5 Å from any.

| T (K) | Element | Atoms | Kept one site | Median from a site (Å) | U (Å²) | B (Å²) | Over 2 Å | Over 6 Å | Furthest (Å) | D (cm²/s) | Verdict |
| --- | --- | --- | --- | --- | --- | --- | --- | --- | --- | --- | --- |
| 300 | F | 96 | 96 | 0.06 | 0.0271 ± 0.0007 | 2.14 ± 0.05 | 0 | 0 | 0.2 | not resolved | vibrates |
| 300 | Br | 48 | 48 | 0.09 | 0.0301 ± 0.0010 | 2.37 ± 0.08 | 0 | 0 | 0.2 | not resolved | vibrates |
| 300 | Rb | 48 | 48 | 0.07 | 0.0207 ± 0.0006 | 1.64 ± 0.05 | 0 | 0 | 0.2 | not resolved | vibrates |
| 300 | Ag | 48 | 48 | 0.09 | 0.0332 ± 0.0012 | 2.62 ± 0.10 | 0 | 0 | 0.2 | not resolved | vibrates |
| 300 | Cs | 48 | 48 | 0.07 | 0.0256 ± 0.0008 | 2.02 ± 0.06 | 0 | 0 | 0.2 | not resolved | vibrates |
| 425 | F | 96 | 96 | 0.08 | 0.0432 ± 0.0013 | 3.41 ± 0.11 | 0 | 0 | 0.4 | not resolved | vibrates |
| 425 | Br | 48 | 48 | 0.13 | 0.0441 ± 0.0016 | 3.48 ± 0.12 | 0 | 0 | 0.3 | not resolved | vibrates |
| 425 | Rb | 48 | 48 | 0.08 | 0.0334 ± 0.0011 | 2.63 ± 0.09 | 0 | 0 | 0.3 | not resolved | vibrates |
| 425 | Ag | 48 | 48 | 0.11 | 0.0518 ± 0.0021 | 4.09 ± 0.17 | 0 | 0 | 0.5 | not resolved | vibrates |
| 425 | Cs | 48 | 48 | 0.09 | 0.0408 ± 0.0014 | 3.22 ± 0.11 | 0 | 0 | 0.3 | not resolved | vibrates |
| 550 | F | 96 | 96 | 0.12 | 0.0598 ± 0.0010 | 4.72 ± 0.08 | 0 | 0 | 0.3 | not resolved | vibrates |
| 550 | Br | 48 | 48 | 0.15 | 0.0618 ± 0.0012 | 4.88 ± 0.10 | 0 | 0 | 0.3 | not resolved | vibrates |
| 550 | Rb | 48 | 48 | 0.12 | 0.0472 ± 0.0010 | 3.73 ± 0.08 | 0 | 0 | 0.4 | not resolved | vibrates |
| 550 | Ag | 48 | 45 | 0.15 | 0.0802 ± 0.0033 | 6.33 ± 0.26 | 0 | 0 | 0.6 | not resolved | vibrates |
| 550 | Cs | 48 | 48 | 0.14 | 0.0555 ± 0.0012 | 4.38 ± 0.10 | 0 | 0 | 0.4 | not resolved | vibrates |
| 650 | F | 96 | 96 | 0.15 | 0.0809 ± 0.0012 | 6.39 ± 0.10 | 0 | 0 | 0.4 | not resolved | vibrates |
| 650 | Br | 48 | 48 | 0.17 | 0.0798 ± 0.0019 | 6.30 ± 0.15 | 0 | 0 | 0.5 | not resolved | vibrates |
| 650 | Rb | 48 | 48 | 0.14 | 0.0630 ± 0.0013 | 4.98 ± 0.10 | 0 | 0 | 0.4 | not resolved | vibrates |
| 650 | Ag | 48 | 32 | 0.18 | 0.1116 ± 0.0054 | 8.81 ± 0.43 | 0 | 0 | 0.9 | not resolved | strays |
| 650 | Cs | 48 | 48 | 0.16 | 0.0760 ± 0.0016 | 6.00 ± 0.12 | 0 | 0 | 0.5 | not resolved | vibrates |
| 775 | F | 96 | 94 | 0.29 | 0.1110 ± 0.0020 | 8.76 ± 0.16 | 0 | 0 | 1.1 | not resolved | vibrates |
| 775 | Br | 48 | 48 | 0.26 | 0.1020 ± 0.0024 | 8.06 ± 0.19 | 0 | 0 | 0.8 | not resolved | vibrates |
| 775 | Rb | 48 | 48 | 0.25 | 0.0860 ± 0.0020 | 6.79 ± 0.15 | 0 | 0 | 0.8 | not resolved | vibrates |
| 775 | Ag | 48 | 14 | 0.36 | 0.1509 ± 0.0075 | 11.91 ± 0.59 | 1 | 0 | 2.1 | not resolved | changes place |
| 775 | Cs | 48 | 48 | 0.31 | 0.1013 ± 0.0021 | 8.00 ± 0.17 | 0 | 0 | 0.9 | not resolved | vibrates |

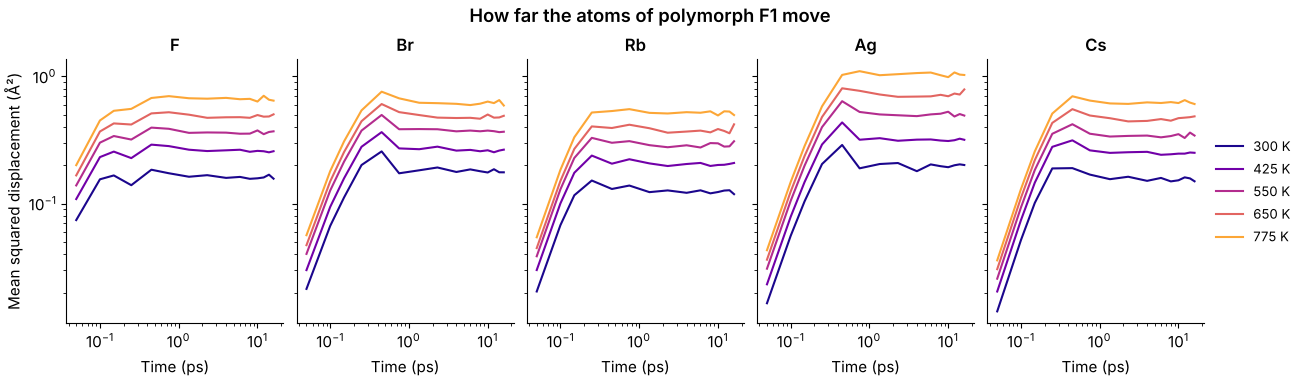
Each element's mean squared displacement against time in polymorph F1, with no defects put in. A level line is bounded motion, such as vibration or a group's turning, and one that keeps rising is hopping, diffusion or the sliding of layers or chains.

### Radial distributions

g(r) is the density of one element's atoms at a distance r from another's, over their mean density. It was gathered in the mean cell in steps of 0.05 Å, and is printed in steps of 0.1 Å from the first that isn't empty.

At 300 K:

| r (Å) | F–F | F–Br | F–Rb | F–Ag | F–Cs | Br–Br | Br–Rb | Br–Ag | Br–Cs | Rb–Rb | Rb–Ag | Rb–Cs | Ag–Ag | Ag–Cs | Cs–Cs |
| --- | --- | --- | --- | --- | --- | --- | --- | --- | --- | --- | --- | --- | --- | --- | --- |
| 2.05 | 0 | 0 | 0 | 0.02 | 0 | 0 | 0 | 0 | 0 | 0 | 0 | 0 | 0 | 0 | 0 |
| 2.15 | 0 | 0 | 0 | 1.33 | 0 | 0 | 0 | 0 | 0 | 0 | 0 | 0 | 0 | 0 | 0 |
| 2.25 | 0 | 0 | 0 | 6.03 | 0 | 0 | 0 | 0 | 0 | 0 | 0 | 0 | 0 | 0 | 0 |
| 2.35 | 0 | 0 | 0.01 | 7.48 | 0 | 0 | 0 | 0.12 | 0 | 0 | 0 | 0 | 0 | 0 | 0 |
| 2.45 | 0 | 0 | 0.32 | 4.36 | 0 | 0 | 0 | 3.69 | 0 | 0 | 0 | 0 | 0 | 0 | 0 |
| 2.55 | 0 | 0 | 2.18 | 1.69 | 0.01 | 0 | 0 | 14.94 | 0 | 0 | 0 | 0 | 0 | 0 | 0 |
| 2.65 | 0 | 0 | 7.19 | 0.61 | 0.19 | 0 | 0 | 12.98 | 0 | 0 | 0 | 0 | 0 | 0 | 0 |
| 2.75 | 0 | 0 | 10.90 | 0.21 | 1.08 | 0 | 0 | 3.86 | 0 | 0 | 0 | 0 | 0 | 0 | 0 |
| 2.85 | 0.02 | 0 | 10.22 | 0.11 | 2.81 | 0 | 0 | 0.60 | 0 | 0 | 0 | 0 | 0 | 0 | 0 |
| 2.95 | 0.21 | 0 | 7.15 | 0.04 | 4.98 | 0 | 0 | 0.04 | 0 | 0 | 0.01 | 0 | 0 | 0 | 0 |
| 3.05 | 0.65 | 0 | 4.03 | 0.02 | 5.43 | 0 | 0 | 0.01 | 0 | 0 | 0.08 | 0 | 0 | 0 | 0 |
| 3.15 | 1.42 | 0 | 2.07 | 0 | 4.33 | 0 | 0 | 0 | 0.01 | 0 | 0.65 | 0 | 0 | 0 | 0 |
| 3.25 | 2.02 | 0 | 0.86 | 0 | 3.20 | 0 | 0 | 0 | 0.18 | 0 | 2.02 | 0 | 0 | 0 | 0 |
| 3.35 | 2.44 | 0 | 0.35 | 0 | 1.93 | 0 | 0 | 0.06 | 1.23 | 0 | 3.82 | 0 | 0 | 0.03 | 0 |
| 3.45 | 2.15 | 0 | 0.16 | 0 | 0.95 | 0.03 | 0.01 | 0.06 | 3.48 | 0 | 5.28 | 0.01 | 0.01 | 0.15 | 0 |
| 3.55 | 1.95 | 0.03 | 0.05 | 0 | 0.41 | 0.10 | 0.05 | 0.11 | 6.06 | 0.01 | 4.34 | 0.05 | 0.01 | 0.65 | 0 |
| 3.65 | 1.89 | 0.09 | 0.02 | 0 | 0.23 | 0.53 | 0.15 | 0.20 | 7.61 | 0.10 | 2.73 | 0.19 | 0.03 | 1.39 | 0 |
| 3.75 | 2.04 | 0.38 | 0 | 0 | 0.07 | 1.04 | 0.42 | 0.39 | 6.61 | 0.43 | 1.03 | 0.70 | 0.09 | 3.03 | 0.02 |
| 3.85 | 1.92 | 0.96 | 0 | 0 | 0.03 | 1.99 | 0.77 | 0.69 | 4.70 | 1.44 | 0.30 | 2.17 | 0.25 | 4.71 | 0.10 |
| 3.95 | 1.61 | 2.05 | 0 | 0 | 0.01 | 3.39 | 1.14 | 1.14 | 2.84 | 3.66 | 0.05 | 4.13 | 0.50 | 5.95 | 0.34 |
| 4.05 | 1.31 | 2.96 | 0 | 0 | 0.01 | 4.92 | 1.30 | 1.45 | 1.55 | 6.41 | 0.01 | 5.98 | 0.96 | 5.79 | 1.04 |
| 4.15 | 1.30 | 3.30 | 0 | 0.01 | 0.03 | 6.06 | 1.22 | 1.84 | 0.78 | 8.56 | 0.01 | 6.04 | 1.71 | 5.16 | 1.68 |
| 4.25 | 1.24 | 2.70 | 0 | 0.04 | 0.06 | 7.24 | 0.93 | 2.04 | 0.32 | 7.87 | 0 | 4.91 | 1.98 | 3.92 | 2.43 |
| 4.35 | 1.21 | 1.94 | 0 | 0.09 | 0.15 | 6.68 | 0.65 | 1.97 | 0.15 | 6.21 | 0 | 2.93 | 2.35 | 2.75 | 2.70 |
| 4.45 | 0.98 | 1.30 | 0.02 | 0.19 | 0.32 | 4.60 | 0.39 | 1.45 | 0.06 | 3.74 | 0 | 1.18 | 2.15 | 1.66 | 2.10 |
| 4.55 | 0.77 | 1.13 | 0.05 | 0.42 | 0.48 | 2.84 | 0.18 | 1.00 | 0.02 | 1.77 | 0.01 | 0.40 | 1.60 | 1.02 | 1.55 |
| 4.65 | 0.60 | 1.00 | 0.15 | 0.82 | 0.72 | 1.15 | 0.07 | 0.64 | 0 | 0.83 | 0.04 | 0.13 | 0.91 | 0.55 | 0.67 |
| 4.75 | 0.69 | 0.87 | 0.39 | 1.27 | 0.90 | 0.41 | 0.01 | 0.34 | 0 | 0.31 | 0.24 | 0.02 | 0.40 | 0.21 | 0.28 |
| 4.85 | 1.07 | 0.61 | 0.74 | 1.69 | 0.90 | 0.14 | 0 | 0.13 | 0 | 0.09 | 0.80 | 0.01 | 0.12 | 0.07 | 0.08 |
| 4.95 | 1.67 | 0.41 | 1.20 | 1.94 | 0.75 | 0.05 | 0 | 0.06 | 0.01 | 0.02 | 1.66 | 0 | 0.13 | 0.03 | 0.03 |
| 5.05 | 2.12 | 0.23 | 1.76 | 1.92 | 0.52 | 0 | 0 | 0.03 | 0.01 | 0 | 2.07 | 0 | 0.20 | 0 | 0 |
| 5.15 | 2.27 | 0.08 | 2.11 | 1.80 | 0.43 | 0 | 0 | 0.01 | 0.07 | 0 | 2.02 | 0 | 0.30 | 0 | 0 |
| 5.25 | 2.19 | 0.03 | 2.27 | 1.71 | 0.39 | 0 | 0 | 0.01 | 0.20 | 0 | 1.29 | 0 | 0.64 | 0 | 0 |
| 5.35 | 1.99 | 0.01 | 2.38 | 1.80 | 0.77 | 0 | 0 | 0.01 | 0.53 | 0 | 0.71 | 0.01 | 1.12 | 0 | 0.01 |
| 5.45 | 1.77 | 0 | 2.57 | 2.09 | 1.13 | 0 | 0 | 0.07 | 1.17 | 0 | 0.34 | 0.07 | 1.72 | 0.01 | 0.01 |
| 5.55 | 1.43 | 0 | 2.49 | 2.15 | 1.55 | 0 | 0.04 | 0.20 | 1.77 | 0 | 0.14 | 0.25 | 2.08 | 0.01 | 0.07 |
| 5.65 | 1.09 | 0.02 | 2.15 | 1.81 | 1.55 | 0 | 0.18 | 0.43 | 2.30 | 0 | 0.05 | 0.70 | 2.53 | 0.06 | 0.22 |
| 5.75 | 0.69 | 0.05 | 1.49 | 1.27 | 1.21 | 0 | 0.66 | 0.83 | 2.76 | 0 | 0.02 | 1.48 | 2.18 | 0.19 | 0.39 |
| 5.85 | 0.42 | 0.21 | 0.89 | 0.83 | 0.85 | 0.01 | 1.31 | 1.42 | 2.33 | 0 | 0.01 | 2.38 | 1.85 | 0.60 | 0.90 |
| 5.95 | 0.20 | 0.50 | 0.38 | 0.59 | 0.63 | 0.01 | 1.73 | 1.98 | 1.74 | 0 | 0.02 | 2.76 | 1.27 | 1.12 | 1.62 |

At 425 K:

| r (Å) | F–F | F–Br | F–Rb | F–Ag | F–Cs | Br–Br | Br–Rb | Br–Ag | Br–Cs | Rb–Rb | Rb–Ag | Rb–Cs | Ag–Ag | Ag–Cs | Cs–Cs |
| --- | --- | --- | --- | --- | --- | --- | --- | --- | --- | --- | --- | --- | --- | --- | --- |
| 1.95 | 0 | 0 | 0 | 0.01 | 0 | 0 | 0 | 0 | 0 | 0 | 0 | 0 | 0 | 0 | 0 |
| 2.05 | 0 | 0 | 0 | 0.21 | 0 | 0 | 0 | 0 | 0 | 0 | 0 | 0 | 0 | 0 | 0 |
| 2.15 | 0 | 0 | 0 | 2.40 | 0 | 0 | 0 | 0 | 0 | 0 | 0 | 0 | 0 | 0 | 0 |
| 2.25 | 0 | 0 | 0.01 | 5.65 | 0 | 0 | 0 | 0 | 0 | 0 | 0 | 0 | 0 | 0 | 0 |
| 2.35 | 0 | 0 | 0.08 | 5.69 | 0 | 0 | 0 | 0.32 | 0 | 0 | 0 | 0 | 0 | 0 | 0 |
| 2.45 | 0 | 0 | 0.63 | 4.03 | 0 | 0 | 0 | 5.18 | 0 | 0 | 0 | 0 | 0 | 0 | 0 |
| 2.55 | 0 | 0 | 3.34 | 1.93 | 0.08 | 0 | 0 | 12.29 | 0 | 0 | 0 | 0 | 0 | 0 | 0 |
| 2.65 | 0.01 | 0 | 7.13 | 1.03 | 0.60 | 0 | 0 | 11.65 | 0 | 0 | 0 | 0 | 0 | 0 | 0 |
| 2.75 | 0.02 | 0 | 9.48 | 0.50 | 1.65 | 0 | 0 | 5.17 | 0 | 0 | 0 | 0 | 0 | 0 | 0 |
| 2.85 | 0.12 | 0 | 8.76 | 0.25 | 3.30 | 0 | 0 | 1.50 | 0 | 0 | 0 | 0 | 0 | 0 | 0 |
| 2.95 | 0.38 | 0 | 6.59 | 0.13 | 4.30 | 0 | 0 | 0.36 | 0 | 0 | 0.04 | 0 | 0 | 0 | 0 |
| 3.05 | 0.77 | 0 | 4.16 | 0.07 | 4.29 | 0 | 0 | 0.12 | 0 | 0 | 0.24 | 0 | 0 | 0 | 0 |
| 3.15 | 1.29 | 0 | 2.65 | 0.02 | 3.72 | 0 | 0 | 0.07 | 0.08 | 0 | 0.79 | 0 | 0 | 0.01 | 0 |
| 3.25 | 1.73 | 0 | 1.49 | 0.04 | 2.70 | 0 | 0 | 0.04 | 0.51 | 0 | 1.74 | 0 | 0 | 0.05 | 0 |
| 3.35 | 1.99 | 0 | 0.76 | 0.02 | 2.06 | 0.02 | 0.02 | 0.06 | 1.50 | 0.02 | 2.98 | 0 | 0.01 | 0.16 | 0 |
| 3.45 | 2.10 | 0.02 | 0.38 | 0.01 | 1.34 | 0.08 | 0.05 | 0.09 | 3.62 | 0.02 | 3.98 | 0.02 | 0.01 | 0.55 | 0 |
| 3.55 | 2.08 | 0.07 | 0.20 | 0.01 | 0.79 | 0.28 | 0.14 | 0.23 | 5.32 | 0.10 | 3.83 | 0.12 | 0.07 | 1.20 | 0 |
| 3.65 | 1.91 | 0.29 | 0.09 | 0 | 0.47 | 0.66 | 0.19 | 0.32 | 6.66 | 0.39 | 3.05 | 0.38 | 0.15 | 1.89 | 0.02 |
| 3.75 | 2.03 | 0.58 | 0.05 | 0.01 | 0.29 | 1.41 | 0.42 | 0.53 | 5.53 | 0.98 | 1.92 | 1.12 | 0.18 | 2.97 | 0.15 |
| 3.85 | 1.82 | 1.14 | 0.02 | 0.01 | 0.14 | 2.30 | 0.58 | 0.79 | 4.64 | 2.21 | 0.98 | 2.06 | 0.44 | 4.09 | 0.25 |
| 3.95 | 1.72 | 1.94 | 0.01 | 0.02 | 0.09 | 3.30 | 0.90 | 1.01 | 3.27 | 4.06 | 0.38 | 3.43 | 0.75 | 4.66 | 0.53 |
| 4.05 | 1.57 | 2.42 | 0 | 0.02 | 0.07 | 4.10 | 1.03 | 1.22 | 2.08 | 5.73 | 0.16 | 4.42 | 1.10 | 5.01 | 1.10 |
| 4.15 | 1.36 | 2.64 | 0 | 0.05 | 0.07 | 5.43 | 1.00 | 1.28 | 1.21 | 7.06 | 0.03 | 5.06 | 1.41 | 4.47 | 1.85 |
| 4.25 | 1.32 | 2.61 | 0.01 | 0.10 | 0.09 | 5.82 | 0.97 | 1.57 | 0.70 | 6.94 | 0.03 | 4.57 | 1.69 | 3.86 | 2.10 |
| 4.35 | 1.04 | 2.12 | 0.05 | 0.22 | 0.19 | 5.77 | 0.76 | 1.50 | 0.36 | 5.57 | 0.01 | 3.51 | 2.01 | 2.95 | 2.11 |
| 4.45 | 0.92 | 1.44 | 0.06 | 0.36 | 0.28 | 5.10 | 0.54 | 1.34 | 0.21 | 4.04 | 0.01 | 2.15 | 1.61 | 2.18 | 1.87 |
| 4.55 | 0.85 | 1.11 | 0.15 | 0.60 | 0.39 | 3.41 | 0.38 | 1.18 | 0.06 | 2.53 | 0.04 | 1.12 | 1.49 | 1.48 | 1.37 |
| 4.65 | 0.78 | 0.91 | 0.27 | 0.88 | 0.54 | 1.98 | 0.20 | 0.82 | 0.03 | 1.27 | 0.12 | 0.56 | 1.13 | 0.88 | 0.92 |
| 4.75 | 0.88 | 0.81 | 0.51 | 1.18 | 0.62 | 1.00 | 0.07 | 0.64 | 0.02 | 0.68 | 0.42 | 0.21 | 0.75 | 0.52 | 0.49 |
| 4.85 | 1.16 | 0.73 | 0.83 | 1.41 | 0.72 | 0.45 | 0.02 | 0.46 | 0.03 | 0.31 | 0.92 | 0.08 | 0.48 | 0.26 | 0.34 |
| 4.95 | 1.46 | 0.52 | 1.15 | 1.54 | 0.69 | 0.22 | 0.02 | 0.23 | 0.06 | 0.10 | 1.50 | 0.03 | 0.36 | 0.14 | 0.10 |
| 5.05 | 1.87 | 0.39 | 1.58 | 1.67 | 0.68 | 0.07 | 0 | 0.14 | 0.12 | 0.07 | 1.67 | 0 | 0.29 | 0.06 | 0.04 |
| 5.15 | 2.19 | 0.24 | 1.84 | 1.68 | 0.61 | 0.05 | 0 | 0.09 | 0.21 | 0.02 | 1.52 | 0.01 | 0.50 | 0.02 | 0.03 |
| 5.25 | 2.10 | 0.12 | 2.12 | 1.74 | 0.72 | 0.01 | 0 | 0.08 | 0.47 | 0 | 1.18 | 0.02 | 0.70 | 0.02 | 0.01 |
| 5.35 | 1.86 | 0.07 | 2.25 | 1.75 | 0.84 | 0 | 0.01 | 0.07 | 0.72 | 0 | 0.91 | 0.05 | 1.08 | 0.01 | 0.04 |
| 5.45 | 1.76 | 0.04 | 2.34 | 1.88 | 1.09 | 0 | 0.02 | 0.17 | 1.16 | 0 | 0.58 | 0.18 | 1.30 | 0.02 | 0.08 |
| 5.55 | 1.49 | 0.03 | 2.17 | 1.90 | 1.18 | 0 | 0.09 | 0.32 | 1.60 | 0 | 0.31 | 0.40 | 1.63 | 0.04 | 0.16 |
| 5.65 | 1.09 | 0.07 | 1.96 | 1.75 | 1.25 | 0 | 0.27 | 0.55 | 1.97 | 0 | 0.15 | 0.84 | 1.79 | 0.14 | 0.32 |
| 5.75 | 0.80 | 0.17 | 1.59 | 1.38 | 1.23 | 0.01 | 0.61 | 0.84 | 2.15 | 0 | 0.08 | 1.43 | 1.76 | 0.32 | 0.65 |
| 5.85 | 0.56 | 0.35 | 1.17 | 1.12 | 0.98 | 0.01 | 1.06 | 1.25 | 1.91 | 0 | 0.05 | 1.88 | 1.69 | 0.58 | 0.99 |
| 5.95 | 0.35 | 0.60 | 0.72 | 0.91 | 0.84 | 0.06 | 1.39 | 1.59 | 1.71 | 0 | 0.06 | 2.10 | 1.56 | 1.00 | 1.37 |

At 550 K:

| r (Å) | F–F | F–Br | F–Rb | F–Ag | F–Cs | Br–Br | Br–Rb | Br–Ag | Br–Cs | Rb–Rb | Rb–Ag | Rb–Cs | Ag–Ag | Ag–Cs | Cs–Cs |
| --- | --- | --- | --- | --- | --- | --- | --- | --- | --- | --- | --- | --- | --- | --- | --- |
| 1.95 | 0 | 0 | 0 | 0.01 | 0 | 0 | 0 | 0 | 0 | 0 | 0 | 0 | 0 | 0 | 0 |
| 2.05 | 0 | 0 | 0 | 0.41 | 0 | 0 | 0 | 0 | 0 | 0 | 0 | 0 | 0 | 0 | 0 |
| 2.15 | 0 | 0 | 0 | 2.43 | 0 | 0 | 0 | 0 | 0 | 0 | 0 | 0 | 0 | 0 | 0 |
| 2.25 | 0 | 0 | 0 | 5.04 | 0 | 0 | 0 | 0.02 | 0 | 0 | 0 | 0 | 0 | 0 | 0 |
| 2.35 | 0 | 0 | 0.21 | 5.63 | 0 | 0 | 0 | 0.70 | 0 | 0 | 0 | 0 | 0 | 0 | 0 |
| 2.45 | 0 | 0 | 1.10 | 3.65 | 0.02 | 0 | 0 | 5.31 | 0 | 0 | 0 | 0 | 0 | 0 | 0 |
| 2.55 | 0 | 0 | 3.77 | 2.03 | 0.16 | 0 | 0 | 11.47 | 0 | 0 | 0 | 0 | 0 | 0 | 0 |
| 2.65 | 0 | 0 | 6.46 | 1.04 | 0.83 | 0 | 0 | 10.64 | 0 | 0 | 0 | 0 | 0 | 0 | 0 |
| 2.75 | 0.02 | 0 | 8.68 | 0.66 | 2.07 | 0 | 0 | 5.70 | 0 | 0 | 0 | 0 | 0.01 | 0 | 0 |
| 2.85 | 0.12 | 0 | 7.89 | 0.39 | 3.28 | 0 | 0 | 2.15 | 0 | 0 | 0.03 | 0 | 0 | 0 | 0 |
| 2.95 | 0.32 | 0 | 6.24 | 0.23 | 4.11 | 0 | 0 | 0.76 | 0 | 0 | 0.07 | 0 | 0.01 | 0 | 0 |
| 3.05 | 0.64 | 0 | 4.47 | 0.13 | 3.84 | 0 | 0 | 0.25 | 0.04 | 0 | 0.32 | 0 | 0.01 | 0 | 0 |
| 3.15 | 1.20 | 0 | 2.65 | 0.09 | 3.39 | 0.02 | 0.01 | 0.18 | 0.15 | 0.01 | 0.95 | 0.01 | 0.01 | 0.04 | 0 |
| 3.25 | 1.49 | 0.01 | 1.81 | 0.07 | 2.53 | 0.02 | 0.03 | 0.13 | 0.67 | 0 | 1.93 | 0 | 0.02 | 0.10 | 0 |
| 3.35 | 1.86 | 0.04 | 1.11 | 0.04 | 2.00 | 0.04 | 0.05 | 0.15 | 2.19 | 0.04 | 2.85 | 0 | 0.05 | 0.29 | 0 |
| 3.45 | 2.10 | 0.06 | 0.70 | 0.02 | 1.51 | 0.15 | 0.13 | 0.25 | 3.60 | 0.11 | 3.39 | 0.08 | 0.04 | 0.67 | 0.01 |
| 3.55 | 2.10 | 0.22 | 0.38 | 0.03 | 0.91 | 0.39 | 0.25 | 0.24 | 4.95 | 0.19 | 3.52 | 0.31 | 0.08 | 1.27 | 0.03 |
| 3.65 | 2.13 | 0.42 | 0.24 | 0.03 | 0.55 | 0.83 | 0.41 | 0.39 | 5.19 | 0.50 | 2.84 | 0.59 | 0.20 | 1.84 | 0.10 |
| 3.75 | 1.95 | 0.74 | 0.12 | 0.02 | 0.41 | 1.40 | 0.56 | 0.56 | 5.07 | 1.21 | 2.03 | 1.26 | 0.29 | 2.84 | 0.11 |
| 3.85 | 1.90 | 1.28 | 0.06 | 0.02 | 0.24 | 2.36 | 0.57 | 0.74 | 4.20 | 2.01 | 1.14 | 2.16 | 0.58 | 3.68 | 0.36 |
| 3.95 | 1.73 | 1.82 | 0.04 | 0.04 | 0.13 | 2.87 | 0.77 | 0.77 | 3.25 | 3.73 | 0.62 | 3.28 | 0.77 | 4.19 | 0.76 |
| 4.05 | 1.64 | 2.29 | 0.02 | 0.05 | 0.14 | 3.96 | 0.90 | 1.03 | 2.38 | 5.04 | 0.36 | 4.02 | 0.92 | 4.42 | 1.13 |
| 4.15 | 1.50 | 2.39 | 0.02 | 0.09 | 0.11 | 4.53 | 0.97 | 1.12 | 1.65 | 6.02 | 0.13 | 4.37 | 1.17 | 4.14 | 1.53 |
| 4.25 | 1.21 | 2.35 | 0.05 | 0.14 | 0.18 | 5.14 | 0.81 | 1.24 | 1.09 | 6.07 | 0.05 | 4.06 | 1.52 | 3.80 | 1.93 |
| 4.35 | 1.11 | 2.07 | 0.07 | 0.27 | 0.22 | 5.24 | 0.68 | 1.27 | 0.65 | 5.28 | 0.05 | 3.34 | 1.67 | 2.88 | 1.71 |
| 4.45 | 0.95 | 1.57 | 0.13 | 0.39 | 0.31 | 4.55 | 0.53 | 1.27 | 0.32 | 4.38 | 0.04 | 2.36 | 1.67 | 2.36 | 1.90 |
| 4.55 | 0.87 | 1.25 | 0.23 | 0.59 | 0.43 | 3.65 | 0.33 | 1.15 | 0.24 | 3.15 | 0.07 | 1.57 | 1.48 | 1.84 | 1.39 |
| 4.65 | 0.94 | 0.93 | 0.34 | 0.85 | 0.51 | 2.68 | 0.25 | 0.83 | 0.14 | 2.02 | 0.24 | 0.83 | 1.31 | 1.20 | 0.92 |
| 4.75 | 0.95 | 0.75 | 0.49 | 1.05 | 0.59 | 1.61 | 0.16 | 0.79 | 0.07 | 1.06 | 0.44 | 0.47 | 1.02 | 0.77 | 0.66 |
| 4.85 | 1.11 | 0.66 | 0.79 | 1.21 | 0.62 | 0.95 | 0.08 | 0.59 | 0.07 | 0.68 | 0.91 | 0.22 | 0.84 | 0.52 | 0.39 |
| 4.95 | 1.42 | 0.52 | 1.03 | 1.45 | 0.61 | 0.48 | 0.02 | 0.40 | 0.10 | 0.32 | 1.19 | 0.10 | 0.54 | 0.28 | 0.24 |
| 5.05 | 1.71 | 0.41 | 1.34 | 1.56 | 0.60 | 0.29 | 0.01 | 0.29 | 0.17 | 0.13 | 1.39 | 0.04 | 0.50 | 0.16 | 0.10 |
| 5.15 | 1.85 | 0.29 | 1.58 | 1.69 | 0.64 | 0.15 | 0 | 0.22 | 0.30 | 0.09 | 1.35 | 0.02 | 0.64 | 0.08 | 0.08 |
| 5.25 | 1.92 | 0.20 | 1.83 | 1.68 | 0.67 | 0.07 | 0.01 | 0.14 | 0.47 | 0.02 | 1.16 | 0.04 | 0.74 | 0.05 | 0.03 |
| 5.35 | 1.87 | 0.12 | 2.03 | 1.83 | 0.80 | 0.04 | 0.03 | 0.20 | 0.77 | 0.01 | 0.91 | 0.09 | 0.97 | 0.04 | 0.07 |
| 5.45 | 1.72 | 0.10 | 2.06 | 1.77 | 0.90 | 0.01 | 0.07 | 0.24 | 1.11 | 0 | 0.63 | 0.25 | 1.04 | 0.06 | 0.12 |
| 5.55 | 1.47 | 0.09 | 2.07 | 1.79 | 1.08 | 0 | 0.19 | 0.35 | 1.38 | 0 | 0.45 | 0.54 | 1.33 | 0.11 | 0.23 |
| 5.65 | 1.22 | 0.14 | 1.90 | 1.69 | 1.16 | 0.01 | 0.38 | 0.61 | 1.67 | 0 | 0.27 | 0.94 | 1.56 | 0.22 | 0.42 |
| 5.75 | 0.93 | 0.25 | 1.70 | 1.57 | 1.17 | 0.02 | 0.68 | 0.82 | 1.75 | 0 | 0.20 | 1.24 | 1.66 | 0.41 | 0.59 |
| 5.85 | 0.65 | 0.43 | 1.37 | 1.29 | 1.15 | 0.03 | 1.05 | 1.08 | 1.82 | 0 | 0.12 | 1.63 | 1.53 | 0.70 | 1.00 |
| 5.95 | 0.46 | 0.69 | 1.03 | 1.08 | 1.09 | 0.05 | 1.45 | 1.42 | 1.68 | 0.01 | 0.15 | 1.72 | 1.36 | 1.00 | 1.09 |

At 650 K:

| r (Å) | F–F | F–Br | F–Rb | F–Ag | F–Cs | Br–Br | Br–Rb | Br–Ag | Br–Cs | Rb–Rb | Rb–Ag | Rb–Cs | Ag–Ag | Ag–Cs | Cs–Cs |
| --- | --- | --- | --- | --- | --- | --- | --- | --- | --- | --- | --- | --- | --- | --- | --- |
| 1.95 | 0 | 0 | 0 | 0.03 | 0 | 0 | 0 | 0 | 0 | 0 | 0 | 0 | 0 | 0 | 0 |
| 2.05 | 0 | 0 | 0 | 0.56 | 0 | 0 | 0 | 0 | 0 | 0 | 0 | 0 | 0 | 0 | 0 |
| 2.15 | 0 | 0 | 0 | 2.90 | 0 | 0 | 0 | 0 | 0 | 0 | 0 | 0 | 0 | 0 | 0 |
| 2.25 | 0 | 0 | 0.03 | 5.15 | 0 | 0 | 0 | 0.02 | 0 | 0 | 0 | 0 | 0 | 0 | 0 |
| 2.35 | 0 | 0 | 0.25 | 4.71 | 0 | 0 | 0 | 1.12 | 0 | 0 | 0 | 0 | 0 | 0 | 0 |
| 2.45 | 0 | 0 | 1.59 | 3.29 | 0.05 | 0 | 0 | 5.41 | 0 | 0 | 0 | 0 | 0 | 0 | 0 |
| 2.55 | 0 | 0 | 4.18 | 2.05 | 0.30 | 0 | 0 | 10.56 | 0 | 0 | 0 | 0 | 0 | 0 | 0 |
| 2.65 | 0.01 | 0 | 6.49 | 1.18 | 1.16 | 0 | 0 | 10.19 | 0 | 0 | 0 | 0 | 0 | 0 | 0 |
| 2.75 | 0.02 | 0 | 7.63 | 0.62 | 2.36 | 0 | 0 | 5.76 | 0 | 0 | 0 | 0 | 0 | 0 | 0 |
| 2.85 | 0.16 | 0 | 7.33 | 0.40 | 3.37 | 0 | 0 | 2.66 | 0 | 0 | 0.03 | 0 | 0 | 0 | 0 |
| 2.95 | 0.34 | 0 | 5.56 | 0.29 | 3.63 | 0 | 0 | 1.27 | 0 | 0 | 0.12 | 0 | 0 | 0 | 0 |
| 3.05 | 0.56 | 0 | 4.25 | 0.17 | 3.58 | 0 | 0 | 0.63 | 0.05 | 0 | 0.43 | 0 | 0.03 | 0.04 | 0 |
| 3.15 | 0.99 | 0.01 | 3.09 | 0.14 | 3.06 | 0 | 0.01 | 0.27 | 0.24 | 0 | 0.89 | 0 | 0.01 | 0.07 | 0 |
| 3.25 | 1.47 | 0.02 | 1.99 | 0.11 | 2.39 | 0.03 | 0.05 | 0.26 | 0.92 | 0.02 | 1.65 | 0.01 | 0.09 | 0.20 | 0 |
| 3.35 | 1.71 | 0.07 | 1.36 | 0.10 | 1.85 | 0.15 | 0.11 | 0.28 | 2.02 | 0.02 | 2.54 | 0.02 | 0.10 | 0.48 | 0 |
| 3.45 | 1.94 | 0.11 | 0.95 | 0.07 | 1.47 | 0.22 | 0.16 | 0.24 | 3.60 | 0.15 | 3.13 | 0.10 | 0.10 | 0.78 | 0 |
| 3.55 | 2.11 | 0.29 | 0.60 | 0.06 | 0.98 | 0.44 | 0.31 | 0.33 | 4.32 | 0.38 | 3.02 | 0.29 | 0.12 | 1.44 | 0.04 |
| 3.65 | 2.12 | 0.56 | 0.39 | 0.04 | 0.74 | 0.98 | 0.40 | 0.31 | 4.83 | 0.63 | 2.71 | 0.74 | 0.19 | 1.95 | 0.09 |
| 3.75 | 2.06 | 0.86 | 0.24 | 0.05 | 0.55 | 1.58 | 0.53 | 0.53 | 4.64 | 1.21 | 2.08 | 1.44 | 0.44 | 2.60 | 0.27 |
| 3.85 | 1.85 | 1.30 | 0.16 | 0.05 | 0.39 | 2.00 | 0.60 | 0.56 | 3.96 | 2.51 | 1.47 | 2.21 | 0.44 | 3.17 | 0.47 |
| 3.95 | 1.87 | 1.71 | 0.09 | 0.07 | 0.29 | 2.78 | 0.74 | 0.69 | 3.40 | 3.35 | 0.92 | 2.93 | 0.64 | 3.67 | 0.86 |
| 4.05 | 1.67 | 2.04 | 0.07 | 0.09 | 0.20 | 3.36 | 0.74 | 0.81 | 2.49 | 4.53 | 0.56 | 3.56 | 1.03 | 3.99 | 1.12 |
| 4.15 | 1.48 | 2.28 | 0.05 | 0.14 | 0.21 | 3.99 | 0.86 | 1.06 | 1.84 | 5.36 | 0.31 | 4.07 | 1.21 | 3.76 | 1.39 |
| 4.25 | 1.31 | 2.24 | 0.07 | 0.23 | 0.18 | 4.74 | 0.80 | 1.07 | 1.22 | 5.32 | 0.16 | 3.76 | 1.46 | 3.53 | 1.68 |
| 4.35 | 1.14 | 1.86 | 0.11 | 0.33 | 0.21 | 4.49 | 0.66 | 1.05 | 0.87 | 5.44 | 0.12 | 3.26 | 1.53 | 3.00 | 1.61 |
| 4.45 | 1.06 | 1.67 | 0.15 | 0.45 | 0.28 | 4.66 | 0.56 | 1.10 | 0.58 | 4.40 | 0.08 | 2.46 | 1.56 | 2.59 | 1.78 |
| 4.55 | 0.93 | 1.29 | 0.28 | 0.62 | 0.37 | 3.90 | 0.38 | 1.08 | 0.40 | 3.05 | 0.14 | 1.85 | 1.54 | 1.90 | 1.37 |
| 4.65 | 0.97 | 0.98 | 0.38 | 0.79 | 0.46 | 3.00 | 0.26 | 0.87 | 0.24 | 2.41 | 0.31 | 1.12 | 1.30 | 1.47 | 0.89 |
| 4.75 | 1.06 | 0.79 | 0.56 | 0.97 | 0.54 | 2.17 | 0.20 | 0.84 | 0.22 | 1.59 | 0.47 | 0.67 | 1.10 | 1.01 | 0.77 |
| 4.85 | 1.18 | 0.61 | 0.74 | 1.13 | 0.59 | 1.20 | 0.13 | 0.65 | 0.16 | 0.89 | 0.87 | 0.38 | 0.97 | 0.78 | 0.56 |
| 4.95 | 1.31 | 0.56 | 0.99 | 1.27 | 0.58 | 0.81 | 0.06 | 0.53 | 0.16 | 0.58 | 1.13 | 0.25 | 0.76 | 0.47 | 0.30 |
| 5.05 | 1.58 | 0.43 | 1.27 | 1.42 | 0.67 | 0.44 | 0.03 | 0.46 | 0.27 | 0.29 | 1.17 | 0.09 | 0.73 | 0.25 | 0.19 |
| 5.15 | 1.72 | 0.36 | 1.48 | 1.57 | 0.68 | 0.31 | 0.01 | 0.39 | 0.36 | 0.18 | 1.25 | 0.08 | 0.76 | 0.17 | 0.09 |
| 5.25 | 1.71 | 0.24 | 1.58 | 1.69 | 0.65 | 0.16 | 0.02 | 0.32 | 0.54 | 0.07 | 1.08 | 0.09 | 0.86 | 0.13 | 0.06 |
| 5.35 | 1.77 | 0.22 | 1.80 | 1.69 | 0.72 | 0.09 | 0.05 | 0.30 | 0.77 | 0.02 | 0.86 | 0.21 | 0.75 | 0.12 | 0.09 |
| 5.45 | 1.60 | 0.18 | 1.82 | 1.75 | 0.87 | 0.06 | 0.12 | 0.37 | 1.00 | 0.01 | 0.65 | 0.33 | 1.01 | 0.11 | 0.16 |
| 5.55 | 1.46 | 0.15 | 1.88 | 1.74 | 1.03 | 0.03 | 0.21 | 0.42 | 1.30 | 0.02 | 0.49 | 0.55 | 1.18 | 0.18 | 0.26 |
| 5.65 | 1.24 | 0.21 | 1.83 | 1.62 | 1.07 | 0.01 | 0.43 | 0.66 | 1.50 | 0 | 0.38 | 0.88 | 1.29 | 0.31 | 0.46 |
| 5.75 | 1.01 | 0.37 | 1.67 | 1.56 | 1.11 | 0.02 | 0.70 | 0.80 | 1.57 | 0 | 0.24 | 1.16 | 1.26 | 0.43 | 0.60 |
| 5.85 | 0.80 | 0.49 | 1.44 | 1.32 | 1.11 | 0.03 | 1.06 | 0.98 | 1.54 | 0.01 | 0.22 | 1.36 | 1.36 | 0.65 | 0.89 |
| 5.95 | 0.58 | 0.73 | 1.18 | 1.23 | 1.18 | 0.05 | 1.41 | 1.24 | 1.50 | 0 | 0.22 | 1.54 | 1.35 | 0.84 | 1.06 |

At 775 K:

| r (Å) | F–F | F–Br | F–Rb | F–Ag | F–Cs | Br–Br | Br–Rb | Br–Ag | Br–Cs | Rb–Rb | Rb–Ag | Rb–Cs | Ag–Ag | Ag–Cs | Cs–Cs |
| --- | --- | --- | --- | --- | --- | --- | --- | --- | --- | --- | --- | --- | --- | --- | --- |
| 1.85 | 0 | 0 | 0 | 0.01 | 0 | 0 | 0 | 0 | 0 | 0 | 0 | 0 | 0 | 0 | 0 |
| 1.95 | 0 | 0 | 0 | 0.07 | 0 | 0 | 0 | 0 | 0 | 0 | 0 | 0 | 0 | 0 | 0 |
| 2.05 | 0 | 0 | 0 | 0.91 | 0 | 0 | 0 | 0 | 0 | 0 | 0 | 0 | 0 | 0 | 0 |
| 2.15 | 0 | 0 | 0 | 3.03 | 0 | 0 | 0 | 0 | 0 | 0 | 0 | 0 | 0 | 0 | 0 |
| 2.25 | 0 | 0 | 0.04 | 4.82 | 0 | 0 | 0 | 0.09 | 0 | 0 | 0 | 0 | 0 | 0 | 0 |
| 2.35 | 0 | 0 | 0.51 | 3.87 | 0.01 | 0 | 0 | 1.18 | 0 | 0 | 0 | 0 | 0 | 0 | 0 |
| 2.45 | 0 | 0 | 2.03 | 3.07 | 0.12 | 0 | 0 | 6.04 | 0 | 0 | 0 | 0 | 0 | 0 | 0 |
| 2.55 | 0 | 0 | 4.22 | 1.92 | 0.71 | 0 | 0 | 10.11 | 0 | 0 | 0 | 0 | 0 | 0 | 0 |
| 2.65 | 0.02 | 0 | 6.41 | 1.23 | 1.49 | 0 | 0 | 9.06 | 0 | 0 | 0 | 0 | 0 | 0 | 0 |
| 2.75 | 0.06 | 0 | 6.86 | 0.75 | 2.64 | 0 | 0 | 6.07 | 0 | 0 | 0.01 | 0 | 0 | 0 | 0 |
| 2.85 | 0.17 | 0 | 6.31 | 0.49 | 3.20 | 0 | 0 | 3.23 | 0 | 0 | 0.10 | 0 | 0 | 0 | 0 |
| 2.95 | 0.30 | 0 | 5.29 | 0.29 | 3.40 | 0 | 0 | 1.64 | 0 | 0 | 0.21 | 0 | 0.01 | 0 | 0 |
| 3.05 | 0.61 | 0 | 4.14 | 0.26 | 3.14 | 0 | 0.01 | 0.93 | 0.09 | 0.01 | 0.55 | 0 | 0.04 | 0.02 | 0 |
| 3.15 | 0.98 | 0.01 | 3.06 | 0.23 | 2.71 | 0.02 | 0.04 | 0.55 | 0.33 | 0 | 1.06 | 0.01 | 0 | 0.16 | 0 |
| 3.25 | 1.27 | 0.04 | 2.23 | 0.14 | 2.22 | 0.04 | 0.11 | 0.41 | 1.04 | 0.03 | 1.76 | 0.05 | 0.06 | 0.30 | 0 |
| 3.35 | 1.68 | 0.12 | 1.61 | 0.13 | 1.77 | 0.11 | 0.24 | 0.40 | 2.15 | 0.08 | 2.08 | 0.09 | 0.10 | 0.51 | 0 |
| 3.45 | 1.79 | 0.24 | 1.16 | 0.09 | 1.37 | 0.27 | 0.30 | 0.40 | 3.32 | 0.18 | 2.56 | 0.25 | 0.14 | 0.96 | 0.05 |
| 3.55 | 1.91 | 0.40 | 0.76 | 0.10 | 1.08 | 0.53 | 0.38 | 0.32 | 3.99 | 0.46 | 2.76 | 0.53 | 0.17 | 1.40 | 0.09 |
| 3.65 | 2.16 | 0.57 | 0.58 | 0.09 | 0.91 | 0.91 | 0.51 | 0.44 | 4.46 | 0.79 | 2.44 | 1.06 | 0.33 | 1.91 | 0.19 |
| 3.75 | 1.97 | 1.01 | 0.41 | 0.10 | 0.67 | 1.47 | 0.52 | 0.49 | 4.17 | 1.33 | 1.98 | 1.55 | 0.34 | 2.64 | 0.30 |
| 3.85 | 2.04 | 1.32 | 0.30 | 0.10 | 0.52 | 1.99 | 0.69 | 0.53 | 3.71 | 2.36 | 1.39 | 2.30 | 0.51 | 3.00 | 0.55 |
| 3.95 | 1.83 | 1.65 | 0.18 | 0.11 | 0.37 | 2.57 | 0.72 | 0.62 | 3.16 | 3.01 | 1.07 | 2.74 | 0.70 | 3.19 | 0.78 |
| 4.05 | 1.64 | 1.86 | 0.16 | 0.16 | 0.37 | 3.17 | 0.77 | 0.80 | 2.61 | 3.96 | 0.79 | 3.20 | 0.80 | 3.69 | 1.09 |
| 4.15 | 1.47 | 2.12 | 0.12 | 0.19 | 0.30 | 3.41 | 0.71 | 0.84 | 1.91 | 4.54 | 0.58 | 3.60 | 1.21 | 3.41 | 1.17 |
| 4.25 | 1.36 | 2.13 | 0.15 | 0.25 | 0.30 | 4.27 | 0.70 | 0.80 | 1.49 | 4.91 | 0.36 | 3.18 | 1.19 | 3.08 | 1.46 |
| 4.35 | 1.21 | 1.88 | 0.20 | 0.33 | 0.26 | 4.07 | 0.53 | 0.88 | 1.08 | 4.38 | 0.24 | 2.91 | 1.59 | 2.82 | 1.52 |
| 4.45 | 1.07 | 1.73 | 0.21 | 0.44 | 0.37 | 4.11 | 0.53 | 0.92 | 0.90 | 4.13 | 0.23 | 2.41 | 1.47 | 2.56 | 1.50 |
| 4.55 | 1.06 | 1.35 | 0.31 | 0.54 | 0.37 | 3.70 | 0.37 | 0.89 | 0.62 | 3.38 | 0.24 | 1.92 | 1.57 | 1.98 | 1.21 |
| 4.65 | 1.02 | 0.95 | 0.37 | 0.73 | 0.44 | 3.37 | 0.30 | 0.91 | 0.40 | 2.61 | 0.35 | 1.41 | 1.39 | 1.60 | 1.12 |
| 4.75 | 1.09 | 0.81 | 0.55 | 0.92 | 0.48 | 2.40 | 0.22 | 0.78 | 0.31 | 2.16 | 0.52 | 0.98 | 1.42 | 1.28 | 0.78 |
| 4.85 | 1.19 | 0.68 | 0.65 | 1.09 | 0.51 | 1.78 | 0.12 | 0.69 | 0.29 | 1.48 | 0.72 | 0.58 | 1.35 | 0.97 | 0.60 |
| 4.95 | 1.34 | 0.53 | 0.88 | 1.22 | 0.54 | 1.28 | 0.07 | 0.65 | 0.24 | 0.93 | 1.01 | 0.43 | 1.27 | 0.67 | 0.40 |
| 5.05 | 1.40 | 0.45 | 1.10 | 1.36 | 0.54 | 0.76 | 0.06 | 0.59 | 0.33 | 0.65 | 1.00 | 0.24 | 0.98 | 0.53 | 0.30 |
| 5.15 | 1.55 | 0.35 | 1.21 | 1.46 | 0.59 | 0.49 | 0.03 | 0.46 | 0.41 | 0.39 | 1.07 | 0.23 | 0.84 | 0.31 | 0.29 |
| 5.25 | 1.57 | 0.32 | 1.42 | 1.57 | 0.71 | 0.30 | 0.07 | 0.45 | 0.55 | 0.20 | 0.86 | 0.19 | 0.89 | 0.32 | 0.23 |
| 5.35 | 1.60 | 0.27 | 1.60 | 1.60 | 0.71 | 0.22 | 0.11 | 0.43 | 0.73 | 0.15 | 0.76 | 0.29 | 0.85 | 0.23 | 0.18 |
| 5.45 | 1.50 | 0.21 | 1.65 | 1.65 | 0.80 | 0.10 | 0.21 | 0.50 | 0.89 | 0.08 | 0.69 | 0.45 | 1.07 | 0.26 | 0.28 |
| 5.55 | 1.39 | 0.27 | 1.66 | 1.71 | 0.94 | 0.05 | 0.36 | 0.51 | 1.05 | 0.03 | 0.59 | 0.66 | 0.91 | 0.31 | 0.26 |
| 5.65 | 1.32 | 0.31 | 1.63 | 1.67 | 1.03 | 0.07 | 0.48 | 0.62 | 1.26 | 0.04 | 0.44 | 0.85 | 1.00 | 0.42 | 0.42 |
| 5.75 | 1.04 | 0.42 | 1.70 | 1.58 | 1.14 | 0.03 | 0.75 | 0.77 | 1.35 | 0.03 | 0.35 | 1.05 | 1.12 | 0.55 | 0.63 |
| 5.85 | 0.88 | 0.57 | 1.55 | 1.51 | 1.11 | 0.06 | 1.07 | 0.95 | 1.31 | 0.01 | 0.35 | 1.25 | 1.10 | 0.72 | 0.84 |
| 5.95 | 0.73 | 0.71 | 1.27 | 1.32 | 1.20 | 0.06 | 1.33 | 1.09 | 1.45 | 0.02 | 0.33 | 1.25 | 1.12 | 0.86 | 1.05 |

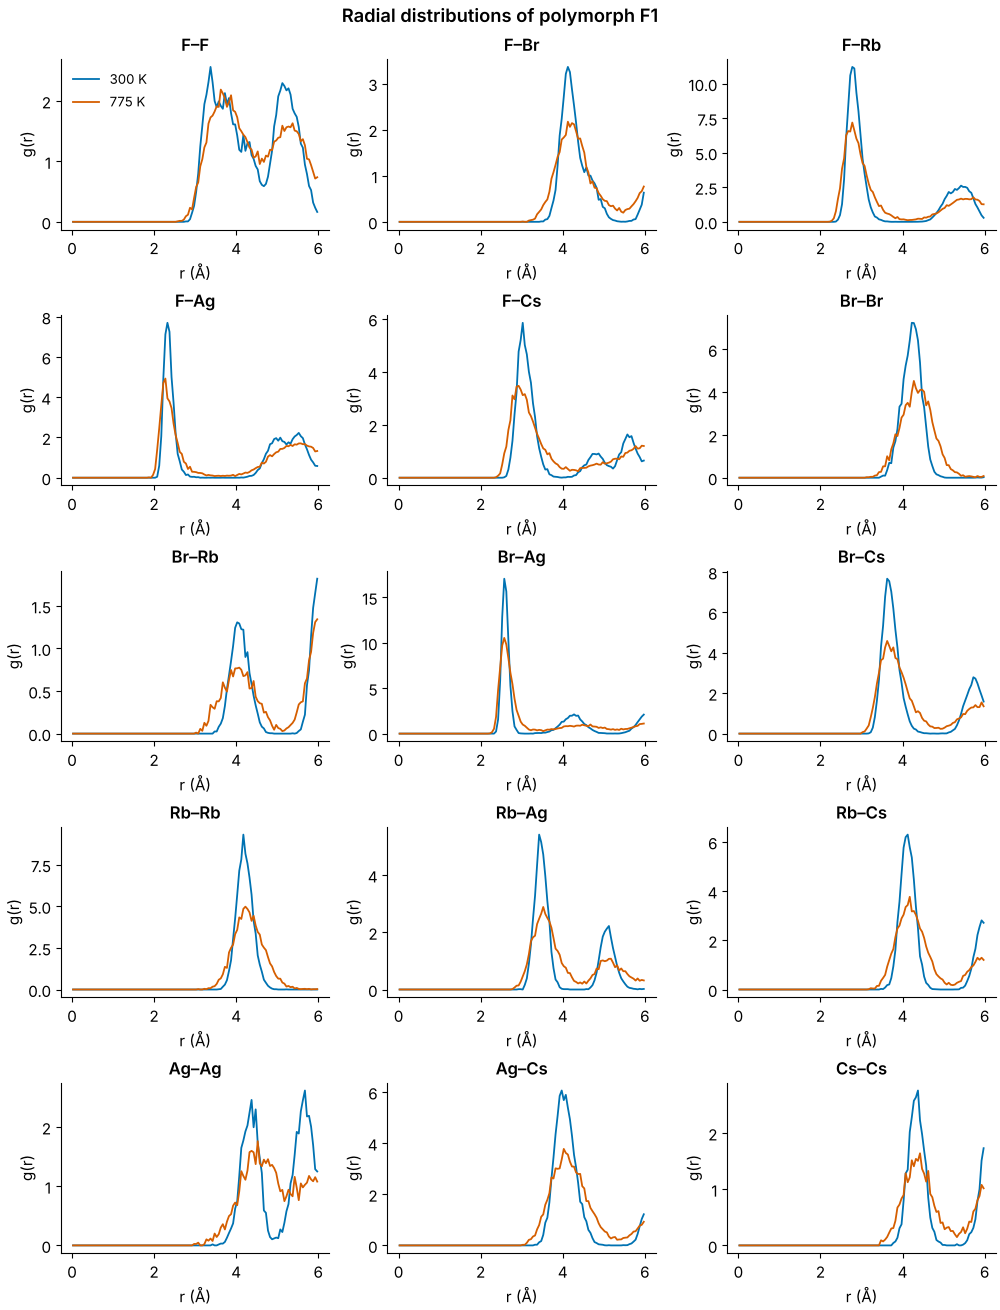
The radial distribution of each pair of elements in polymorph F1, at 300 and 775 K.

The number of neighbours is the integral of 4πr²ρ g(r) out to the minimum after the first peak, on the finer steps. A peak under 0.8 doesn't count, and a pair is left out unless g(r), smoothed, then falls to under 1 and under 0.6 of the peak within the range gathered.

| T (K) | Pair | Peak (Å) | Height | Minimum (Å) | Of the second round the first | Of the first round the second |
| --- | --- | --- | --- | --- | --- | --- |
| 300 | F–F | 3.38 | 2.6 | 4.70 | 5.97 | 5.97 |
| 425 | F–F | 3.43 | 2.2 | 4.65 | 5.77 | 5.77 |
| 550 | F–F | 3.43 | 2.2 | 4.60 | 5.56 | 5.56 |
| 650 | F–F | 3.73 | 2.2 | 4.60 | 5.51 | 5.51 |
| 300 | F–Br | 4.12 | 3.4 | 5.50 | 3.00 | 6.00 |
| 425 | F–Br | 4.23 | 2.8 | 5.55 | 3.00 | 6.00 |
| 550 | F–Br | 4.23 | 2.4 | 5.55 | 3.00 | 6.00 |
| 650 | F–Br | 4.12 | 2.3 | 5.55 | 3.00 | 5.99 |
| 775 | F–Br | 4.12 | 2.2 | 5.50 | 2.96 | 5.93 |
| 300 | F–Rb | 2.78 | 11.2 | 4.00 | 3.00 | 6.00 |
| 425 | F–Rb | 2.78 | 9.8 | 4.15 | 3.00 | 6.00 |
| 550 | F–Rb | 2.73 | 8.9 | 4.10 | 3.00 | 6.00 |
| 650 | F–Rb | 2.78 | 7.8 | 4.15 | 3.00 | 6.01 |
| 775 | F–Rb | 2.78 | 7.2 | 4.20 | 3.00 | 6.01 |
| 300 | F–Ag | 2.33 | 7.7 | 3.85 | 1.00 | 2.00 |
| 425 | F–Ag | 2.27 | 6.1 | 3.70 | 1.00 | 2.00 |
| 550 | F–Ag | 2.33 | 5.9 | 3.80 | 1.00 | 1.99 |
| 650 | F–Ag | 2.33 | 5.3 | 3.65 | 0.98 | 1.96 |
| 775 | F–Ag | 2.27 | 4.9 | 3.65 | 0.96 | 1.91 |
| 300 | F–Cs | 3.03 | 5.9 | 4.00 | 2.00 | 4.00 |
| 425 | F–Cs | 2.98 | 4.5 | 4.15 | 2.01 | 4.02 |
| 550 | F–Cs | 2.98 | 4.3 | 4.10 | 2.00 | 4.00 |
| 650 | F–Cs | 3.03 | 3.9 | 4.30 | 2.05 | 4.09 |
| 775 | F–Cs | 2.93 | 3.5 | 4.30 | 2.06 | 4.13 |
| 300 | Br–Br | 4.23 | 7.2 | 5.20 | 6.00 | 6.00 |
| 425 | Br–Br | 4.28 | 6.0 | 5.40 | 6.00 | 6.00 |
| 550 | Br–Br | 4.33 | 5.5 | 5.60 | 6.00 | 6.00 |
| 650 | Br–Br | 4.28 | 4.9 | 5.70 | 6.00 | 6.00 |
| 775 | Br–Br | 4.28 | 4.5 | 5.80 | 6.00 | 6.00 |
| 300 | Br–Rb | 4.03 | 1.3 | 5.05 | 1.00 | 1.00 |
| 425 | Br–Rb | 4.08 | 1.1 | 5.20 | 1.00 | 1.00 |
| 550 | Br–Rb | 4.17 | 1.0 | 5.20 | 1.00 | 1.00 |
| 650 | Br–Rb | 4.17 | 0.9 | 5.20 | 1.00 | 1.00 |
| 300 | Br–Ag | 2.58 | 17.0 | 3.20 | 2.00 | 2.00 |
| 425 | Br–Ag | 2.58 | 13.7 | 3.30 | 2.01 | 2.01 |
| 550 | Br–Ag | 2.58 | 12.3 | 3.30 | 2.03 | 2.03 |
| 650 | Br–Ag | 2.58 | 11.0 | 3.45 | 2.09 | 2.09 |
| 775 | Br–Ag | 2.58 | 10.5 | 3.55 | 2.18 | 2.18 |
| 300 | Br–Cs | 3.62 | 7.7 | 4.85 | 4.00 | 4.00 |
| 425 | Br–Cs | 3.68 | 6.8 | 4.75 | 4.00 | 4.00 |
| 550 | Br–Cs | 3.62 | 5.3 | 4.85 | 4.01 | 4.01 |
| 650 | Br–Cs | 3.68 | 5.0 | 4.90 | 4.01 | 4.01 |
| 775 | Br–Cs | 3.62 | 4.6 | 4.95 | 4.02 | 4.02 |
| 300 | Rb–Rb | 4.17 | 9.3 | 5.40 | 6.00 | 6.00 |
| 425 | Rb–Rb | 4.17 | 7.1 | 5.40 | 6.00 | 6.00 |
| 550 | Rb–Rb | 4.28 | 6.1 | 5.60 | 6.00 | 6.00 |
| 650 | Rb–Rb | 4.28 | 5.6 | 5.75 | 6.00 | 6.00 |
| 300 | Rb–Ag | 3.43 | 5.4 | 4.30 | 2.00 | 2.00 |
| 425 | Rb–Ag | 3.48 | 4.3 | 4.40 | 2.00 | 2.00 |
| 550 | Rb–Ag | 3.53 | 3.8 | 4.40 | 2.00 | 2.00 |
| 650 | Rb–Ag | 3.48 | 3.2 | 4.45 | 1.99 | 1.99 |
| 775 | Rb–Ag | 3.53 | 2.9 | 4.50 | 1.98 | 1.98 |
| 300 | Rb–Cs | 4.12 | 6.3 | 5.05 | 4.00 | 4.00 |
| 425 | Rb–Cs | 4.12 | 5.3 | 5.10 | 4.00 | 4.00 |
| 550 | Rb–Cs | 4.17 | 4.5 | 5.20 | 4.00 | 4.00 |
| 650 | Rb–Cs | 4.17 | 4.2 | 5.15 | 3.99 | 3.99 |
| 775 | Rb–Cs | 4.17 | 3.8 | 5.25 | 4.02 | 4.02 |
| 300 | Ag–Ag | 4.38 | 2.5 | 4.95 | 2.01 | 2.01 |
| 425 | Ag–Ag | 4.33 | 2.2 | 5.05 | 2.10 | 2.10 |
| 550 | Ag–Ag | 4.38 | 1.9 | 5.05 | 2.20 | 2.20 |
| 650 | Ag–Ag | 4.42 | 1.7 | 5.05 | 2.24 | 2.24 |
| 775 | Ag–Ag | 4.53 | 1.8 | 5.20 | 2.67 | 2.67 |
| 300 | Ag–Cs | 3.98 | 6.1 | 5.30 | 5.00 | 5.00 |
| 425 | Ag–Cs | 4.08 | 5.1 | 5.35 | 5.00 | 5.00 |
| 550 | Ag–Cs | 3.98 | 4.5 | 5.40 | 5.01 | 5.01 |
| 650 | Ag–Cs | 4.08 | 4.0 | 5.40 | 5.00 | 5.00 |
| 775 | Ag–Cs | 4.03 | 3.8 | 5.40 | 4.97 | 4.97 |
| 300 | Cs–Cs | 4.38 | 2.8 | 5.20 | 2.00 | 2.00 |
| 425 | Cs–Cs | 4.33 | 2.2 | 5.25 | 2.00 | 2.00 |
| 550 | Cs–Cs | 4.28 | 1.9 | 5.25 | 2.00 | 2.00 |
| 650 | Cs–Cs | 4.48 | 1.9 | 5.25 | 1.99 | 1.99 |
| 775 | Cs–Cs | 4.42 | 1.6 | 5.35 | 2.02 | 2.02 |

### Vibrational spectra

Each element's spectrum is the power of the Fourier transform of its velocities, in overlapping windows of 4 ps, with the frequencies corrected for the time step. For comparison the 864 harmonic modes of the same box were found at 0 K by finite displacements, up to 10.1 THz, and none is imaginary beyond 0.3i THz. The difference between the two is from expansion and anharmonic motion.

The spectrum of F in 1/THz, smoothed by a Gaussian of σ = 0.15 THz, up to 11.4 THz and without the empty rows:

| THz | Harmonic | 300 K | 425 K | 550 K | 650 K | 775 K |
| --- | --- | --- | --- | --- | --- | --- |
| 0.12 | 0.002 | 0.001 | 0.001 | 0.002 | 0.003 | 0.003 |
| 0.38 | 0.002 | 0.004 | 0.006 | 0.007 | 0.010 | 0.010 |
| 0.62 | 0.008 | 0.012 | 0.013 | 0.017 | 0.019 | 0.022 |
| 0.88 | 0.016 | 0.020 | 0.022 | 0.027 | 0.028 | 0.033 |
| 1.12 | 0.027 | 0.027 | 0.029 | 0.033 | 0.035 | 0.041 |
| 1.38 | 0.027 | 0.031 | 0.034 | 0.039 | 0.041 | 0.049 |
| 1.62 | 0.026 | 0.037 | 0.040 | 0.046 | 0.049 | 0.057 |
| 1.88 | 0.038 | 0.042 | 0.047 | 0.053 | 0.057 | 0.067 |
| 2.12 | 0.032 | 0.041 | 0.053 | 0.060 | 0.069 | 0.080 |
| 2.38 | 0.020 | 0.045 | 0.062 | 0.072 | 0.084 | 0.094 |
| 2.62 | 0.016 | 0.060 | 0.080 | 0.090 | 0.101 | 0.111 |
| 2.88 | 0.030 | 0.083 | 0.107 | 0.116 | 0.124 | 0.132 |
| 3.12 | 0.039 | 0.122 | 0.144 | 0.149 | 0.149 | 0.159 |
| 3.38 | 0.095 | 0.189 | 0.192 | 0.184 | 0.174 | 0.181 |
| 3.62 | 0.225 | 0.257 | 0.222 | 0.212 | 0.195 | 0.191 |
| 3.88 | 0.510 | 0.266 | 0.223 | 0.217 | 0.205 | 0.195 |
| 4.12 | 0.352 | 0.232 | 0.212 | 0.204 | 0.205 | 0.192 |
| 4.38 | 0.226 | 0.207 | 0.202 | 0.195 | 0.203 | 0.191 |
| 4.62 | 0.211 | 0.198 | 0.198 | 0.189 | 0.195 | 0.190 |
| 4.88 | 0.165 | 0.194 | 0.191 | 0.181 | 0.184 | 0.181 |
| 5.12 | 0.208 | 0.182 | 0.177 | 0.175 | 0.173 | 0.167 |
| 5.38 | 0.197 | 0.163 | 0.166 | 0.166 | 0.159 | 0.155 |
| 5.62 | 0.140 | 0.139 | 0.151 | 0.152 | 0.147 | 0.143 |
| 5.88 | 0.061 | 0.120 | 0.131 | 0.138 | 0.133 | 0.130 |
| 6.12 | 0.040 | 0.111 | 0.114 | 0.124 | 0.119 | 0.117 |
| 6.38 | 0.014 | 0.102 | 0.106 | 0.108 | 0.109 | 0.104 |
| 6.62 | 0.049 | 0.094 | 0.100 | 0.098 | 0.099 | 0.093 |
| 6.88 | 0.126 | 0.089 | 0.092 | 0.093 | 0.089 | 0.084 |
| 7.12 | 0.064 | 0.087 | 0.085 | 0.086 | 0.082 | 0.079 |
| 7.38 | 0.136 | 0.089 | 0.079 | 0.080 | 0.078 | 0.075 |
| 7.62 | 0.166 | 0.088 | 0.075 | 0.075 | 0.074 | 0.072 |
| 7.88 | 0.068 | 0.084 | 0.074 | 0.072 | 0.069 | 0.068 |
| 8.12 | 0.024 | 0.084 | 0.075 | 0.068 | 0.066 | 0.063 |
| 8.38 | 0.134 | 0.084 | 0.073 | 0.065 | 0.062 | 0.057 |
| 8.62 | 0.219 | 0.080 | 0.068 | 0.061 | 0.056 | 0.051 |
| 8.88 | 0.163 | 0.069 | 0.061 | 0.055 | 0.050 | 0.047 |
| 9.12 | 0.085 | 0.057 | 0.051 | 0.046 | 0.043 | 0.042 |
| 9.38 | 0.022 | 0.045 | 0.041 | 0.039 | 0.038 | 0.037 |
| 9.62 | 0.003 | 0.035 | 0.034 | 0.033 | 0.033 | 0.033 |
| 9.88 | 0.004 | 0.027 | 0.028 | 0.027 | 0.028 | 0.027 |
| 10.12 | 0.007 | 0.021 | 0.024 | 0.023 | 0.023 | 0.023 |
| 10.38 | 0.001 | 0.016 | 0.020 | 0.019 | 0.020 | 0.020 |
| 10.62 | 0.000 | 0.012 | 0.015 | 0.016 | 0.017 | 0.017 |
| 10.88 | 0.000 | 0.009 | 0.012 | 0.013 | 0.014 | 0.014 |
| 11.12 | 0.000 | 0.007 | 0.010 | 0.011 | 0.011 | 0.012 |
| 11.38 | 0.000 | 0.006 | 0.008 | 0.009 | 0.010 | 0.010 |

The spectrum of Br in 1/THz, smoothed by a Gaussian of σ = 0.15 THz, up to 11.4 THz and without the empty rows:

| THz | Harmonic | 300 K | 425 K | 550 K | 650 K | 775 K |
| --- | --- | --- | --- | --- | --- | --- |
| 0.12 | 0.007 | 0.004 | 0.006 | 0.008 | 0.013 | 0.013 |
| 0.38 | 0.007 | 0.030 | 0.037 | 0.040 | 0.055 | 0.055 |
| 0.62 | 0.062 | 0.103 | 0.116 | 0.123 | 0.137 | 0.151 |
| 0.88 | 0.178 | 0.235 | 0.247 | 0.260 | 0.247 | 0.280 |
| 1.12 | 0.460 | 0.388 | 0.374 | 0.363 | 0.335 | 0.349 |
| 1.38 | 0.510 | 0.430 | 0.385 | 0.363 | 0.355 | 0.334 |
| 1.62 | 0.346 | 0.352 | 0.320 | 0.328 | 0.328 | 0.302 |
| 1.88 | 0.277 | 0.272 | 0.257 | 0.276 | 0.275 | 0.258 |
| 2.12 | 0.210 | 0.188 | 0.187 | 0.199 | 0.207 | 0.205 |
| 2.38 | 0.071 | 0.110 | 0.132 | 0.142 | 0.153 | 0.166 |
| 2.62 | 0.025 | 0.086 | 0.109 | 0.117 | 0.126 | 0.140 |
| 2.88 | 0.046 | 0.085 | 0.098 | 0.106 | 0.114 | 0.126 |
| 3.12 | 0.067 | 0.071 | 0.086 | 0.099 | 0.112 | 0.122 |
| 3.38 | 0.023 | 0.064 | 0.090 | 0.105 | 0.122 | 0.124 |
| 3.62 | 0.007 | 0.088 | 0.115 | 0.123 | 0.138 | 0.131 |
| 3.88 | 0.092 | 0.138 | 0.150 | 0.140 | 0.147 | 0.137 |
| 4.12 | 0.243 | 0.169 | 0.165 | 0.154 | 0.149 | 0.142 |
| 4.38 | 0.206 | 0.159 | 0.170 | 0.166 | 0.161 | 0.153 |
| 4.62 | 0.127 | 0.162 | 0.194 | 0.188 | 0.176 | 0.164 |
| 4.88 | 0.092 | 0.218 | 0.219 | 0.198 | 0.172 | 0.159 |
| 5.12 | 0.265 | 0.252 | 0.197 | 0.162 | 0.138 | 0.131 |
| 5.38 | 0.436 | 0.185 | 0.128 | 0.105 | 0.095 | 0.091 |
| 5.62 | 0.202 | 0.084 | 0.066 | 0.063 | 0.061 | 0.061 |
| 5.88 | 0.021 | 0.036 | 0.035 | 0.040 | 0.038 | 0.043 |
| 6.12 | 0.004 | 0.020 | 0.022 | 0.026 | 0.026 | 0.031 |
| 6.38 | 0.001 | 0.013 | 0.016 | 0.018 | 0.020 | 0.022 |
| 6.62 | 0.000 | 0.009 | 0.012 | 0.013 | 0.015 | 0.017 |
| 6.88 | 0.000 | 0.006 | 0.009 | 0.010 | 0.012 | 0.013 |
| 7.12 | 0.000 | 0.005 | 0.007 | 0.008 | 0.010 | 0.010 |
| 7.38 | 0.001 | 0.004 | 0.006 | 0.007 | 0.008 | 0.009 |
| 7.62 | 0.001 | 0.003 | 0.005 | 0.006 | 0.007 | 0.007 |
| 7.88 | 0.001 | 0.003 | 0.004 | 0.005 | 0.006 | 0.006 |
| 8.12 | 0.000 | 0.003 | 0.004 | 0.005 | 0.005 | 0.006 |
| 8.38 | 0.001 | 0.003 | 0.004 | 0.004 | 0.005 | 0.005 |
| 8.62 | 0.002 | 0.003 | 0.004 | 0.004 | 0.004 | 0.004 |
| 8.88 | 0.001 | 0.003 | 0.003 | 0.003 | 0.003 | 0.004 |
| 9.12 | 0.001 | 0.002 | 0.003 | 0.003 | 0.003 | 0.003 |
| 9.38 | 0.000 | 0.002 | 0.002 | 0.002 | 0.002 | 0.003 |
| 9.62 | 0.000 | 0.002 | 0.002 | 0.002 | 0.002 | 0.002 |
| 9.88 | 0.000 | 0.001 | 0.001 | 0.002 | 0.002 | 0.002 |
| 10.12 | 0.000 | 0.001 | 0.001 | 0.001 | 0.001 | 0.001 |
| 10.38 | 0.000 | 0.001 | 0.001 | 0.001 | 0.001 | 0.001 |
| 10.62 | 0.000 | 0.000 | 0.001 | 0.001 | 0.001 | 0.001 |
| 10.88 | 0.000 | 0.000 | 0.001 | 0.001 | 0.001 | 0.001 |
| 11.12 | 0.000 | 0.000 | 0.000 | 0.000 | 0.001 | 0.001 |
| 11.38 | 0.000 | 0.000 | 0.000 | 0.000 | 0.000 | 0.001 |

The spectrum of Rb in 1/THz, smoothed by a Gaussian of σ = 0.15 THz, up to 11.4 THz and without the empty rows:

| THz | Harmonic | 300 K | 425 K | 550 K | 650 K | 775 K |
| --- | --- | --- | --- | --- | --- | --- |
| 0.12 | 0.009 | 0.003 | 0.005 | 0.007 | 0.013 | 0.012 |
| 0.38 | 0.008 | 0.018 | 0.024 | 0.029 | 0.045 | 0.043 |
| 0.62 | 0.036 | 0.053 | 0.062 | 0.077 | 0.094 | 0.103 |
| 0.88 | 0.077 | 0.093 | 0.107 | 0.132 | 0.143 | 0.171 |
| 1.12 | 0.117 | 0.124 | 0.146 | 0.174 | 0.191 | 0.232 |
| 1.38 | 0.101 | 0.174 | 0.200 | 0.245 | 0.266 | 0.315 |
| 1.62 | 0.153 | 0.277 | 0.297 | 0.356 | 0.365 | 0.397 |
| 1.88 | 0.336 | 0.380 | 0.397 | 0.420 | 0.417 | 0.425 |
| 2.12 | 0.431 | 0.408 | 0.434 | 0.423 | 0.431 | 0.419 |
| 2.38 | 0.396 | 0.411 | 0.453 | 0.443 | 0.448 | 0.405 |
| 2.62 | 0.359 | 0.492 | 0.498 | 0.456 | 0.426 | 0.372 |
| 2.88 | 0.660 | 0.540 | 0.466 | 0.387 | 0.345 | 0.299 |
| 3.12 | 0.649 | 0.393 | 0.310 | 0.255 | 0.228 | 0.202 |
| 3.38 | 0.228 | 0.193 | 0.158 | 0.141 | 0.128 | 0.125 |
| 3.62 | 0.060 | 0.093 | 0.088 | 0.085 | 0.078 | 0.081 |
| 3.88 | 0.111 | 0.061 | 0.058 | 0.059 | 0.055 | 0.059 |
| 4.12 | 0.072 | 0.045 | 0.043 | 0.044 | 0.043 | 0.047 |
| 4.38 | 0.025 | 0.036 | 0.035 | 0.035 | 0.037 | 0.039 |
| 4.62 | 0.026 | 0.030 | 0.030 | 0.030 | 0.033 | 0.034 |
| 4.88 | 0.023 | 0.027 | 0.027 | 0.027 | 0.029 | 0.029 |
| 5.12 | 0.023 | 0.023 | 0.022 | 0.024 | 0.025 | 0.025 |
| 5.38 | 0.025 | 0.019 | 0.019 | 0.021 | 0.020 | 0.021 |
| 5.62 | 0.016 | 0.015 | 0.016 | 0.017 | 0.016 | 0.018 |
| 5.88 | 0.008 | 0.012 | 0.013 | 0.014 | 0.015 | 0.015 |
| 6.12 | 0.004 | 0.010 | 0.011 | 0.012 | 0.013 | 0.013 |
| 6.38 | 0.001 | 0.008 | 0.010 | 0.010 | 0.011 | 0.011 |
| 6.62 | 0.003 | 0.007 | 0.008 | 0.009 | 0.010 | 0.009 |
| 6.88 | 0.004 | 0.006 | 0.007 | 0.007 | 0.008 | 0.008 |
| 7.12 | 0.001 | 0.005 | 0.006 | 0.007 | 0.007 | 0.007 |
| 7.38 | 0.003 | 0.005 | 0.005 | 0.006 | 0.006 | 0.006 |
| 7.62 | 0.005 | 0.004 | 0.005 | 0.005 | 0.006 | 0.005 |
| 7.88 | 0.003 | 0.004 | 0.004 | 0.004 | 0.005 | 0.005 |
| 8.12 | 0.001 | 0.003 | 0.004 | 0.004 | 0.004 | 0.004 |
| 8.38 | 0.004 | 0.003 | 0.004 | 0.003 | 0.004 | 0.004 |
| 8.62 | 0.005 | 0.003 | 0.003 | 0.003 | 0.003 | 0.003 |
| 8.88 | 0.004 | 0.002 | 0.003 | 0.003 | 0.003 | 0.003 |
| 9.12 | 0.002 | 0.002 | 0.002 | 0.002 | 0.003 | 0.003 |
| 9.38 | 0.000 | 0.002 | 0.002 | 0.002 | 0.002 | 0.002 |
| 9.62 | 0.000 | 0.001 | 0.002 | 0.002 | 0.002 | 0.002 |
| 9.88 | 0.000 | 0.001 | 0.001 | 0.002 | 0.002 | 0.002 |
| 10.12 | 0.001 | 0.001 | 0.001 | 0.001 | 0.001 | 0.002 |
| 10.38 | 0.000 | 0.001 | 0.001 | 0.001 | 0.001 | 0.001 |
| 10.62 | 0.000 | 0.001 | 0.001 | 0.001 | 0.001 | 0.001 |
| 10.88 | 0.000 | 0.001 | 0.001 | 0.001 | 0.001 | 0.001 |
| 11.12 | 0.000 | 0.000 | 0.001 | 0.001 | 0.001 | 0.001 |
| 11.38 | 0.000 | 0.000 | 0.001 | 0.001 | 0.001 | 0.001 |

The spectrum of Ag in 1/THz, smoothed by a Gaussian of σ = 0.15 THz, up to 11.4 THz and without the empty rows:

| THz | Harmonic | 300 K | 425 K | 550 K | 650 K | 775 K |
| --- | --- | --- | --- | --- | --- | --- |
| 0.12 | 0.011 | 0.007 | 0.014 | 0.021 | 0.040 | 0.051 |
| 0.38 | 0.015 | 0.046 | 0.066 | 0.087 | 0.139 | 0.170 |
| 0.62 | 0.086 | 0.162 | 0.200 | 0.246 | 0.314 | 0.362 |
| 0.88 | 0.256 | 0.359 | 0.427 | 0.469 | 0.487 | 0.510 |
| 1.12 | 0.613 | 0.572 | 0.600 | 0.589 | 0.541 | 0.517 |
| 1.38 | 0.729 | 0.609 | 0.554 | 0.512 | 0.458 | 0.420 |
| 1.62 | 0.451 | 0.455 | 0.389 | 0.363 | 0.334 | 0.306 |
| 1.88 | 0.301 | 0.291 | 0.251 | 0.237 | 0.228 | 0.213 |
| 2.12 | 0.199 | 0.169 | 0.151 | 0.144 | 0.148 | 0.151 |
| 2.38 | 0.083 | 0.090 | 0.096 | 0.099 | 0.107 | 0.117 |
| 2.62 | 0.036 | 0.068 | 0.081 | 0.087 | 0.094 | 0.101 |
| 2.88 | 0.057 | 0.076 | 0.081 | 0.084 | 0.091 | 0.096 |
| 3.12 | 0.070 | 0.071 | 0.075 | 0.082 | 0.089 | 0.094 |
| 3.38 | 0.026 | 0.059 | 0.074 | 0.085 | 0.090 | 0.089 |
| 3.62 | 0.007 | 0.072 | 0.090 | 0.096 | 0.096 | 0.087 |
| 3.88 | 0.073 | 0.109 | 0.114 | 0.105 | 0.098 | 0.085 |
| 4.12 | 0.193 | 0.130 | 0.120 | 0.104 | 0.090 | 0.081 |
| 4.38 | 0.168 | 0.115 | 0.107 | 0.094 | 0.083 | 0.075 |
| 4.62 | 0.124 | 0.096 | 0.096 | 0.086 | 0.078 | 0.070 |
| 4.88 | 0.062 | 0.098 | 0.088 | 0.080 | 0.069 | 0.063 |
| 5.12 | 0.118 | 0.095 | 0.072 | 0.065 | 0.055 | 0.053 |
| 5.38 | 0.149 | 0.066 | 0.048 | 0.045 | 0.042 | 0.040 |
| 5.62 | 0.060 | 0.033 | 0.029 | 0.030 | 0.030 | 0.030 |
| 5.88 | 0.006 | 0.017 | 0.019 | 0.022 | 0.021 | 0.024 |
| 6.12 | 0.002 | 0.012 | 0.014 | 0.016 | 0.016 | 0.019 |
| 6.38 | 0.000 | 0.009 | 0.011 | 0.012 | 0.013 | 0.015 |
| 6.62 | 0.003 | 0.008 | 0.009 | 0.010 | 0.011 | 0.012 |
| 6.88 | 0.009 | 0.007 | 0.008 | 0.009 | 0.010 | 0.011 |
| 7.12 | 0.004 | 0.007 | 0.008 | 0.008 | 0.009 | 0.010 |
| 7.38 | 0.009 | 0.007 | 0.007 | 0.008 | 0.009 | 0.009 |
| 7.62 | 0.011 | 0.007 | 0.007 | 0.008 | 0.008 | 0.009 |
| 7.88 | 0.004 | 0.007 | 0.007 | 0.008 | 0.008 | 0.009 |
| 8.12 | 0.002 | 0.007 | 0.008 | 0.008 | 0.008 | 0.009 |
| 8.38 | 0.010 | 0.008 | 0.008 | 0.008 | 0.008 | 0.008 |
| 8.62 | 0.018 | 0.008 | 0.008 | 0.008 | 0.008 | 0.008 |
| 8.88 | 0.014 | 0.008 | 0.007 | 0.007 | 0.007 | 0.007 |
| 9.12 | 0.007 | 0.007 | 0.007 | 0.006 | 0.006 | 0.006 |
| 9.38 | 0.002 | 0.006 | 0.006 | 0.006 | 0.005 | 0.006 |
| 9.62 | 0.000 | 0.005 | 0.005 | 0.005 | 0.005 | 0.005 |
| 9.88 | 0.000 | 0.004 | 0.004 | 0.004 | 0.004 | 0.005 |
| 10.12 | 0.001 | 0.003 | 0.003 | 0.004 | 0.004 | 0.004 |
| 10.38 | 0.000 | 0.002 | 0.003 | 0.003 | 0.003 | 0.004 |
| 10.62 | 0.000 | 0.002 | 0.002 | 0.002 | 0.003 | 0.003 |
| 10.88 | 0.000 | 0.001 | 0.002 | 0.002 | 0.002 | 0.003 |
| 11.12 | 0.000 | 0.001 | 0.002 | 0.002 | 0.002 | 0.002 |
| 11.38 | 0.000 | 0.001 | 0.001 | 0.001 | 0.002 | 0.002 |

The spectrum of Cs in 1/THz, smoothed by a Gaussian of σ = 0.15 THz, up to 11.4 THz and without the empty rows:

| THz | Harmonic | 300 K | 425 K | 550 K | 650 K | 775 K |
| --- | --- | --- | --- | --- | --- | --- |
| 0.12 | 0.013 | 0.006 | 0.010 | 0.014 | 0.025 | 0.027 |
| 0.38 | 0.014 | 0.039 | 0.054 | 0.064 | 0.094 | 0.100 |
| 0.62 | 0.079 | 0.124 | 0.155 | 0.178 | 0.209 | 0.241 |
| 0.88 | 0.172 | 0.244 | 0.314 | 0.339 | 0.351 | 0.417 |
| 1.12 | 0.344 | 0.390 | 0.483 | 0.491 | 0.496 | 0.557 |
| 1.38 | 0.447 | 0.585 | 0.624 | 0.619 | 0.623 | 0.600 |
| 1.62 | 0.669 | 0.794 | 0.718 | 0.689 | 0.661 | 0.568 |
| 1.88 | 1.074 | 0.765 | 0.627 | 0.576 | 0.529 | 0.464 |
| 2.12 | 0.706 | 0.461 | 0.382 | 0.356 | 0.333 | 0.315 |
| 2.38 | 0.203 | 0.196 | 0.199 | 0.206 | 0.203 | 0.201 |
| 2.62 | 0.040 | 0.105 | 0.125 | 0.136 | 0.135 | 0.135 |
| 2.88 | 0.076 | 0.092 | 0.094 | 0.095 | 0.093 | 0.094 |
| 3.12 | 0.081 | 0.065 | 0.060 | 0.060 | 0.060 | 0.063 |
| 3.38 | 0.019 | 0.033 | 0.034 | 0.037 | 0.036 | 0.041 |
| 3.62 | 0.004 | 0.018 | 0.020 | 0.025 | 0.024 | 0.029 |
| 3.88 | 0.008 | 0.013 | 0.015 | 0.018 | 0.018 | 0.022 |
| 4.12 | 0.008 | 0.010 | 0.012 | 0.014 | 0.014 | 0.017 |
| 4.38 | 0.005 | 0.008 | 0.009 | 0.010 | 0.012 | 0.014 |
| 4.62 | 0.004 | 0.006 | 0.008 | 0.008 | 0.010 | 0.012 |
| 4.88 | 0.003 | 0.005 | 0.007 | 0.007 | 0.008 | 0.010 |
| 5.12 | 0.003 | 0.005 | 0.006 | 0.006 | 0.007 | 0.008 |
| 5.38 | 0.004 | 0.004 | 0.005 | 0.006 | 0.007 | 0.007 |
| 5.62 | 0.003 | 0.004 | 0.004 | 0.005 | 0.006 | 0.006 |
| 5.88 | 0.002 | 0.003 | 0.004 | 0.005 | 0.005 | 0.006 |
| 6.12 | 0.002 | 0.003 | 0.004 | 0.004 | 0.004 | 0.005 |
| 6.38 | 0.001 | 0.002 | 0.003 | 0.003 | 0.004 | 0.004 |
| 6.62 | 0.000 | 0.002 | 0.003 | 0.003 | 0.003 | 0.003 |
| 6.88 | 0.000 | 0.002 | 0.002 | 0.002 | 0.003 | 0.003 |
| 7.12 | 0.000 | 0.001 | 0.002 | 0.002 | 0.002 | 0.003 |
| 7.38 | 0.000 | 0.001 | 0.001 | 0.002 | 0.002 | 0.002 |
| 7.62 | 0.001 | 0.001 | 0.001 | 0.001 | 0.002 | 0.002 |
| 7.88 | 0.001 | 0.001 | 0.001 | 0.001 | 0.001 | 0.002 |
| 8.12 | 0.000 | 0.001 | 0.001 | 0.001 | 0.001 | 0.001 |
| 8.38 | 0.000 | 0.001 | 0.001 | 0.001 | 0.001 | 0.001 |
| 8.62 | 0.001 | 0.001 | 0.001 | 0.001 | 0.001 | 0.001 |
| 8.88 | 0.001 | 0.000 | 0.001 | 0.001 | 0.001 | 0.001 |
| 9.12 | 0.000 | 0.000 | 0.000 | 0.001 | 0.001 | 0.001 |
| 9.38 | 0.000 | 0.000 | 0.000 | 0.000 | 0.001 | 0.001 |
| 9.62 | 0.000 | 0.000 | 0.000 | 0.000 | 0.000 | 0.001 |

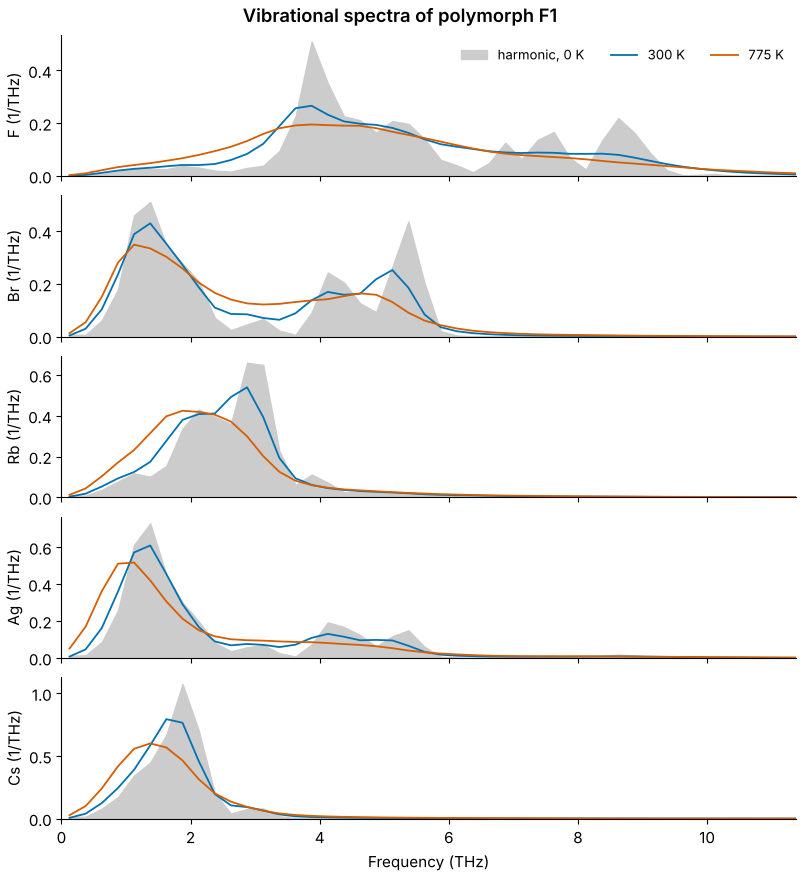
Each element's vibrational spectrum in polymorph F1, from its velocities at 300 and 775 K, over the harmonic spectrum of the same box at 0 K (grey). Each curve has an area of 1.

Each element's mean frequency is the first moment of its spectrum before smoothing, from 0.2 THz to a quarter above the highest harmonic mode. Broad tails count in it, so it can rise while the peaks fall. The table has it in THz, with the error from the scatter between parts of the run, and its change from the harmonic one.

| Element | Harmonic | 300 K | 425 K | 550 K | 650 K | 775 K |
| --- | --- | --- | --- | --- | --- | --- |
| F | 5.44 | 5.32 ± 0.02 (−2.3%) | 5.25 ± 0.04 (−3.4%) | 5.19 ± 0.01 (−4.6%) | 5.14 ± 0.03 (−5.5%) | 5.06 ± 0.02 (−7.0%) |
| Br | 2.99 | 2.90 ± 0.03 (−3.0%) | 2.89 ± 0.03 (−3.3%) | 2.85 ± 0.03 (−4.6%) | 2.83 ± 0.04 (−5.5%) | 2.81 ± 0.02 (−6.1%) |
| Rb | 2.68 | 2.59 ± 0.01 (−3.4%) | 2.54 ± 0.01 (−5.5%) | 2.47 ± 0.02 (−8.1%) | 2.43 ± 0.01 (−9.5%) | 2.38 ± 0.01 (−11.3%) |
| Ag | 2.43 | 2.35 ± 0.03 (−3.4%) | 2.31 ± 0.04 (−5.1%) | 2.27 ± 0.01 (−7.0%) | 2.21 ± 0.04 (−9.4%) | 2.18 ± 0.02 (−10.6%) |
| Cs | 1.80 | 1.76 ± 0.01 (−1.9%) | 1.72 ± 0.01 (−4.0%) | 1.72 ± 0.01 (−4.0%) | 1.70 ± 0.01 (−5.3%) | 1.69 ± 0.01 (−5.9%) |

## Ion migration in CsRbAgBrF2, polymorph F1

Barriers to a vacancy's hops by the climbing-image nudged elastic band, and its diffusion by molecular dynamics, in a learned interatomic potential that is given the cell's charge. It asks whether any ion moves easily enough to conduct. Only single vacancies are followed. Interstitials, the cost of making a vacancy, its trapping by dopants, grain boundaries and electronic conduction are left out, and the nuclei are classical. Runs with vacancies were made only for F, which needn't be the most mobile ion. One hop of F was checked in DFT.

Polymorph F1 has several orderings. Only S1 was run, and it stands for orderings that have 97% of the weight at 300 K. No run is long enough for the orderings to come to equilibrium, so each keeps the one that it began with unless atoms are seen to move.

### The cell

The hops below are between the numbered atoms of the cell as the potential relaxed it.

Relaxed again in the learned potential, the cell has 12 atoms, with a = 4.311, b = 6.598 and c = 10.506 Å, α = 90.0°, β = 90.0° and γ = 90.0°. Its volume is 24.898 Å³ per atom, 0.1% less than in r²SCAN+rVV10. This is the smallest cell with its shortest edges, and all directions below refer to it.

(This table is printed above, under “Molecular dynamics of CsRbAgBrF2, polymorph F1”.)

### Hops of an Ag vacancy

Taking out one Ag ion leaves a cell of charge -1, by the nominal charges, and that was given to the potential. The box was 3×2×2 cells, with 144 sites and a width of 12.9 Å. All energies are differences at one charge. In Pmmn the cell's 2 Ag sites are of 1 kind, with 2 distinct hops of up to 6.5 Å. All were calculated. A longer hop, or a way through another element's sites, can be easier, so the barriers below are upper bounds in that respect.

For each hop both ends were relaxed, and a band of seven images between them was relaxed with its highest image climbing to the saddle, until no nudged force was over 0.03 eV/Å. Each band follows, with the moving ion's fractional coordinates. Energies are measured from the lowest point of all the bands, which is the vacancy's lowest form and can lie between two sites. A band can settle on a ridge or fail to converge, so those that failed, and those within 0.25 eV of the highest crossing, were tried twice more from other starts. The lowest is kept.

Hop 1 takes the ion from the site of atom 9 in cell [−1 0 0] to that of atom 9. At the highest image its neighbours are F at 2.31, F at 2.35, Br at 2.44, Rb at 2.95, Cs at 3.03, F at 3.69 Å.

| Path (Å) | x | y | z | Energy (eV) |
| --- | --- | --- | --- | --- |
| 0.00 | -0.977 | -0.001 | 0.682 | 0.000 |
| 0.78 | -0.910 | 0.028 | 0.687 | 0.108 |
| 1.57 | -0.810 | 0.073 | 0.687 | 0.479 |
| 2.36 | -0.668 | 0.106 | 0.697 | 1.023 |
| 3.17 | -0.506 | 0.124 | 0.709 | 1.310 |
| 3.98 | -0.342 | 0.107 | 0.698 | 1.065 |
| 4.78 | -0.198 | 0.074 | 0.689 | 0.510 |
| 5.58 | -0.092 | 0.030 | 0.687 | 0.118 |
| 6.36 | -0.021 | 0.000 | 0.683 | 0.000 |

Hop 2 takes the ion from the site of atom 10 in cell [−1 −1 0] to that of atom 9. At the highest image its neighbours are Br at 2.44, Br at 2.44, Cs at 3.35, Br at 3.35, Cs at 3.35, Br at 3.36 Å. The tries that converged had saddles at 0.664, 0.667 and 0.667 eV.

| Path (Å) | x | y | z | Energy (eV) |
| --- | --- | --- | --- | --- |
| 0.00 | -0.506 | -0.499 | 0.310 | 0.000 |
| 0.92 | -0.494 | -0.404 | 0.346 | 0.115 |
| 1.84 | -0.465 | -0.315 | 0.394 | 0.183 |
| 2.76 | -0.397 | -0.289 | 0.453 | 0.469 |
| 3.68 | -0.250 | -0.250 | 0.501 | 0.664 |
| 4.59 | -0.104 | -0.211 | 0.547 | 0.468 |
| 5.51 | -0.035 | -0.186 | 0.606 | 0.183 |
| 6.44 | -0.005 | -0.098 | 0.653 | 0.116 |
| 7.38 | 0.005 | -0.002 | 0.690 | 0.002 |

A hop's forward barrier is its saddle less its start, and its backward one the saddle less its end. The last column is the furthest that any other atom ends from where it began, which is large when the hop rearranges its surroundings.

| Hop | Length (Å) | Start (eV) | Saddle (eV) | End (eV) | Forward (eV) | Back (eV) | Steps | Others move (Å) |
| --- | --- | --- | --- | --- | --- | --- | --- | --- |
| 1 | 4.31 | 0.000 | 1.310 | 0.000 | 1.310 | 1.310 | 69 | 0.35 |
| 2 | 5.61 | 0.000 | 0.664 | 0.002 | 0.664 | 0.662 | 57 | 0.25 |

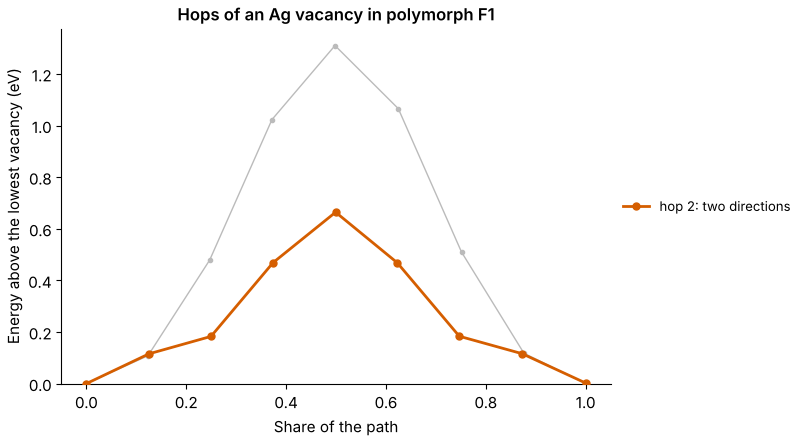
The energy along 2 hops of an Ag vacancy in polymorph F1, with a point for each image of the band. The coloured ones are those that first open a way across the crystal.

The ends also give a vacancy's energy on each kind of site. Where the lowest and highest differ, the vacancy can relax in more than one way.

| Atoms | Lowest end (eV) | Highest end (eV) |
| --- | --- | --- |
| 9 and 10 | 0.000 | 0.002 |

An easy hop may only rattle a vacancy between two sites. So the hops and their copies under the symmetry were added in order of their saddles, until they joined a site to its own image in another cell. That saddle, measured from the lowest vacancy, is the barrier to crossing the crystal.

| Crosses | Barrier (eV) | Set by hop |
| --- | --- | --- |
| within the (0 0 1) planes | 0.664 | 2 |

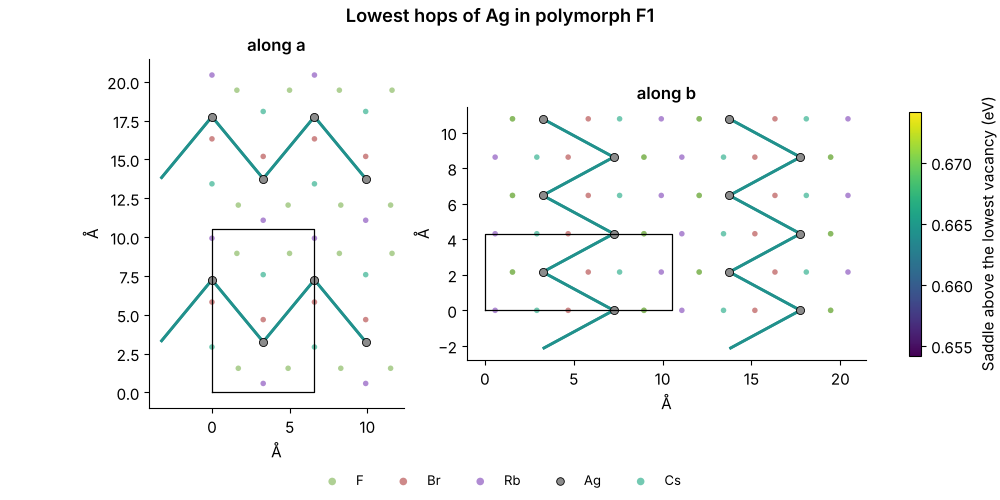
The Ag sites of polymorph F1 (outlined) and the hops between them whose saddles lie at most 0.66 eV above the lowest vacancy, drawn as straight lines and coloured by that height. They cross the crystal within the (0 0 1) planes. The black outline is the smallest cell (a, b, c = 4.31, 6.60, 10.51 Å; α, β, γ = 90°, 90°, 90°), whose axes needn't be the conventional cell's. Hops that overlap in projection may lie at different depths.

A vacancy's strain and charge reach its images, so the limiting hop was found again in 4×3×2 cells (288 sites, 17.2 Å wide). The largest of the changes in a hop's forward barrier, its backward barrier and its saddle's height above the band's lowest point is taken as the error, or 0.01 eV if it's less.

| Hop | The band's energies in the larger box (eV) | Forward and back there (eV) | In the first box (eV) |
| --- | --- | --- | --- |
| 2 | 0.000, 0.118, 0.178, 0.455, 0.637, 0.454, 0.181, 0.118, 0.000 | 0.637, 0.637 | 0.664, 0.662 |

An Ag vacancy crosses the crystal within the (0 0 1) planes over 0.66 ± 0.03 eV. The error is the change in the limiting hop's own barrier in a larger box,
  though a way in more directions may need an earlier row's hop too, and share its error. It leaves out any change in that hop's height above the lowest vacancy, and the potential's own error. No chain of the hops tried crosses it in the third direction.

With no vacancies put in, no diffusion of Ag through the framework was resolved in 40 ps at up to 775 K.

### Hops of an F vacancy

Taking out one F ion leaves a cell of charge +1, by the nominal charges, and that was given to the potential. The box was 3×2×2 cells, with 144 sites and a width of 12.9 Å. All energies are differences at one charge. In Pmmn the cell's 4 F sites are of 1 kind, with 7 distinct hops of up to 6.5 Å. All were calculated. A longer hop, or a way through another element's sites, can be easier, so the barriers below are upper bounds in that respect.

For each hop both ends were relaxed, and a band of seven images between them was relaxed with its highest image climbing to the saddle, until no nudged force was over 0.03 eV/Å. Each band follows, with the moving ion's fractional coordinates. Energies are measured from the lowest point of all the bands, which is the vacancy's lowest form and can lie between two sites. A band can settle on a ridge or fail to converge, so those that failed, and those within 0.25 eV of the highest crossing, were tried twice more from other starts. The lowest is kept.

Hop 1 takes the ion from the site of atom 2 in cell [0 1 0] to that of atom 1. At the highest image its neighbours are Ag at 2.22, Rb at 2.61, Rb at 2.61, Rb at 3.77, Rb at 3.90, F at 3.95 Å. The tries that converged had saddles at 0.275, 0.273 and 0.274 eV.

| Path (Å) | x | y | z | Energy (eV) |
| --- | --- | --- | --- | --- |
| 0.00 | 0.000 | 1.227 | 0.849 | 0.000 |
| 0.51 | -0.001 | 1.200 | 0.859 | 0.026 |
| 1.02 | -0.001 | 1.151 | 0.870 | 0.093 |
| 1.55 | -0.001 | 1.083 | 0.876 | 0.206 |
| 2.09 | -0.001 | 1.009 | 0.877 | 0.273 |
| 2.61 | -0.001 | 0.936 | 0.876 | 0.234 |
| 3.14 | -0.001 | 0.865 | 0.872 | 0.120 |
| 3.69 | -0.001 | 0.808 | 0.861 | 0.036 |
| 4.24 | -0.001 | 0.774 | 0.849 | 0.001 |

Hop 2 takes the ion from the site of atom 4 in cell [0 −1 0] to that of atom 3. At the highest image its neighbours are Rb at 2.54, Cs at 2.74, Cs at 2.75, Rb at 4.08, Rb at 4.08, Rb at 4.12 Å. The tries that converged had saddles at 0.358, 0.359 and 0.358 eV.

| Path (Å) | x | y | z | Energy (eV) |
| --- | --- | --- | --- | --- |
| 0.00 | 0.501 | -0.225 | 0.154 | 0.000 |
| 0.50 | 0.501 | -0.197 | 0.154 | 0.074 |
| 1.01 | 0.501 | -0.144 | 0.150 | 0.187 |
| 1.54 | 0.501 | -0.073 | 0.152 | 0.303 |
| 2.07 | 0.501 | 0.004 | 0.153 | 0.358 |
| 2.61 | 0.501 | 0.081 | 0.151 | 0.297 |
| 3.15 | 0.502 | 0.154 | 0.148 | 0.184 |
| 3.70 | 0.501 | 0.204 | 0.152 | 0.084 |
| 4.27 | 0.500 | 0.226 | 0.154 | 0.001 |

Hop 3 takes the ion from the site of atom 4 in cell [−1 0 1] to that of atom 1. At the highest image its neighbours are Rb at 2.51, Rb at 2.52, Cs at 2.90, Rb at 3.42, F at 3.47, F at 3.53 Å. The tries that converged had saddles at 0.338, 0.338 and 0.339 eV.

| Path (Å) | x | y | z | Energy (eV) |
| --- | --- | --- | --- | --- |
| 0.00 | -0.481 | 0.740 | 1.135 | 0.002 |
| 0.65 | -0.465 | 0.737 | 1.123 | 0.072 |
| 1.30 | -0.443 | 0.743 | 1.096 | 0.141 |
| 1.97 | -0.415 | 0.718 | 1.047 | 0.241 |
| 2.65 | -0.391 | 0.687 | 0.991 | 0.273 |
| 3.33 | -0.275 | 0.714 | 0.960 | 0.338 |
| 4.16 | -0.128 | 0.747 | 0.926 | 0.216 |
| 5.00 | -0.052 | 0.757 | 0.886 | 0.103 |
| 5.83 | -0.019 | 0.760 | 0.865 | 0.000 |

Hop 4 takes the ion from the site of atom 1 in cell [−1 0 0] to that of atom 1. At the highest image its neighbours are Rb at 2.52, Rb at 2.58, Cs at 2.64, F at 3.06, Rb at 3.18, F at 3.32 Å.

| Path (Å) | x | y | z | Energy (eV) |
| --- | --- | --- | --- | --- |
| 0.00 | -0.999 | 0.759 | 0.851 | 0.002 |
| 1.35 | -0.898 | 0.744 | 0.861 | 0.205 |
| 2.69 | -0.658 | 0.682 | 0.895 | 0.588 |
| 3.56 | -0.506 | 0.651 | 0.908 | 0.533 |
| 4.41 | -0.378 | 0.670 | 0.901 | 0.580 |
| 5.25 | -0.223 | 0.710 | 0.877 | 0.473 |
| 6.07 | -0.078 | 0.746 | 0.860 | 0.174 |
| 6.88 | -0.017 | 0.769 | 0.850 | 0.008 |
| 7.68 | 0.000 | 0.759 | 0.851 | 0.001 |

Hop 5 takes the ion from the site of atom 3 in cell [−1 1 1] to that of atom 1. At the highest image its neighbours are Rb at 2.50, Rb at 2.60, Cs at 2.67, Rb at 2.94, F at 2.99, F at 3.14 Å.

| Path (Å) | x | y | z | Energy (eV) |
| --- | --- | --- | --- | --- |
| 0.00 | -0.504 | 1.258 | 1.145 | 0.002 |
| 0.98 | -0.419 | 1.246 | 1.132 | 0.153 |
| 1.95 | -0.279 | 1.192 | 1.102 | 0.602 |
| 2.91 | -0.118 | 1.132 | 1.068 | 0.790 |
| 3.87 | -0.046 | 1.033 | 1.046 | 0.825 |
| 4.89 | -0.013 | 0.914 | 1.016 | 0.706 |
| 5.90 | 0.003 | 0.834 | 0.949 | 0.518 |
| 6.91 | 0.008 | 0.793 | 0.879 | 0.140 |
| 7.91 | 0.002 | 0.756 | 0.851 | 0.002 |

Hop 6 takes the ion from the site of atom 2 in cell [−1 1 0] to that of atom 1. At the highest image its neighbours are Ag at 2.27, Ag at 2.34, Rb at 2.45, F at 3.00, Br at 3.08, F at 3.12 Å.

| Path (Å) | x | y | z | Energy (eV) |
| --- | --- | --- | --- | --- |
| 0.00 | -1.008 | 1.249 | 0.853 | 0.002 |
| 1.04 | -0.888 | 1.239 | 0.832 | 0.231 |
| 2.08 | -0.723 | 1.199 | 0.797 | 0.916 |
| 3.13 | -0.567 | 1.126 | 0.782 | 1.319 |
| 4.19 | -0.477 | 1.011 | 0.790 | 1.495 |
| 5.17 | -0.383 | 0.898 | 0.805 | 1.257 |
| 6.14 | -0.243 | 0.825 | 0.835 | 0.724 |
| 7.12 | -0.099 | 0.779 | 0.851 | 0.174 |
| 8.10 | 0.006 | 0.751 | 0.853 | 0.000 |

Hop 7 takes the ion from the site of atom 4 in cell [−1 −1 0] to that of atom 3. At the highest image its neighbours are Rb at 2.57, Rb at 2.58, Cs at 2.58, Rb at 3.05, Rb at 3.10, F at 3.11 Å.

| Path (Å) | x | y | z | Energy (eV) |
| --- | --- | --- | --- | --- |
| 0.00 | -0.504 | -0.256 | 0.150 | 0.001 |
| 0.93 | -0.387 | -0.231 | 0.141 | 0.234 |
| 1.88 | -0.248 | -0.175 | 0.112 | 0.727 |
| 2.84 | -0.085 | -0.106 | 0.082 | 0.903 |
| 3.81 | 0.001 | -0.002 | 0.075 | 0.978 |
| 4.77 | 0.082 | 0.105 | 0.082 | 0.905 |
| 5.73 | 0.245 | 0.174 | 0.111 | 0.735 |
| 6.68 | 0.385 | 0.230 | 0.140 | 0.243 |
| 7.62 | 0.504 | 0.257 | 0.149 | 0.002 |

A hop's forward barrier is its saddle less its start, and its backward one the saddle less its end. The last column is the furthest that any other atom ends from where it began, which is large when the hop rearranges its surroundings.

| Hop | Length (Å) | Start (eV) | Saddle (eV) | End (eV) | Forward (eV) | Back (eV) | Steps | Others move (Å) |
| --- | --- | --- | --- | --- | --- | --- | --- | --- |
| 1 | 3.21 | 0.000 | 0.273 | 0.001 | 0.273 | 0.272 | 47 | 1.72 |
| 2 | 3.39 | 0.000 | 0.358 | 0.001 | 0.357 | 0.356 | 53 | 1.10 |
| 3 | 3.78 | 0.002 | 0.338 | 0.000 | 0.336 | 0.337 | 57 | 1.08 |
| 4 | 4.31 | 0.002 | 0.588 | 0.001 | 0.587 | 0.587 | 318 | 0.95 |
| 5 | 5.02 | 0.002 | 0.825 | 0.002 | 0.823 | 0.823 | 48 | 0.98 |
| 6 | 5.37 | 0.002 | 1.495 | 0.000 | 1.493 | 1.495 | 73 | 1.07 |
| 7 | 5.48 | 0.001 | 0.978 | 0.002 | 0.976 | 0.976 | 38 | 0.97 |

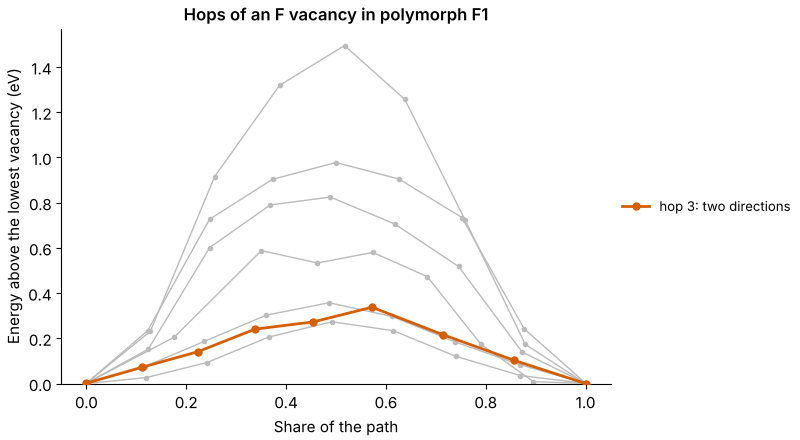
The energy along 7 hops of an F vacancy in polymorph F1, with a point for each image of the band. The coloured ones are those that first open a way across the crystal.

The ends also give a vacancy's energy on each kind of site. Where the lowest and highest differ, the vacancy can relax in more than one way.

| Atoms | Lowest end (eV) | Highest end (eV) |
| --- | --- | --- |
| 1, 2, 3 and 4 | 0.000 | 0.002 |

An easy hop may only rattle a vacancy between two sites. So the hops and their copies under the symmetry were added in order of their saddles, until they joined a site to its own image in another cell. That saddle, measured from the lowest vacancy, is the barrier to crossing the crystal.

| Crosses | Barrier (eV) | Set by hop |
| --- | --- | --- |
| within the (0 0 1) planes | 0.338 | 3 |

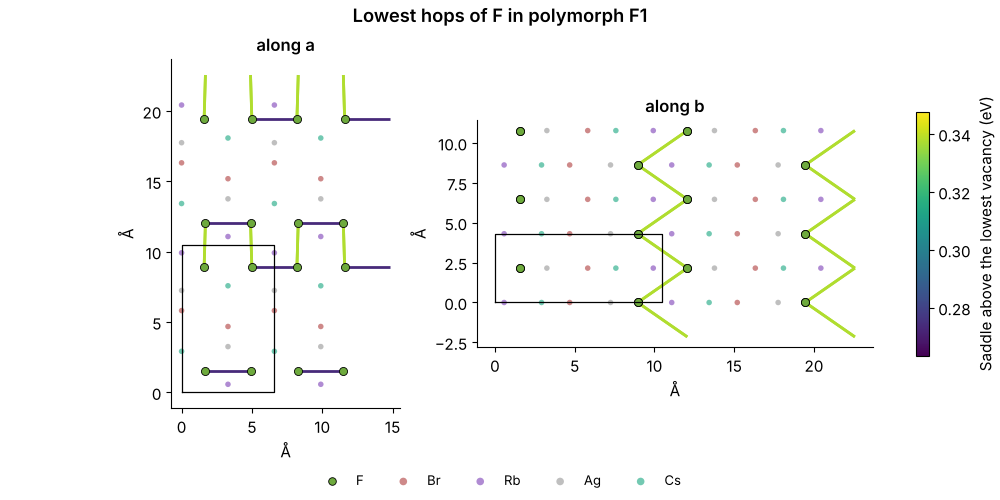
The F sites of polymorph F1 (outlined) and the hops between them whose saddles lie at most 0.34 eV above the lowest vacancy, drawn as straight lines and coloured by that height. They cross the crystal within the (0 0 1) planes. The black outline is the smallest cell (a, b, c = 4.31, 6.60, 10.51 Å; α, β, γ = 90°, 90°, 90°), whose axes needn't be the conventional cell's. Hops that overlap in projection may lie at different depths.

A vacancy's strain and charge reach its images, so the limiting hop was found again in 4×3×2 cells (288 sites, 17.2 Å wide). The largest of the changes in a hop's forward barrier, its backward barrier and its saddle's height above the band's lowest point is taken as the error, or 0.01 eV if it's less.

| Hop | The band's energies in the larger box (eV) | Forward and back there (eV) | In the first box (eV) |
| --- | --- | --- | --- |
| 3 | 0.000, 0.096, 0.214, 0.298, 0.366, 0.288, 0.147, 0.067, 0.000 | 0.366, 0.366 | 0.336, 0.337 |

An F vacancy crosses the crystal within the (0 0 1) planes over 0.34 ± 0.03 eV. The error is the change in the limiting hop's own barrier in a larger box,
  though a way in more directions may need an earlier row's hop too, and share its error. It leaves out any change in that hop's height above the lowest vacancy, and the potential's own error. No chain of the hops tried crosses it in the third direction.

With no vacancies put in, no diffusion of F through the framework was resolved in 40 ps at up to 775 K.

### A check in DFT

Hop 3, which sets a crossing, was found again in 2×2×1 cells (47 atoms, 8.6 Å wide). VASP then gave the energies of its lower end and its saddle in r²SCAN+rVV10, at 600 eV on a 2×2×2 mesh, with the same charge and without relaxing again. The forces that DFT finds there show how far the geometries are from its own.

| Point | Energy (eV) | Gap (eV) | Largest force (eV/Å) | Root mean square (eV/Å) | On the ion (eV/Å) |
| --- | --- | --- | --- | --- | --- |
| Lower end | -731.6599 | 2.77 | 0.062 | 0.040 | 0.024 |
| Saddle | -731.3435 | 2.77 | 0.060 | 0.035 | 0.016 |

In the potential, that box's band has energies of 0.000, 0.052, 0.129, 0.189, 0.242, 0.296, 0.195, 0.108, 0.000 eV, so its barrier is 0.296 − (0.000) = 0.296 eV. DFT's is -731.3435 − (-731.6599) = 0.316 eV.

For one limiting hop in a box of 47 atoms, r²SCAN+rVV10 gives 0.32 eV at the potential's geometries, where the potential gives 0.30. This is the hop's own barrier, from its lower end, which in the first box was 0.34 eV.

### Hops of a Cs vacancy

Taking out one Cs ion leaves a cell of charge -1, by the nominal charges, and that was given to the potential. The box was 3×2×2 cells, with 144 sites and a width of 12.9 Å. All energies are differences at one charge. In Pmmn the cell's 2 Cs sites are of 1 kind, with 2 distinct hops of up to 6.5 Å. All were calculated. A longer hop, or a way through another element's sites, can be easier, so the barriers below are upper bounds in that respect.

For each hop both ends were relaxed, and a band of seven images between them was relaxed with its highest image climbing to the saddle, until no nudged force was over 0.03 eV/Å. Each band follows, with the moving ion's fractional coordinates. Energies are measured from the lowest point of all the bands, which is the vacancy's lowest form and can lie between two sites. A band can settle on a ridge or fail to converge, so those that failed, and those within 0.25 eV of the highest crossing, were tried twice more from other starts. The lowest is kept.

Hop 1 takes the ion from the site of atom 11 in cell [−1 0 0] to that of atom 11. At the highest image its neighbours are F at 2.77, F at 2.77, Br at 3.29, Ag at 3.51, Ag at 3.51, Rb at 3.91 Å. The tries that converged had saddles at 0.452, 0.451 and 0.452 eV.

| Path (Å) | x | y | z | Energy (eV) |
| --- | --- | --- | --- | --- |
| 0.00 | -0.978 | -0.001 | 0.278 | 0.000 |
| 0.69 | -0.891 | 0.002 | 0.290 | 0.069 |
| 1.37 | -0.772 | 0.002 | 0.303 | 0.229 |
| 2.05 | -0.633 | 0.002 | 0.310 | 0.392 |
| 2.72 | -0.482 | 0.003 | 0.312 | 0.451 |
| 3.39 | -0.336 | 0.002 | 0.308 | 0.362 |
| 4.04 | -0.207 | 0.002 | 0.301 | 0.200 |
| 4.68 | -0.098 | 0.002 | 0.288 | 0.056 |
| 5.30 | -0.019 | 0.001 | 0.278 | 0.000 |

Hop 2 takes the ion from the site of atom 12 in cell [−1 −1 0] to that of atom 11. At the highest image its neighbours are Br at 3.16, Br at 3.16, Ag at 3.26, Ag at 3.26, Br at 3.54, Br at 3.55 Å. The tries that converged had saddles at 1.986, 1.985 and 2.018 eV.

| Path (Å) | x | y | z | Energy (eV) |
| --- | --- | --- | --- | --- |
| 0.00 | -0.499 | -0.498 | 0.719 | 0.000 |
| 1.33 | -0.483 | -0.473 | 0.711 | 0.048 |
| 2.65 | -0.401 | -0.425 | 0.670 | 0.433 |
| 3.98 | -0.306 | -0.340 | 0.598 | 1.285 |
| 5.30 | -0.249 | -0.249 | 0.499 | 1.985 |
| 6.61 | -0.194 | -0.160 | 0.402 | 1.301 |
| 7.91 | -0.101 | -0.075 | 0.331 | 0.451 |
| 9.23 | -0.018 | -0.026 | 0.289 | 0.053 |
| 10.56 | -0.001 | -0.001 | 0.281 | 0.000 |

A hop's forward barrier is its saddle less its start, and its backward one the saddle less its end. The last column is the furthest that any other atom ends from where it began, which is large when the hop rearranges its surroundings.

| Hop | Length (Å) | Start (eV) | Saddle (eV) | End (eV) | Forward (eV) | Back (eV) | Steps | Others move (Å) |
| --- | --- | --- | --- | --- | --- | --- | --- | --- |
| 1 | 4.31 | 0.000 | 0.451 | 0.000 | 0.451 | 0.451 | 43 | 0.38 |
| 2 | 6.10 | 0.000 | 1.985 | 0.000 | 1.985 | 1.985 | 60 | 0.24 |

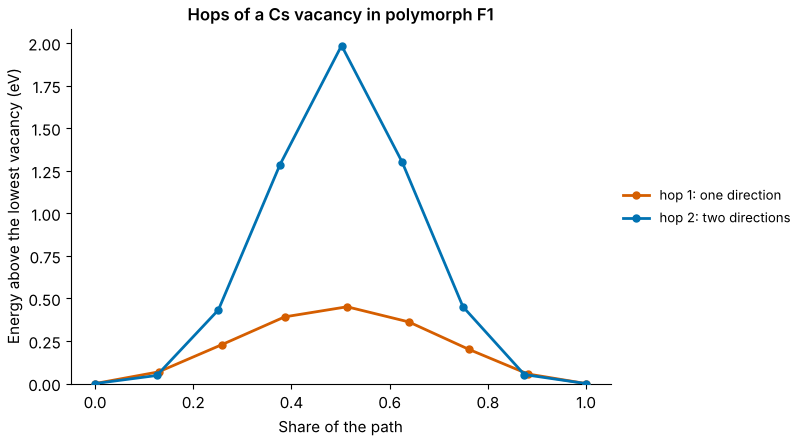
The energy along 2 hops of a Cs vacancy in polymorph F1, with a point for each image of the band. The coloured ones are those that first open a way across the crystal.

The ends also give a vacancy's energy on each kind of site. Where the lowest and highest differ, the vacancy can relax in more than one way.

| Atoms | Lowest end (eV) | Highest end (eV) |
| --- | --- | --- |
| 11 and 12 | 0.000 | 0.000 |

An easy hop may only rattle a vacancy between two sites. So the hops and their copies under the symmetry were added in order of their saddles, until they joined a site to its own image in another cell. That saddle, measured from the lowest vacancy, is the barrier to crossing the crystal.

| Crosses | Barrier (eV) | Set by hop |
| --- | --- | --- |
| along [1 0 0] | 0.451 | 1 |
| within the (0 0 1) planes | 1.985 | 2 |

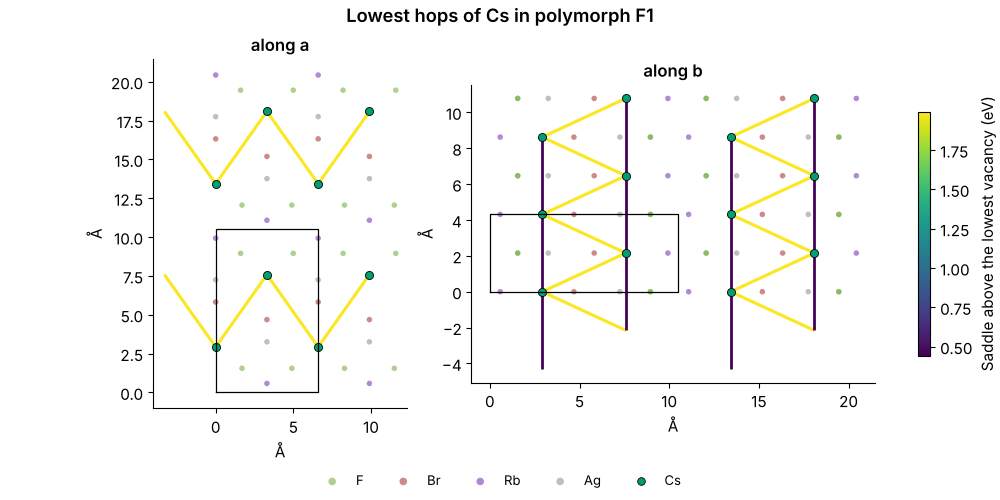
The Cs sites of polymorph F1 (outlined) and the hops between them whose saddles lie at most 1.99 eV above the lowest vacancy, drawn as straight lines and coloured by that height. They cross the crystal within the (0 0 1) planes. The black outline is the smallest cell (a, b, c = 4.31, 6.60, 10.51 Å; α, β, γ = 90°, 90°, 90°), whose axes needn't be the conventional cell's. Hops that overlap in projection may lie at different depths.

A vacancy's strain and charge reach its images, so the limiting hops were found again in 4×3×2 cells (288 sites, 17.2 Å wide). The largest of the changes in a hop's forward barrier, its backward barrier and its saddle's height above the band's lowest point is taken as the error, or 0.01 eV if it's less.

| Hop | The band's energies in the larger box (eV) | Forward and back there (eV) | In the first box (eV) |
| --- | --- | --- | --- |
| 1 | 0.000, 0.055, 0.191, 0.344, 0.427, 0.364, 0.208, 0.062, 0.001 | 0.427, 0.425 | 0.451, 0.451 |
| 2 | 0.000, 0.118, 0.661, 1.477, 2.029, 1.454, 0.644, 0.115, 0.001 | 2.029, 2.028 | 1.985, 1.985 |

A Cs vacancy crosses the crystal along [1 0 0] over 0.45 ± 0.03 eV and within the (0 0 1) planes over 1.99 ± 0.04 eV. The error is the change in the limiting hop's own barrier in a larger box,
  though a way in more directions may need an earlier row's hop too, and share its error. It leaves out any change in that hop's height above the lowest vacancy, and the potential's own error. No chain of the hops tried crosses it in the third direction.

With no vacancies put in, no diffusion of Cs through the framework was resolved in 40 ps at up to 775 K.

### Hops of an Rb vacancy

Taking out one Rb ion leaves a cell of charge -1, by the nominal charges, and that was given to the potential. The box was 3×2×2 cells, with 144 sites and a width of 12.9 Å. All energies are differences at one charge. In Pmmn the cell's 2 Rb sites are of 1 kind, with 2 distinct hops of up to 6.5 Å. All were calculated. A longer hop, or a way through another element's sites, can be easier, so the barriers below are upper bounds in that respect.

For each hop both ends were relaxed, and a band of seven images between them was relaxed with its highest image climbing to the saddle, until no nudged force was over 0.03 eV/Å. Each band follows, with the moving ion's fractional coordinates. Energies are measured from the lowest point of all the bands, which is the vacancy's lowest form and can lie between two sites. A band can settle on a ridge or fail to converge, so those that failed, and those within 0.25 eV of the highest crossing, were tried twice more from other starts. The lowest is kept.

Hop 1 takes the ion from the site of atom 8 in cell [−1 0 −1] to that of atom 7. At the highest image its neighbours are F at 2.52, F at 2.53, F at 2.98, Cs at 3.51, Rb at 3.56, F at 3.66 Å. The tries that converged had saddles at 0.844, 0.829 and 0.827 eV.

| Path (Å) | x | y | z | Energy (eV) |
| --- | --- | --- | --- | --- |
| 0.00 | -0.492 | 0.011 | -0.053 | 0.001 |
| 0.67 | -0.441 | 0.039 | -0.042 | 0.074 |
| 1.34 | -0.362 | 0.085 | -0.025 | 0.308 |
| 2.01 | -0.276 | 0.143 | -0.007 | 0.644 |
| 2.69 | -0.199 | 0.219 | 0.011 | 0.827 |
| 3.36 | -0.153 | 0.307 | 0.022 | 0.671 |
| 4.03 | -0.111 | 0.391 | 0.031 | 0.331 |
| 4.71 | -0.055 | 0.456 | 0.043 | 0.072 |
| 5.39 | -0.010 | 0.490 | 0.053 | 0.000 |

Hop 2 takes the ion from the site of atom 7 in cell [−1 0 0] to that of atom 7. At the highest image its neighbours are F at 2.61, F at 2.61, F at 2.95, F at 2.95, F at 2.99, F at 2.99 Å. The tries that converged had saddles at 0.639, 0.638 and 0.639 eV.

| Path (Å) | x | y | z | Energy (eV) |
| --- | --- | --- | --- | --- |
| 0.00 | -1.002 | 0.500 | 0.058 | 0.001 |
| 0.70 | -0.909 | 0.500 | 0.046 | 0.132 |
| 1.39 | -0.780 | 0.500 | 0.023 | 0.440 |
| 2.07 | -0.645 | 0.500 | 0.003 | 0.607 |
| 2.74 | -0.508 | 0.500 | -0.009 | 0.638 |
| 3.44 | -0.363 | 0.500 | 0.002 | 0.613 |
| 4.15 | -0.224 | 0.500 | 0.023 | 0.447 |
| 4.85 | -0.091 | 0.500 | 0.045 | 0.135 |
| 5.56 | 0.003 | 0.500 | 0.058 | 0.001 |

A hop's forward barrier is its saddle less its start, and its backward one the saddle less its end. The last column is the furthest that any other atom ends from where it began, which is large when the hop rearranges its surroundings.

| Hop | Length (Å) | Start (eV) | Saddle (eV) | End (eV) | Forward (eV) | Back (eV) | Steps | Others move (Å) |
| --- | --- | --- | --- | --- | --- | --- | --- | --- |
| 1 | 4.11 | 0.001 | 0.827 | 0.000 | 0.827 | 0.827 | 59 | 0.33 |
| 2 | 4.31 | 0.001 | 0.638 | 0.001 | 0.637 | 0.638 | 42 | 0.46 |

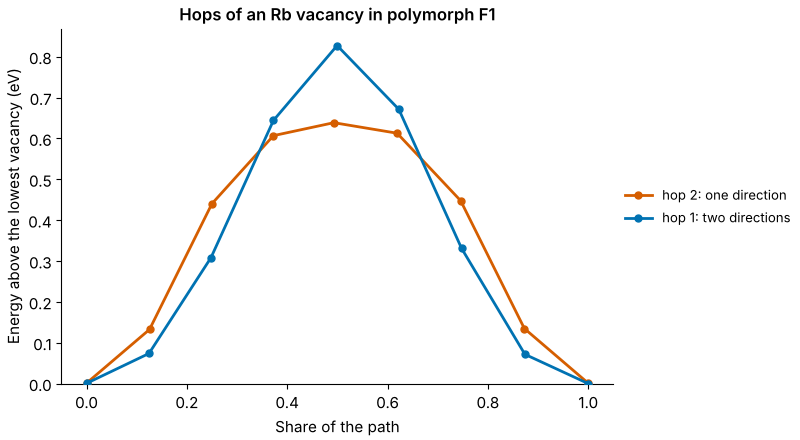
The energy along 2 hops of an Rb vacancy in polymorph F1, with a point for each image of the band. The coloured ones are those that first open a way across the crystal.

The ends also give a vacancy's energy on each kind of site. Where the lowest and highest differ, the vacancy can relax in more than one way.

| Atoms | Lowest end (eV) | Highest end (eV) |
| --- | --- | --- |
| 7 and 8 | 0.000 | 0.001 |

An easy hop may only rattle a vacancy between two sites. So the hops and their copies under the symmetry were added in order of their saddles, until they joined a site to its own image in another cell. That saddle, measured from the lowest vacancy, is the barrier to crossing the crystal.

| Crosses | Barrier (eV) | Set by hop |
| --- | --- | --- |
| along [1 0 0] | 0.638 | 2 |
| within the (0 0 1) planes | 0.827 | 1 |

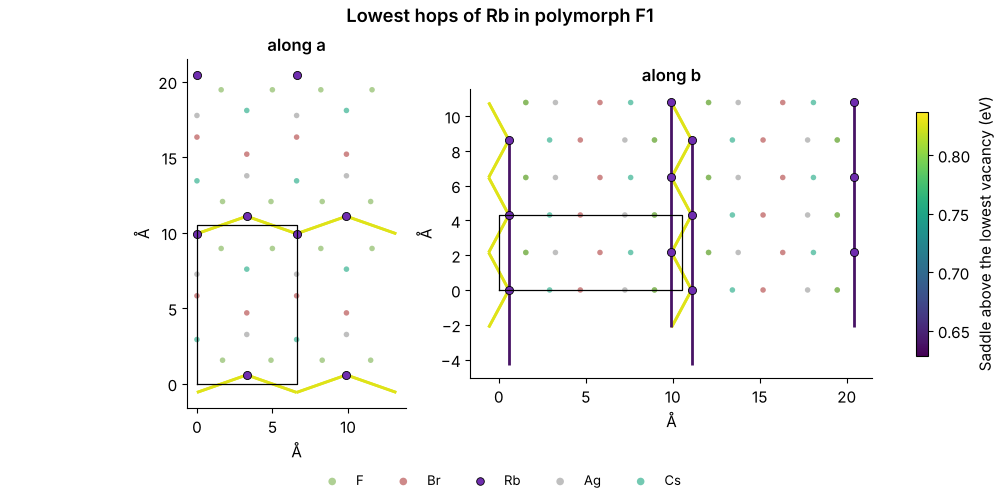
The Rb sites of polymorph F1 (outlined) and the hops between them whose saddles lie at most 0.83 eV above the lowest vacancy, drawn as straight lines and coloured by that height. They cross the crystal within the (0 0 1) planes. The black outline is the smallest cell (a, b, c = 4.31, 6.60, 10.51 Å; α, β, γ = 90°, 90°, 90°), whose axes needn't be the conventional cell's. Hops that overlap in projection may lie at different depths.

A vacancy's strain and charge reach its images, so the limiting hops were found again in 4×3×2 cells (288 sites, 17.2 Å wide). The largest of the changes in a hop's forward barrier, its backward barrier and its saddle's height above the band's lowest point is taken as the error, or 0.01 eV if it's less.

| Hop | The band's energies in the larger box (eV) | Forward and back there (eV) | In the first box (eV) |
| --- | --- | --- | --- |
| 1 | 0.000, 0.077, 0.339, 0.679, 0.821, 0.640, 0.305, 0.068, 0.001 | 0.821, 0.820 | 0.827, 0.827 |
| 2 | 0.000, 0.108, 0.384, 0.546, 0.573, 0.551, 0.399, 0.120, 0.000 | 0.573, 0.573 | 0.637, 0.638 |

An Rb vacancy crosses the crystal along [1 0 0] over 0.64 ± 0.06 eV and within the (0 0 1) planes over 0.83 ± 0.01 eV. The error is the change in the limiting hop's own barrier in a larger box,
  though a way in more directions may need an earlier row's hop too, and share its error. It leaves out any change in that hop's height above the lowest vacancy, and the potential's own error. No chain of the hops tried crosses it in the third direction.

With no vacancies put in, no diffusion of Rb through the framework was resolved in 40 ps at up to 775 K.

### Hops of a Br vacancy

Taking out one Br ion leaves a cell of charge +1, by the nominal charges, and that was given to the potential. The box was 3×2×2 cells, with 144 sites and a width of 12.9 Å. All energies are differences at one charge. In Pmmn the cell's 2 Br sites are of 1 kind, with 2 distinct hops of up to 6.5 Å. All were calculated. A longer hop, or a way through another element's sites, can be easier, so the barriers below are upper bounds in that respect.

For each hop both ends were relaxed, and a band of seven images between them was relaxed with its highest image climbing to the saddle, until no nudged force was over 0.03 eV/Å. Each band follows, with the moving ion's fractional coordinates. Energies are measured from the lowest point of all the bands, which is the vacancy's lowest form and can lie between two sites. A band can settle on a ridge or fail to converge, so those that failed, and those within 0.25 eV of the highest crossing, were tried twice more from other starts. The lowest is kept.

Hop 1 takes the ion from the site of atom 6 in cell [−1 0 0] to that of atom 5. At the highest image its neighbours are Ag at 2.66, Ag at 2.68, Cs at 3.38, Cs at 3.38, Br at 3.76, Br at 3.80 Å. The tries that converged had saddles at 0.523, 0.517 and 0.520 eV.

| Path (Å) | x | y | z | Energy (eV) |
| --- | --- | --- | --- | --- |
| 0.00 | -0.493 | 0.022 | 0.550 | 0.003 |
| 0.68 | -0.475 | 0.077 | 0.538 | 0.027 |
| 1.36 | -0.431 | 0.144 | 0.524 | 0.199 |
| 2.03 | -0.345 | 0.198 | 0.507 | 0.445 |
| 2.69 | -0.237 | 0.257 | 0.499 | 0.517 |
| 3.32 | -0.138 | 0.312 | 0.490 | 0.414 |
| 3.94 | -0.059 | 0.363 | 0.474 | 0.164 |
| 4.57 | -0.025 | 0.424 | 0.462 | 0.025 |
| 5.20 | -0.009 | 0.474 | 0.451 | 0.000 |

Hop 2 takes the ion from the site of atom 5 in cell [−1 0 0] to that of atom 5. At the highest image its neighbours are Ag at 2.37, Cs at 3.31, Br at 3.35, F at 3.61, Cs at 3.72, Cs at 3.73 Å.

| Path (Å) | x | y | z | Energy (eV) |
| --- | --- | --- | --- | --- |
| 0.00 | -1.000 | 0.500 | 0.459 | 0.000 |
| 0.79 | -0.943 | 0.544 | 0.457 | 0.092 |
| 1.57 | -0.821 | 0.578 | 0.465 | 0.570 |
| 2.35 | -0.667 | 0.607 | 0.468 | 0.939 |
| 3.13 | -0.497 | 0.624 | 0.466 | 1.057 |
| 3.92 | -0.325 | 0.606 | 0.468 | 0.928 |
| 4.70 | -0.172 | 0.577 | 0.464 | 0.549 |
| 5.47 | -0.053 | 0.542 | 0.458 | 0.085 |
| 6.23 | 0.002 | 0.500 | 0.460 | 0.000 |

A hop's forward barrier is its saddle less its start, and its backward one the saddle less its end. The last column is the furthest that any other atom ends from where it began, which is large when the hop rearranges its surroundings.

| Hop | Length (Å) | Start (eV) | Saddle (eV) | End (eV) | Forward (eV) | Back (eV) | Steps | Others move (Å) |
| --- | --- | --- | --- | --- | --- | --- | --- | --- |
| 1 | 4.10 | 0.003 | 0.517 | 0.000 | 0.514 | 0.517 | 46 | 0.36 |
| 2 | 4.31 | 0.000 | 1.057 | 0.000 | 1.056 | 1.057 | 62 | 0.64 |

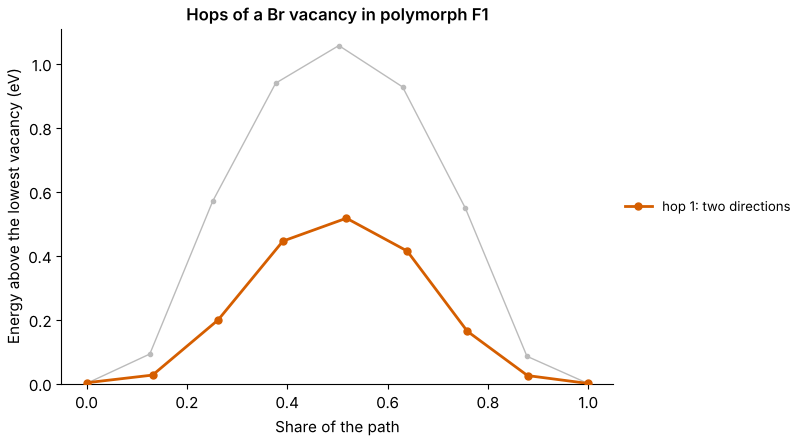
The energy along 2 hops of a Br vacancy in polymorph F1, with a point for each image of the band. The coloured ones are those that first open a way across the crystal.

The ends also give a vacancy's energy on each kind of site. Where the lowest and highest differ, the vacancy can relax in more than one way.

| Atoms | Lowest end (eV) | Highest end (eV) |
| --- | --- | --- |
| 5 and 6 | 0.000 | 0.003 |

An easy hop may only rattle a vacancy between two sites. So the hops and their copies under the symmetry were added in order of their saddles, until they joined a site to its own image in another cell. That saddle, measured from the lowest vacancy, is the barrier to crossing the crystal.

| Crosses | Barrier (eV) | Set by hop |
| --- | --- | --- |
| within the (0 0 1) planes | 0.517 | 1 |

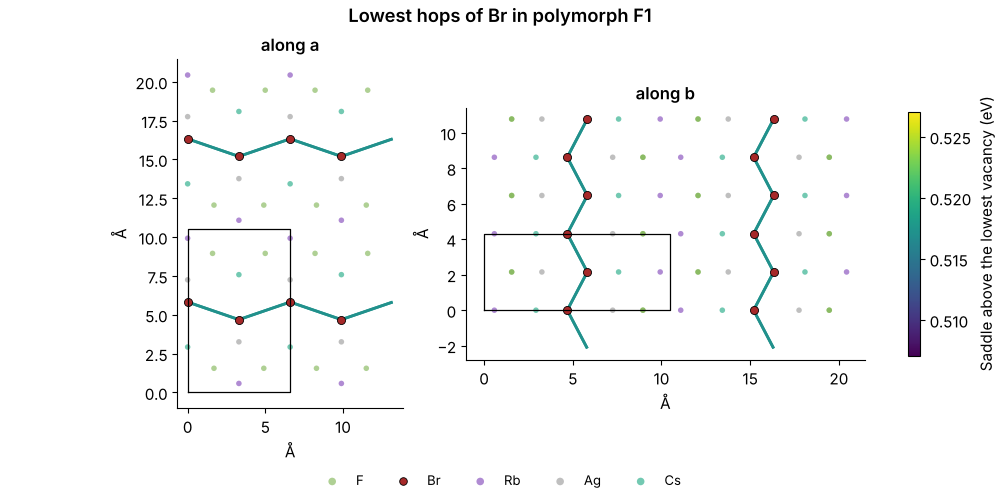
The Br sites of polymorph F1 (outlined) and the hops between them whose saddles lie at most 0.52 eV above the lowest vacancy, drawn as straight lines and coloured by that height. They cross the crystal within the (0 0 1) planes. The black outline is the smallest cell (a, b, c = 4.31, 6.60, 10.51 Å; α, β, γ = 90°, 90°, 90°), whose axes needn't be the conventional cell's. Hops that overlap in projection may lie at different depths.

A vacancy's strain and charge reach its images, so the limiting hop was found again in 4×3×2 cells (288 sites, 17.2 Å wide). The largest of the changes in a hop's forward barrier, its backward barrier and its saddle's height above the band's lowest point is taken as the error, or 0.01 eV if it's less.

| Hop | The band's energies in the larger box (eV) | Forward and back there (eV) | In the first box (eV) |
| --- | --- | --- | --- |
| 1 | 0.000, 0.028, 0.186, 0.438, 0.536, 0.449, 0.192, 0.027, 0.001 | 0.536, 0.535 | 0.514, 0.517 |

A Br vacancy crosses the crystal within the (0 0 1) planes over 0.52 ± 0.02 eV. The error is the change in the limiting hop's own barrier in a larger box,
  though a way in more directions may need an earlier row's hop too, and share its error. It leaves out any change in that hop's height above the lowest vacancy, and the potential's own error. No chain of the hops tried crosses it in the third direction.

With no vacancies put in, no diffusion of Br through the framework was resolved in 40 ps at up to 775 K.

### Diffusion of F with vacancies

A perfect crystal this small has no vacancies, so 2 of its 96 F ions were taken out, the first at random and the rest far from it, and the cell was given a charge of +2. That stands for a doped sample whose dopants don't trap the vacancies. Each run had the lattice of the perfect crystal at its temperature, settled for 10 ps and was followed for 120 ps. D is a sixth of the slope of the mean squared displacement, between a tenth and four tenths of the run, with an error from resampling the ions. A hop is a move of over 1.8 Å in 2 ps. A run counts if under a tenth of the other atoms ended over 2 Å from where they began, and either D is over three times its error with ten ions beyond 2 Å, or over twice its error with five beyond 6 Å.

| Time (ps) | 460 K (Å²) | 540 K (Å²) | 620 K (Å²) | 700 K (Å²) | 780 K (Å²) |
| --- | --- | --- | --- | --- | --- |
| 0.1 | 0.253 | 0.301 | 0.352 | 0.404 | 0.448 |
| 0.2 | 0.262 | 0.324 | 0.396 | 0.474 | 0.546 |
| 0.3 | 0.285 | 0.353 | 0.433 | 0.521 | 0.607 |
| 0.6 | 0.323 | 0.404 | 0.506 | 0.618 | 0.737 |
| 1.1 | 0.303 | 0.387 | 0.495 | 0.629 | 0.764 |
| 2.0 | 0.295 | 0.392 | 0.504 | 0.653 | 0.797 |
| 3.6 | 0.302 | 0.419 | 0.545 | 0.741 | 0.897 |
| 6.6 | 0.308 | 0.457 | 0.605 | 0.870 | 1.041 |
| 12.0 | 0.306 | 0.508 | 0.736 | 1.122 | 1.303 |
| 18.0 | 0.310 | 0.548 | 0.824 | 1.412 | 1.600 |
| 24.0 | 0.316 | 0.570 | 0.920 | 1.676 | 1.785 |
| 30.0 | 0.318 | 0.603 | 0.993 | 1.890 | 2.061 |
| 36.0 | 0.314 | 0.608 | 1.103 | 2.033 | 2.344 |
| 42.0 | 0.316 | 0.669 | 1.161 | 2.232 | 2.574 |
| 48.0 | 0.321 | 0.687 | 1.204 | 2.447 | 2.788 |

The Nernst–Einstein conductivity is σ = n q² D / kT, which takes the ions to move independently. The second conductivity uses the displacement of all the ions together over 5 ps, which includes their correlations but is noisier, and counts hops that are later undone. Where under two ions went beyond 6 Å, the motion may be only local, and both are upper limits.

| T (K) | Hops | Ions beyond 2 Å | Beyond 6 Å | Other atoms moved (%) | D (cm²/s) | Principal values of D (cm²/s) | σ, independent (S/cm) | σ, together (S/cm) |
| --- | --- | --- | --- | --- | --- | --- | --- | --- |
| 460 | 1 | 1 | 0 | 0 | not resolved |  |  |  |
| 540 | 12 | 3 | 0 | 0 | not resolved |  |  |  |
| 620 | 26 | 12 | 0 | 0 | not resolved |  |  |  |
| 700 | 50 | 27 | 1 | 0 | at most 5.93e-7 ± 1.67e-7 | 9.90e-7, 6.18e-7, 1.71e-7 | 1.88e-2 | 4.08e-2 ± 1.05e-2 |
| 780 | 52 | 33 | 0 | 1 | at most 6.91e-7 ± 1.50e-7 | 9.09e-7, 7.45e-7, 4.19e-7 | 1.94e-2 | 3.36e-2 ± 6.75e-3 |

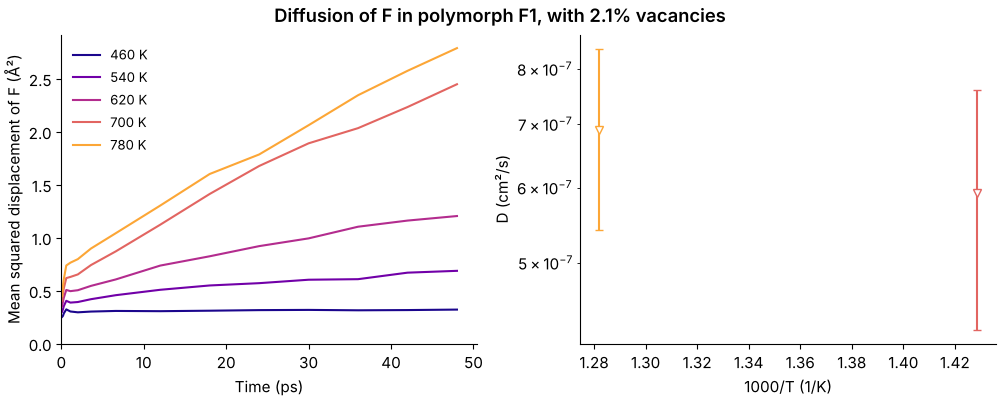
The mean squared displacement of F in polymorph F1 with 2.1% of its sites empty, and its diffusion coefficient against inverse temperature in the runs with a resolved D and an intact framework. Open triangles are upper limits, from runs in which under two ions went 6 Å, and no line is fitted to them.

At 780 K the slope is 0.04145 Å²/ps, so D = 0.04145/6 Å²/ps = 6.91 × 10⁻⁷ cm²/s. There n = 94/7968 Å³ = 1.18 × 10²² cm⁻³, q = e and kT = 0.0672 eV. So σ = 1.18 × 10²² × 1.602 × 10⁻¹⁹ × 6.91 × 10⁻⁷ / 0.0672 = 1.94 × 10⁻² S/cm.

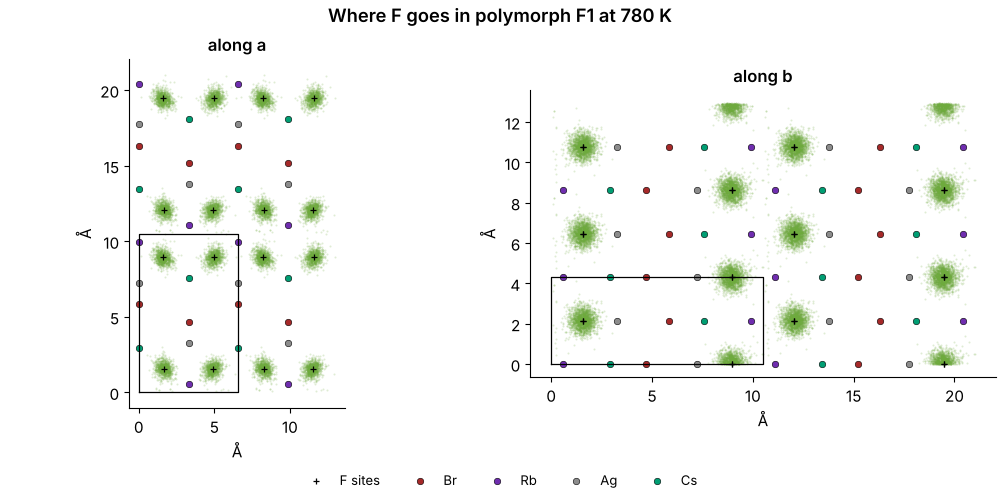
The positions that F took in polymorph F1 at 780 K (small dots), from 40 frames folded into one cell and repeated. Crosses are its sites at rest, and circles the other atoms.

With 2 vacancies on 96 F sites (2.1%), F has a D of at most 6.9 × 10⁻⁷ cm²/s at 780 K, which by Nernst and Einstein is a conductivity of at most 1.9 × 10⁻² S/cm. Under three of the runs that count showed ions travelling beyond 6 Å, which is too few for an activation energy. In no run that counts did two ions go beyond 6 Å, so transport over long distances wasn't shown, and the conductivity may be only an upper limit. The number of vacancies was chosen and not calculated, and an undoped crystal would usually have far fewer and conduct less.

## NMR shieldings of CsRbAgBrF2, polymorph F1

A magnetic field drives currents in the electrons, whose own field at a nucleus is −σB. The shielding tensor σ has principal values σ₁₁ ≤ σ₂₂ ≤ σ₃₃. Their mean is the isotropic shielding, which places a line under fast spinning. The span σ₃₃ − σ₁₁ and the skew, 3(mean − σ₂₂)/span, give the shape of a powder's line at rest. A spectrum shows shifts and not shieldings, δ = σ(reference) − σ, so each reference here is calculated too.

VASP finds the currents by linear response with gauge-including projectors (GIPAW), at a cutoff of 600 eV and with scalar relativity. It has that response neither for hybrids nor with the kinetic-energy density, so the functional is r²SCAN-L, the form of r²SCAN that takes the density's Laplacian in its place, on the structures as r²SCAN+rVV10 relaxed them. Its gaps are too narrow, which tends to stretch the differences between sites. The k-meshes are moved off Γ, which makes them converge faster, and each crystal is run on two. Their difference is the error bar, which leaves out the functional's error, vibrations and spin–orbit coupling. That last omission matters at and beside Br.

VASP lists each atom's tensor without and with the field of the sample's own magnetisation. The first is used here, and that field is added for a sphere from the valence electrons' susceptibility, since spherical cores add nothing to another nucleus's isotropic shielding. VASP has two approximations to that susceptibility, and this is the one called vGv, whereas its own second column takes pGv. The tensors are then averaged over the crystal's symmetry, of which VASP may use only a part.

Ordering of polymorph F1: S1, Pmmn, 12 atoms, standing for orderings with 97% of the polymorph's weight at 300 K. Rb has a softer PAW file than is usual for shieldings, and ± leaves out any error from that.

For reference, AgBr, CsF and RbF are relaxed in the same way and put through the same calculation. They made up the lowest mixture of competing phases at 0 K in the learned potential of the structure search. DFT may favour another mixture, so a sample that split could hold other phases, with other spectra.

### CsRbAgBrF2, polymorph F1, ordering S1

Within 0.02 Å its space group is Pmmn, and its cell of 12 atoms has these vectors in Å, which fix x, y and z: a₁ = (4.3463, 0.0000, 0.0000); a₂ = (0.0000, 6.5777, 0.0000); a₃ = (0.0000, 0.0000, 10.4573). Each atom's number in VASP's tables for this cell (a supercell has its own), its site and its fractional coordinates are:

```
  1 F1    0.00000 0.75738 0.35285
  2 F1    0.00000 0.24262 0.35285
  3 F1    0.50000 0.25738 0.64715
  4 F1    0.50000 0.74262 0.64715
  5 Br1   0.00000 0.50000 0.94789
  6 Br1   0.50000 0.00000 0.05211
  7 Rb1   0.00000 0.50000 0.55760
  8 Rb1   0.50000 0.00000 0.44240
  9 Ag1   0.00000 0.00000 0.18877
 10 Ag1   0.50000 0.50000 0.81123
 11 Cs1   0.00000 0.00000 0.77548
 12 Cs1   0.50000 0.50000 0.22452
```

| Site | Atoms in the cell | Neighbours (within 1.2 times either atom's nearest, as they are or scaled by covalent radii, with no atom but hydrogen between; a cation among anions lists only those) |
| --- | --- | --- |
| F1 | 4 | 1 Ag at 2.34 Å; 3 Rb at 2.73–2.85 Å; 2 Cs at 3.06 Å |
| Br1 | 2 | 2 Ag at 2.60 Å; 4 Cs at 3.62–3.75 Å |
| Rb1 | 2 | 6 F at 2.73–2.85 Å |
| Ag1 | 2 | 2 F at 2.34 Å; 2 Br at 2.60 Å |
| Cs1 | 2 | 4 F at 3.06 Å; 4 Br at 3.62–3.75 Å |

The main mesh makes the crystal repeat after at least 34.8 Å, with 192 k-points. On it r²SCAN-L's least direct gap is 3.05 eV. VASP's susceptibility, in 10⁻⁶ cm³ per mole of cells, and its tensors, in ppm, are:

```
Approximate magnetic susceptibility, vGv (10^-6 cm^3/mole)
     1       -197.980162          0.000000          0.000000
     2          0.000000       -200.586447          0.000000
     3          0.000000          0.000000       -197.486392

CSA tensor (J. Mason, Solid State Nucl. Magn. Reson. 2, 285 (1993))
  for chemical shielding  (including the isotropic core contribution)
  BDIR labels direction of applied magnetic field (i.e. B0)
  For BDIR==1, B0 along x-axis, etc.
  Induced field listed along cartesian directions for each BDIR
 ------------------------------------------------------------------------------------------
                 EXCLUDING G=0 CONTRIBUTION              INCLUDING G=0 CONTRIBUTION
 ------------------------------------------------------------------------------------------
  ion  BDIR            X           Y           Z                X           Y           Z
          (   iso_shield        span        skew ) (   iso_shield        span        skew )
 ------------------------------------------------------------------------------------------
    1     1     257.3871     -0.0000      0.0000         269.5977     -0.0000      0.0000
          2      -0.0000    253.8843     18.0500          -0.0000    265.8892     18.0500
          3       0.0000     23.0988    264.4497           0.0000     23.0988    276.5468
          (     258.5737     42.4835      0.0838 ) (     270.6779     42.5066      0.0762 )
    2     1     257.3871      0.0000      0.0000         269.5977      0.0000      0.0000
          2      -0.0000    253.8843    -18.0500          -0.0000    265.8892    -18.0500
          3       0.0000    -23.0988    264.4497           0.0000    -23.0988    276.5468
          (     258.5737     42.4835      0.0838 ) (     270.6779     42.5066      0.0762 )
    3     1     257.3871      0.0000     -0.0000         269.5977      0.0000     -0.0000
          2      -0.0000    253.8843    -18.0500          -0.0000    265.8892    -18.0500
          3       0.0000    -23.0988    264.4497           0.0000    -23.0988    276.5468
          (     258.5737     42.4835      0.0838 ) (     270.6779     42.5066      0.0762 )
    4     1     257.3871      0.0000      0.0000         269.5977      0.0000      0.0000
          2      -0.0000    253.8843     18.0500          -0.0000    265.8892     18.0500
          3       0.0000     23.0988    264.4497           0.0000     23.0988    276.5468
          (     258.5737     42.4835      0.0838 ) (     270.6779     42.5066      0.0762 )
    5     1    2711.4849      0.0000      0.0000        2723.6956      0.0000      0.0000
          2       0.0000   2977.8513      0.0000           0.0000   2989.8561      0.0000
          3       0.0000      0.0000   2783.6296           0.0000      0.0000   2795.7268
          (    2824.3219    266.3664      0.4583 ) (    2836.4261    266.1606      0.4587 )
    6     1    2711.4849      0.0000      0.0000        2723.6956      0.0000      0.0000
          2       0.0000   2977.8513      0.0000           0.0000   2989.8561      0.0000
          3       0.0000      0.0000   2783.6296           0.0000      0.0000   2795.7268
          (    2824.3219    266.3664      0.4583 ) (    2836.4261    266.1606      0.4587 )
    7     1    3156.0259      0.0000      0.0000        3168.2366      0.0000      0.0000
          2       0.0000   3109.8052      0.0000           0.0000   3121.8101      0.0000
          3       0.0000      0.0000   3151.5876           0.0000      0.0000   3163.6847
          (    3139.1396     46.2207     -0.8080 ) (    3151.2438     46.4265     -0.8039 )
    8     1    3156.0259      0.0000      0.0000        3168.2366      0.0000      0.0000
          2       0.0000   3109.8052      0.0000           0.0000   3121.8101      0.0000
          3       0.0000      0.0000   3151.5876           0.0000      0.0000   3163.6847
          (    3139.1396     46.2207     -0.8080 ) (    3151.2438     46.4265     -0.8039 )
    9     1    3664.6810      0.0000      0.0000        3676.8916      0.0000      0.0000
          2       0.0000   2741.9614      0.0000           0.0000   2753.9662      0.0000
          3       0.0000      0.0000   3289.4378           0.0000      0.0000   3301.5349
          (    3232.0267    922.7196     -0.1867 ) (    3244.1309    922.9254     -0.1866 )
   10     1    3664.6810      0.0000      0.0000        3676.8916      0.0000      0.0000
          2       0.0000   2741.9614      0.0000           0.0000   2753.9662      0.0000
          3       0.0000      0.0000   3289.4378           0.0000      0.0000   3301.5349
          (    3232.0267    922.7196     -0.1867 ) (    3244.1309    922.9254     -0.1866 )
   11     1    5532.6651      0.0000      0.0000        5544.8757      0.0000      0.0000
          2       0.0000   5525.0421      0.0000           0.0000   5537.0469      0.0000
          3       0.0000      0.0000   5487.6418           0.0000      0.0000   5499.7389
          (    5515.1163     45.0233     -0.6614 ) (    5527.2205     45.1368     -0.6531 )
   12     1    5532.6651      0.0000      0.0000        5544.8757      0.0000      0.0000
          2       0.0000   5525.0421      0.0000           0.0000   5537.0469      0.0000
          3       0.0000      0.0000   5487.6418           0.0000      0.0000   5499.7389
          (    5515.1163     45.0233     -0.6614 ) (    5527.2205     45.1368     -0.6531 )
```

The susceptibility's mean is -198.7. For a cell of 299.0 Å³ that is -1.104×10⁻⁶ by volume, so the sample's own field adds −(8π/3) × (-1.104) = 9.25 ppm. Atom 1's tensor without that term has the diagonal 257.39, 253.88, 264.45, whose mean is 258.57. With the term, and averaged over like atoms, F1 has 267.82 ppm. Like atoms differ by at most 0.00 ppm before they are averaged.

| Site | σ₁₁ | σ₂₂ | σ₃₃ | Isotropic |
| --- | --- | --- | --- | --- |
| F1 | 247.2 | 266.6 | 289.7 | 267.8 |
| Br1 | 2720.7 | 2792.8 | 2987.2 | 2833.6 |
| Rb1 | 3119.1 | 3160.8 | 3165.2 | 3148.4 |
| Ag1 | 2751.3 | 3298.6 | 3673.9 | 3241.3 |
| Cs1 | 5496.8 | 5534.4 | 5541.9 | 5524.4 |

The coarser mesh makes the crystal repeat after at least 26.1 Å, with 72 k-points. On it r²SCAN-L's least direct gap is 3.26 eV. VASP's susceptibility, in 10⁻⁶ cm³ per mole of cells, and its tensors, in ppm, are:

```
Approximate magnetic susceptibility, vGv (10^-6 cm^3/mole)
     1       -198.071637          0.000000          0.000000
     2          0.000000       -201.844356          0.000000
     3          0.000000          0.000000       -197.073646

CSA tensor (J. Mason, Solid State Nucl. Magn. Reson. 2, 285 (1993))
  for chemical shielding  (including the isotropic core contribution)
  BDIR labels direction of applied magnetic field (i.e. B0)
  For BDIR==1, B0 along x-axis, etc.
  Induced field listed along cartesian directions for each BDIR
 ------------------------------------------------------------------------------------------
                 EXCLUDING G=0 CONTRIBUTION              INCLUDING G=0 CONTRIBUTION
 ------------------------------------------------------------------------------------------
  ion  BDIR            X           Y           Z                X           Y           Z
          (   iso_shield        span        skew ) (   iso_shield        span        skew )
 ------------------------------------------------------------------------------------------
    1     1     257.4126     -0.0000      0.0000         269.6102     -0.0000      0.0000
          2       0.0000    254.3975     17.9915           0.0000    266.5668     17.9915
          3       0.0000     23.2549    264.7499           0.0000     23.2549    276.8197
          (     258.8533     42.5257      0.1016 ) (     270.9989     42.5016      0.0980 )
    2     1     257.4126     -0.0000      0.0000         269.6102     -0.0000      0.0000
          2      -0.0000    254.3975    -17.9915          -0.0000    266.5668    -17.9915
          3      -0.0000    -23.2549    264.7499          -0.0000    -23.2549    276.8197
          (     258.8533     42.5257      0.1016 ) (     270.9989     42.5016      0.0980 )
    3     1     257.4126      0.0000      0.0000         269.6102      0.0000      0.0000
          2       0.0000    254.3975    -17.9915           0.0000    266.5668    -17.9915
          3       0.0000    -23.2549    264.7499           0.0000    -23.2549    276.8197
          (     258.8533     42.5257      0.1016 ) (     270.9989     42.5016      0.0980 )
    4     1     257.4126      0.0000      0.0000         269.6102      0.0000      0.0000
          2       0.0000    254.3975     17.9915           0.0000    266.5668     17.9915
          3       0.0000     23.2549    264.7499           0.0000     23.2549    276.8197
          (     258.8533     42.5257      0.1016 ) (     270.9989     42.5016      0.0980 )
    5     1    2711.5177      0.0000      0.0000        2723.7153      0.0000      0.0000
          2       0.0000   2981.1899      0.0000           0.0000   2993.3592      0.0000
          3       0.0000      0.0000   2791.3890           0.0000      0.0000   2803.4589
          (    2828.0322    269.6722      0.4076 ) (    2840.1778    269.6439      0.4085 )
    6     1    2711.5177      0.0000      0.0000        2723.7153      0.0000      0.0000
          2       0.0000   2981.1899      0.0000           0.0000   2993.3592      0.0000
          3       0.0000      0.0000   2791.3890           0.0000      0.0000   2803.4589
          (    2828.0322    269.6722      0.4076 ) (    2840.1778    269.6439      0.4085 )
    7     1    3155.8745      0.0000      0.0000        3168.0721      0.0000      0.0000
          2       0.0000   3109.8385      0.0000           0.0000   3122.0078      0.0000
          3       0.0000      0.0000   3151.7168           0.0000      0.0000   3163.7866
          (    3139.1433     46.0360     -0.8194 ) (    3151.2889     46.0643     -0.8139 )
    8     1    3155.8745      0.0000      0.0000        3168.0721      0.0000      0.0000
          2       0.0000   3109.8385      0.0000           0.0000   3122.0078      0.0000
          3       0.0000      0.0000   3151.7168           0.0000      0.0000   3163.7866
          (    3139.1433     46.0360     -0.8194 ) (    3151.2889     46.0643     -0.8139 )
    9     1    3664.6714      0.0000      0.0000        3676.8690      0.0000      0.0000
          2       0.0000   2746.6644      0.0000           0.0000   2758.8337      0.0000
          3       0.0000      0.0000   3289.6776           0.0000      0.0000   3301.7474
          (    3233.6711    918.0071     -0.1830 ) (    3245.8167    918.0354     -0.1828 )
   10     1    3664.6714      0.0000      0.0000        3676.8690      0.0000      0.0000
          2       0.0000   2746.6644      0.0000           0.0000   2758.8337      0.0000
          3       0.0000      0.0000   3289.6776           0.0000      0.0000   3301.7474
          (    3233.6711    918.0071     -0.1830 ) (    3245.8167    918.0354     -0.1828 )
   11     1    5532.6390      0.0000      0.0000        5544.8366      0.0000      0.0000
          2       0.0000   5527.8082      0.0000           0.0000   5539.9775      0.0000
          3       0.0000      0.0000   5488.1815           0.0000      0.0000   5500.2513
          (    5516.2096     44.4575     -0.7827 ) (    5528.3552     44.5853     -0.7820 )
   12     1    5532.6390      0.0000      0.0000        5544.8366      0.0000      0.0000
          2       0.0000   5527.8082      0.0000           0.0000   5539.9775      0.0000
          3       0.0000      0.0000   5488.1815           0.0000      0.0000   5500.2513
          (    5516.2096     44.4575     -0.7827 ) (    5528.3552     44.5853     -0.7820 )
```

The susceptibility's mean is -199.0. For a cell of 299.0 Å³ that is -1.105×10⁻⁶ by volume, so the sample's own field adds −(8π/3) × (-1.105) = 9.26 ppm. Atom 1's tensor without that term has the diagonal 257.41, 254.40, 264.75, whose mean is 258.85. With the term, and averaged over like atoms, F1 has 268.11 ppm. Like atoms differ by at most 0.00 ppm before they are averaged.

| Site | σ₁₁ | σ₂₂ | σ₃₃ | Isotropic |
| --- | --- | --- | --- | --- |
| F1 | 247.6 | 266.6 | 290.1 | 268.1 |
| Br1 | 2720.7 | 2800.6 | 2990.6 | 2837.3 |
| Rb1 | 3119.2 | 3160.9 | 3165.1 | 3148.4 |
| Ag1 | 2756.1 | 3298.8 | 3673.9 | 3242.9 |
| Cs1 | 5497.4 | 5537.2 | 5541.9 | 5525.5 |

| Site | Atoms | Isotropic shielding (ppm) | Span (ppm) | Skew |
| --- | --- | --- | --- | --- |
| F1 | 4 | 267.8 ± 0.3 | 42.4 ± <0.1 | +0.09 |
| Br1 | 2 | 2833.6 ± 3.7 | 266.5 ± 3.4 | +0.46 |
| Rb1 | 2 | 3148.4 ± <0.1 | 46.1 ± 0.2 | -0.81 |
| Ag1 | 2 | 3241.3 ± 1.7 | 922.6 ± 4.8 | -0.19 |
| Cs1 | 2 | 5524.4 ± 1.1 | 45.0 ± 0.5 | -0.67 |

### AgBr, a competing phase

Within 0.02 Å its space group is Fm-3m, and its cell of 2 atoms has these vectors in Å, which fix x, y and z: a₁ = (0.0000, 2.8698, 2.8699); a₂ = (2.8698, 0.0000, 2.8699); a₃ = (2.8698, 2.8698, 0.0000). Each atom's number in VASP's tables for this cell (a supercell has its own), its site and its fractional coordinates are:

```
  1 Br1   0.50000 0.50000 0.50000
  2 Ag1   0.00000 0.00000 0.00000
```

| Site | Atoms in the cell | Neighbours (within 1.2 times either atom's nearest, as they are or scaled by covalent radii, with no atom but hydrogen between; a cation among anions lists only those) |
| --- | --- | --- |
| Br1 | 1 | 6 Ag at 2.87 Å |
| Ag1 | 1 | 6 Br at 2.87 Å |

The main mesh makes the crystal repeat after at least 34.4 Å, with 864 k-points. On it r²SCAN-L's least direct gap is 3.14 eV. VASP's susceptibility, in 10⁻⁶ cm³ per mole of cells, and its tensors, in ppm, are:

```
Approximate magnetic susceptibility, vGv (10^-6 cm^3/mole)
     1        -29.240407          0.000000         -0.000000
     2          0.000000        -29.240407          0.000000
     3         -0.000000          0.000000        -29.240407

CSA tensor (J. Mason, Solid State Nucl. Magn. Reson. 2, 285 (1993))
  for chemical shielding  (including the isotropic core contribution)
  BDIR labels direction of applied magnetic field (i.e. B0)
  For BDIR==1, B0 along x-axis, etc.
  Induced field listed along cartesian directions for each BDIR
 ------------------------------------------------------------------------------------------
                 EXCLUDING G=0 CONTRIBUTION              INCLUDING G=0 CONTRIBUTION
 ------------------------------------------------------------------------------------------
  ion  BDIR            X           Y           Z                X           Y           Z
          (   iso_shield        span        skew ) (   iso_shield        span        skew )
 ------------------------------------------------------------------------------------------
    1     1    2517.0278      0.0000     -0.0000        2529.4788      0.0000     -0.0000
          2       0.0000   2517.0278      0.0000           0.0000   2529.4788      0.0000
          3      -0.0000     -0.0000   2517.0278          -0.0000     -0.0000   2529.4788
          (    2517.0278      0.0000      0.0000 ) (    2529.4788      0.0000      0.0000 )
    2     1    3426.8700      0.0000     -0.0000        3439.3210      0.0000     -0.0000
          2       0.0000   3426.8700     -0.0000           0.0000   3439.3210     -0.0000
          3       0.0000      0.0000   3426.8700           0.0000      0.0000   3439.3210
          (    3426.8700      0.0000      0.0000 ) (    3439.3210      0.0000      0.0000 )
```

The susceptibility's mean is -29.2. For a cell of 47.3 Å³ that is -1.027×10⁻⁶ by volume, so the sample's own field adds −(8π/3) × (-1.027) = 8.60 ppm. Atom 1's tensor without that term has the diagonal 2517.03, 2517.03, 2517.03, whose mean is 2517.03. With the term, and averaged over like atoms, Br1 has 2525.63 ppm. Like atoms differ by at most 0.00 ppm before they are averaged.

| Site | σ₁₁ | σ₂₂ | σ₃₃ | Isotropic |
| --- | --- | --- | --- | --- |
| Br1 | 2525.6 | 2525.6 | 2525.6 | 2525.6 |
| Ag1 | 3435.5 | 3435.5 | 3435.5 | 3435.5 |

The coarser mesh makes the crystal repeat after at least 28.7 Å, with 500 k-points. On it r²SCAN-L's least direct gap is 3.20 eV. VASP's susceptibility, in 10⁻⁶ cm³ per mole of cells, and its tensors, in ppm, are:

```
Approximate magnetic susceptibility, vGv (10^-6 cm^3/mole)
     1        -29.407388         -0.000000         -0.000000
     2          0.000000        -29.407388         -0.000000
     3         -0.000000          0.000000        -29.407388

CSA tensor (J. Mason, Solid State Nucl. Magn. Reson. 2, 285 (1993))
  for chemical shielding  (including the isotropic core contribution)
  BDIR labels direction of applied magnetic field (i.e. B0)
  For BDIR==1, B0 along x-axis, etc.
  Induced field listed along cartesian directions for each BDIR
 ------------------------------------------------------------------------------------------
                 EXCLUDING G=0 CONTRIBUTION              INCLUDING G=0 CONTRIBUTION
 ------------------------------------------------------------------------------------------
  ion  BDIR            X           Y           Z                X           Y           Z
          (   iso_shield        span        skew ) (   iso_shield        span        skew )
 ------------------------------------------------------------------------------------------
    1     1    2516.2742      0.0000      0.0000        2528.7971      0.0000      0.0000
          2       0.0000   2516.2742     -0.0000           0.0000   2528.7971     -0.0000
          3       0.0000     -0.0000   2516.2742           0.0000     -0.0000   2528.7971
          (    2516.2742      0.0000      0.0000 ) (    2528.7971      0.0000      0.0000 )
    2     1    3426.9610     -0.0000     -0.0000        3439.4840     -0.0000     -0.0000
          2      -0.0000   3426.9610     -0.0000          -0.0000   3439.4840     -0.0000
          3      -0.0000      0.0000   3426.9610          -0.0000      0.0000   3439.4840
          (    3426.9610      0.0000      0.0000 ) (    3439.4840      0.0000      0.0000 )
```

The susceptibility's mean is -29.4. For a cell of 47.3 Å³ that is -1.033×10⁻⁶ by volume, so the sample's own field adds −(8π/3) × (-1.033) = 8.65 ppm. Atom 1's tensor without that term has the diagonal 2516.27, 2516.27, 2516.27, whose mean is 2516.27. With the term, and averaged over like atoms, Br1 has 2524.93 ppm. Like atoms differ by at most 0.00 ppm before they are averaged.

| Site | σ₁₁ | σ₂₂ | σ₃₃ | Isotropic |
| --- | --- | --- | --- | --- |
| Br1 | 2524.9 | 2524.9 | 2524.9 | 2524.9 |
| Ag1 | 3435.6 | 3435.6 | 3435.6 | 3435.6 |

| Site | Atoms | Isotropic shielding (ppm) | Span (ppm) | Skew |
| --- | --- | --- | --- | --- |
| Br1 | 1 | 2525.6 ± 0.7 | 0.0 ± <0.1 | none |
| Ag1 | 1 | 3435.5 ± 0.1 | 0.0 ± <0.1 | none |

### CsF, a competing phase

Within 0.02 Å its space group is Fm-3m, and its cell of 2 atoms has these vectors in Å, which fix x, y and z: a₁ = (0.0000, 2.9773, 2.9773); a₂ = (2.9773, 0.0000, 2.9773); a₃ = (2.9773, 2.9773, 0.0000). Each atom's number in VASP's tables for this cell (a supercell has its own), its site and its fractional coordinates are:

```
  1 F1    0.50000 0.50000 0.50000
  2 Cs1   0.00000 0.00000 0.00000
```

| Site | Atoms in the cell | Neighbours (within 1.2 times either atom's nearest, as they are or scaled by covalent radii, with no atom but hydrogen between; a cation among anions lists only those) |
| --- | --- | --- |
| F1 | 1 | 6 Cs at 2.98 Å |
| Cs1 | 1 | 6 F at 2.98 Å |

The main mesh makes the crystal repeat after at least 29.8 Å, with 500 k-points. On it r²SCAN-L's least direct gap is 6.04 eV. VASP's susceptibility, in 10⁻⁶ cm³ per mole of cells, and its tensors, in ppm, are:

```
Approximate magnetic susceptibility, vGv (10^-6 cm^3/mole)
     1        -32.230404         -0.000000         -0.000000
     2         -0.000000        -32.230404          0.000000
     3         -0.000000          0.000000        -32.230404

CSA tensor (J. Mason, Solid State Nucl. Magn. Reson. 2, 285 (1993))
  for chemical shielding  (including the isotropic core contribution)
  BDIR labels direction of applied magnetic field (i.e. B0)
  For BDIR==1, B0 along x-axis, etc.
  Induced field listed along cartesian directions for each BDIR
 ------------------------------------------------------------------------------------------
                 EXCLUDING G=0 CONTRIBUTION              INCLUDING G=0 CONTRIBUTION
 ------------------------------------------------------------------------------------------
  ion  BDIR            X           Y           Z                X           Y           Z
          (   iso_shield        span        skew ) (   iso_shield        span        skew )
 ------------------------------------------------------------------------------------------
    1     1     121.6532     -0.0000     -0.0000         133.3979     -0.0000     -0.0000
          2      -0.0000    121.6532      0.0000          -0.0000    133.3979      0.0000
          3      -0.0000      0.0000    121.6532          -0.0000      0.0000    133.3979
          (     121.6532      0.0000      0.0000 ) (     133.3979      0.0000      0.0000 )
    2     1    5475.6564     -0.0000     -0.0000        5487.4011     -0.0000     -0.0000
          2      -0.0000   5475.6564      0.0000          -0.0000   5487.4011      0.0000
          3      -0.0000      0.0000   5475.6564          -0.0000      0.0000   5487.4011
          (    5475.6564      0.0000      0.0000 ) (    5487.4011      0.0000      0.0000 )
```

The susceptibility's mean is -32.2. For a cell of 52.8 Å³ that is -1.014×10⁻⁶ by volume, so the sample's own field adds −(8π/3) × (-1.014) = 8.49 ppm. Atom 1's tensor without that term has the diagonal 121.65, 121.65, 121.65, whose mean is 121.65. With the term, and averaged over like atoms, F1 has 130.15 ppm. Like atoms differ by at most 0.00 ppm before they are averaged.

| Site | σ₁₁ | σ₂₂ | σ₃₃ | Isotropic |
| --- | --- | --- | --- | --- |
| F1 | 130.1 | 130.1 | 130.1 | 130.1 |
| Cs1 | 5484.2 | 5484.2 | 5484.2 | 5484.2 |

The coarser mesh makes the crystal repeat after at least 17.9 Å, with 108 k-points. On it r²SCAN-L's least direct gap is 6.46 eV. VASP's susceptibility, in 10⁻⁶ cm³ per mole of cells, and its tensors, in ppm, are:

```
Approximate magnetic susceptibility, vGv (10^-6 cm^3/mole)
     1        -32.096337          0.000000          0.000000
     2          0.000000        -32.096337         -0.000000
     3          0.000000          0.000000        -32.096337

CSA tensor (J. Mason, Solid State Nucl. Magn. Reson. 2, 285 (1993))
  for chemical shielding  (including the isotropic core contribution)
  BDIR labels direction of applied magnetic field (i.e. B0)
  For BDIR==1, B0 along x-axis, etc.
  Induced field listed along cartesian directions for each BDIR
 ------------------------------------------------------------------------------------------
                 EXCLUDING G=0 CONTRIBUTION              INCLUDING G=0 CONTRIBUTION
 ------------------------------------------------------------------------------------------
  ion  BDIR            X           Y           Z                X           Y           Z
          (   iso_shield        span        skew ) (   iso_shield        span        skew )
 ------------------------------------------------------------------------------------------
    1     1     122.8461     -0.0000     -0.0000         134.5507     -0.0000     -0.0000
          2      -0.0000    122.8461     -0.0000          -0.0000    134.5507     -0.0000
          3       0.0000      0.0000    122.8461           0.0000      0.0000    134.5507
          (     122.8461      0.0000      0.0000 ) (     134.5507      0.0000      0.0000 )
    2     1    5480.0760     -0.0000      0.0000        5491.7806     -0.0000      0.0000
          2      -0.0000   5480.0760      0.0000          -0.0000   5491.7806      0.0000
          3      -0.0000     -0.0000   5480.0760          -0.0000     -0.0000   5491.7806
          (    5480.0760      0.0000      0.0000 ) (    5491.7806      0.0000      0.0000 )
```

The susceptibility's mean is -32.1. For a cell of 52.8 Å³ that is -1.010×10⁻⁶ by volume, so the sample's own field adds −(8π/3) × (-1.010) = 8.46 ppm. Atom 1's tensor without that term has the diagonal 122.85, 122.85, 122.85, whose mean is 122.85. With the term, and averaged over like atoms, F1 has 131.30 ppm. Like atoms differ by at most 0.00 ppm before they are averaged.

| Site | σ₁₁ | σ₂₂ | σ₃₃ | Isotropic |
| --- | --- | --- | --- | --- |
| F1 | 131.3 | 131.3 | 131.3 | 131.3 |
| Cs1 | 5488.5 | 5488.5 | 5488.5 | 5488.5 |

| Site | Atoms | Isotropic shielding (ppm) | Span (ppm) | Skew |
| --- | --- | --- | --- | --- |
| F1 | 1 | 130.1 ± 1.2 | 0.0 ± <0.1 | none |
| Cs1 | 1 | 5484.2 ± 4.4 | 0.0 ± <0.1 | none |

### RbF, a competing phase

Within 0.02 Å its space group is Fm-3m, and its cell of 2 atoms has these vectors in Å, which fix x, y and z: a₁ = (0.0000, 2.7977, 2.7977); a₂ = (2.7977, 0.0000, 2.7977); a₃ = (2.7977, 2.7977, 0.0000). Each atom's number in VASP's tables for this cell (a supercell has its own), its site and its fractional coordinates are:

```
  1 F1    0.50000 0.50000 0.50000
  2 Rb1   0.00000 0.00000 0.00000
```

| Site | Atoms in the cell | Neighbours (within 1.2 times either atom's nearest, as they are or scaled by covalent radii, with no atom but hydrogen between; a cation among anions lists only those) |
| --- | --- | --- |
| F1 | 1 | 6 Rb at 2.80 Å |
| Rb1 | 1 | 6 F at 2.80 Å |

The main mesh makes the crystal repeat after at least 28 Å, with 500 k-points. On it r²SCAN-L's least direct gap is 6.38 eV. VASP's susceptibility, in 10⁻⁶ cm³ per mole of cells, and its tensors, in ppm, are:

```
Approximate magnetic susceptibility, vGv (10^-6 cm^3/mole)
     1        -26.771949          0.000000         -0.000000
     2          0.000000        -26.771949          0.000000
     3         -0.000000          0.000000        -26.771949

CSA tensor (J. Mason, Solid State Nucl. Magn. Reson. 2, 285 (1993))
  for chemical shielding  (including the isotropic core contribution)
  BDIR labels direction of applied magnetic field (i.e. B0)
  For BDIR==1, B0 along x-axis, etc.
  Induced field listed along cartesian directions for each BDIR
 ------------------------------------------------------------------------------------------
                 EXCLUDING G=0 CONTRIBUTION              INCLUDING G=0 CONTRIBUTION
 ------------------------------------------------------------------------------------------
  ion  BDIR            X           Y           Z                X           Y           Z
          (   iso_shield        span        skew ) (   iso_shield        span        skew )
 ------------------------------------------------------------------------------------------
    1     1     223.2283      0.0000     -0.0000         233.9743      0.0000     -0.0000
          2       0.0000    223.2283      0.0000           0.0000    233.9743      0.0000
          3      -0.0000      0.0000    223.2283          -0.0000      0.0000    233.9743
          (     223.2283      0.0000      0.0000 ) (     233.9743      0.0000      0.0000 )
    2     1    3138.8563      0.0000     -0.0000        3149.6024      0.0000     -0.0000
          2      -0.0000   3138.8563      0.0000          -0.0000   3149.6024      0.0000
          3       0.0000     -0.0000   3138.8563           0.0000     -0.0000   3149.6024
          (    3138.8563      0.0000      0.0000 ) (    3149.6024      0.0000      0.0000 )
```

The susceptibility's mean is -26.8. For a cell of 43.8 Å³ that is -1.015×10⁻⁶ by volume, so the sample's own field adds −(8π/3) × (-1.015) = 8.50 ppm. Atom 1's tensor without that term has the diagonal 223.23, 223.23, 223.23, whose mean is 223.23. With the term, and averaged over like atoms, F1 has 231.73 ppm. Like atoms differ by at most 0.00 ppm before they are averaged.

| Site | σ₁₁ | σ₂₂ | σ₃₃ | Isotropic |
| --- | --- | --- | --- | --- |
| F1 | 231.7 | 231.7 | 231.7 | 231.7 |
| Rb1 | 3147.4 | 3147.4 | 3147.4 | 3147.4 |

The coarser mesh makes the crystal repeat after at least 22.4 Å, with 256 k-points. On it r²SCAN-L's least direct gap is 6.55 eV. VASP's susceptibility, in 10⁻⁶ cm³ per mole of cells, and its tensors, in ppm, are:

```
Approximate magnetic susceptibility, vGv (10^-6 cm^3/mole)
     1        -26.938126         -0.000000         -0.000000
     2         -0.000000        -26.938126          0.000000
     3         -0.000000          0.000000        -26.938126

CSA tensor (J. Mason, Solid State Nucl. Magn. Reson. 2, 285 (1993))
  for chemical shielding  (including the isotropic core contribution)
  BDIR labels direction of applied magnetic field (i.e. B0)
  For BDIR==1, B0 along x-axis, etc.
  Induced field listed along cartesian directions for each BDIR
 ------------------------------------------------------------------------------------------
                 EXCLUDING G=0 CONTRIBUTION              INCLUDING G=0 CONTRIBUTION
 ------------------------------------------------------------------------------------------
  ion  BDIR            X           Y           Z                X           Y           Z
          (   iso_shield        span        skew ) (   iso_shield        span        skew )
 ------------------------------------------------------------------------------------------
    1     1     223.3582      0.0000     -0.0000         234.1890      0.0000     -0.0000
          2       0.0000    223.3582      0.0000           0.0000    234.1890      0.0000
          3       0.0000      0.0000    223.3582           0.0000      0.0000    234.1890
          (     223.3582      0.0000      0.0000 ) (     234.1890      0.0000      0.0000 )
    2     1    3139.0046      0.0000     -0.0000        3149.8354      0.0000     -0.0000
          2      -0.0000   3139.0046      0.0000          -0.0000   3149.8354      0.0000
          3      -0.0000      0.0000   3139.0046          -0.0000      0.0000   3149.8354
          (    3139.0046      0.0000      0.0000 ) (    3149.8354      0.0000      0.0000 )
```

The susceptibility's mean is -26.9. For a cell of 43.8 Å³ that is -1.021×10⁻⁶ by volume, so the sample's own field adds −(8π/3) × (-1.021) = 8.56 ppm. Atom 1's tensor without that term has the diagonal 223.36, 223.36, 223.36, whose mean is 223.36. With the term, and averaged over like atoms, F1 has 231.91 ppm. Like atoms differ by at most 0.00 ppm before they are averaged.

| Site | σ₁₁ | σ₂₂ | σ₃₃ | Isotropic |
| --- | --- | --- | --- | --- |
| F1 | 231.9 | 231.9 | 231.9 | 231.9 |
| Rb1 | 3147.6 | 3147.6 | 3147.6 | 3147.6 |

| Site | Atoms | Isotropic shielding (ppm) | Span (ppm) | Skew |
| --- | --- | --- | --- | --- |
| F1 | 1 | 231.7 ± 0.2 | 0.0 ± <0.1 | none |
| Rb1 | 1 | 3147.4 ± 0.2 | 0.0 ± <0.1 | none |

### Shifts

F's mean shielding in CsF is 130.1 ppm, so F1 has a shift of 130.1 − (267.8) = -137.7 ppm. The others follow in the same way.

| Element | Reference | Its mean shielding (ppm) |
| --- | --- | --- |
| F | CsF | 130.1 |
| Br | AgBr | 2525.6 |
| Rb | RbF | 3147.4 |
| Ag | AgBr | 3435.5 |
| Cs | CsF | 5484.2 |

| Phase | Site | Reference | Shift (ppm) |
| --- | --- | --- | --- |
| S1 | F1 | CsF | -137.7 ± 0.9 |
| RbF | F1 | CsF | -101.6 ± 1.0 |
| S1 | Br1 | AgBr | -307.9 ± 4.4 |
| S1 | Rb1 | RbF | -1.0 ± 0.2 |
| S1 | Ag1 | AgBr | +194.2 ± 1.5 |
| S1 | Cs1 | CsF | -40.2 ± 3.3 |

### Pictures

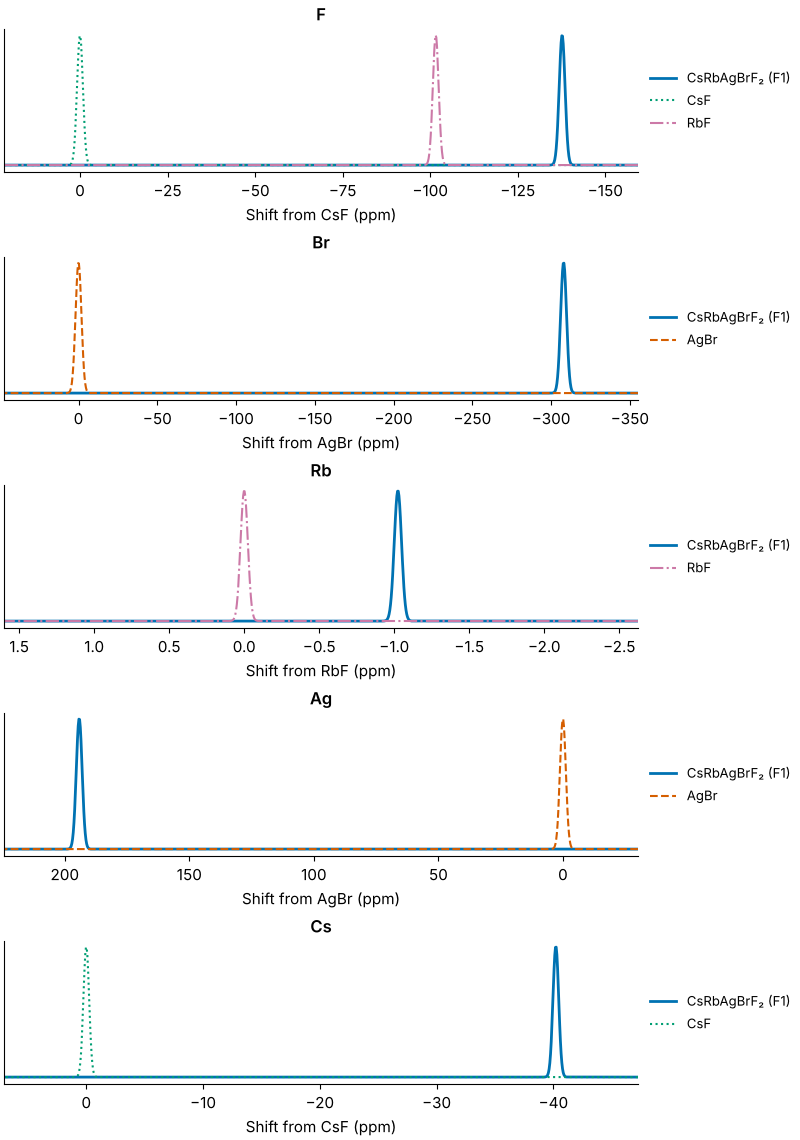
The isotropic NMR lines of CsRbAgBrF2 (F1) and of its competing phases, as fast spinning would leave them, in r²SCAN-L. Areas follow the numbers of atoms. The widths are only for drawing, and quadrupolar shifts and broadening are left out.

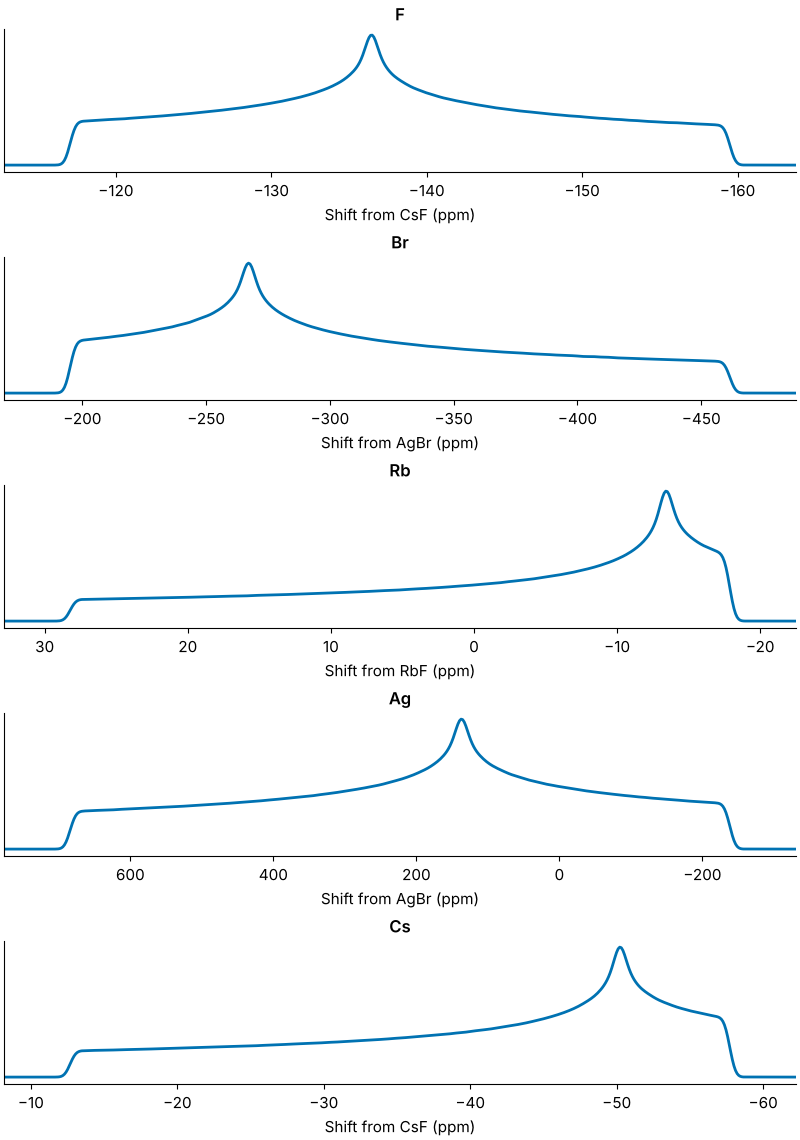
The lines of a powder of CsRbAgBrF2 (S1) at rest, from the shieldings' anisotropy alone. Thick lines are the sums, and thin ones single sites. Quadrupolar and dipolar broadening are left out.

### Wall times

Each is the whole time from the start to the converged result. Like runs can differ several times over from one machine to another.

```
VASP, r²SCAN-L, NMR shieldings, CsRbAgBrF2 (S1), 12 atoms, 600 eV, 192 k-points: 25.4 min on 60 virtual CPU cores (Intel(R) Xeon(R) Processor)
VASP, r²SCAN-L, NMR shieldings, CsRbAgBrF2 (S1), 12 atoms, 600 eV, 72 k-points: 20.7 min on 16 virtual CPU cores (Intel(R) Xeon(R) Processor)
VASP, r²SCAN-L, NMR shieldings, AgBr, 2 atoms, 600 eV, 864 k-points: 0.93 min on 16 virtual CPU cores (AMD EPYC)
VASP, r²SCAN-L, NMR shieldings, AgBr, 2 atoms, 600 eV, 500 k-points: 1.1 min on 16 virtual CPU cores (AMD EPYC)
VASP, r²SCAN-L, NMR shieldings, CsF, 2 atoms, 600 eV, 500 k-points: 1.4 min on 16 virtual CPU cores (Intel(R) Xeon(R) Processor @ 2.80GHz)
VASP, r²SCAN-L, NMR shieldings, CsF, 2 atoms, 600 eV, 108 k-points: 0.78 min on 16 virtual CPU cores (AMD EPYC)
VASP, r²SCAN-L, NMR shieldings, RbF, 2 atoms, 600 eV, 500 k-points: 1.1 min on 16 virtual CPU cores (AMD EPYC)
VASP, r²SCAN-L, NMR shieldings, RbF, 2 atoms, 600 eV, 256 k-points: 0.80 min on 16 virtual CPU cores (Intel(R) Xeon(R) Processor @ 2.80GHz)
```

## Core-level photoemission of CsRbAgBrF2, polymorph F1

A core electron's binding energy is the cost of taking it out, and has two parts. The first is the depth of its level in the ground state, which follows the electrostatic potential at the atom. The second is the energy that the other electrons gain as they screen the hole. The second's change between crystals can outweigh the first's, so both are calculated. What the hole adds to the depth is E(hole) − E(ground) + the level in that supercell + the images' correction, or in a metal less the Fermi level in place of that correction. Softer PAW files move the zero of all levels, so a supercell's level differs from that in the crystal's own cell.

The depths come from the crystal's own cell, in r²SCAN at a cutoff of 500 eV, on the structure that r²SCAN+rVV10 relaxed. They are repeated in LAK, a meta-GGA of another design, for an error bar. A level includes exchange and correlation, and feels the potential over its own shell, so its shifts differ from shell to shell, and from those of the electrostatic potential at the core. The holes are made one at a time in supercells, in the same functional at 450 eV with the atoms held, and with softer PAW files for the atoms that only screen. They are made on sites that are picked to differ in depth and in neighbours, and each other site takes the screening of the one that is most like it in both.

Every energy with a hole holds a constant of that atom's PAW file, so the sums below aren't binding energies, and only their differences between crystals or sites have meaning. Each crystal's energies are counted from its own valence top, or from its Fermi level if it has no gap. A spectrometer counts from the Fermi level, whose place in a gap depends on the sample, so a measurement would shift all of one insulator's lines together, and their spacings are the safer test. Spin–orbit partners, multiplets and satellites aren't calculated.

Ordering of polymorph F1: S1, Pmmn, 12 atoms, standing for orderings with 97% of the polymorph's weight at 300 K.

For reference, AgBr, CsF and RbF are relaxed in the same way and put through the same calculation. They made up the lowest mixture of competing phases at 0 K in the learned potential of the structure search. DFT may favour another mixture, so a sample that split could hold other phases, with other spectra.

### CsRbAgBrF2, polymorph F1, ordering S1

Within 0.02 Å its space group is Pmmn, and its cell of 12 atoms has these vectors in Å, which fix x, y and z: a₁ = (4.3463, 0.0000, 0.0000); a₂ = (0.0000, 6.5777, 0.0000); a₃ = (0.0000, 0.0000, 10.4573). Each atom's number in VASP's tables for this cell (a supercell has its own), its site and its fractional coordinates are:

(This output is printed above, under “NMR shieldings of CsRbAgBrF2, polymorph F1”.)

(This table is printed above, under “NMR shieldings of CsRbAgBrF2, polymorph F1”.)

The ground state in r²SCAN, on a 5×4×3 mesh, where the highest filled level is at 1.2957 and the lowest empty one at 4.2950 eV. Its core levels, by atom, are:

```
       N       E                     dE             d eps       ncg     rms          rms(c)
DAV:  13    -0.187829598702E+03    0.14583E-06   -0.28180E-06  1856   0.132E-02
   1 F= -.18782960E+03 E0= -.18782960E+03  d E =-.410719E-33

the core state eigenenergies are
   1-  1s   -666.4723
   2-  1s   -666.4723
   3-  1s   -666.4723
   4-  1s   -666.4723
   5-  1s -13385.6016  2s  -1751.0963  2p  -1548.1060  3s   -241.2129  3p   -175.8614
       3d    -67.2751
   6-  1s -13385.6016  2s  -1751.0963  2p  -1548.1060  3s   -241.2129  3p   -175.8614
       3d    -67.2751
   7-  1s -15106.3592  2s  -2028.4347  2p  -1802.1227  3s   -302.3168  3p   -228.4520
       3d   -105.8729
   8-  1s -15106.3592  2s  -2028.4347  2p  -1802.1227  3s   -302.3168  3p   -228.4520
       3d   -105.8729
   9-  1s -25428.3850  2s  -3761.7882  2p  -3379.4580  3s   -694.5416  3p   -567.7094
       3d   -367.6451
  10-  1s -25428.3850  2s  -3761.7882  2p  -3379.4580  3s   -694.5416  3p   -567.7094
       3d   -367.6451
  11-  1s -35916.0826  2s  -5656.1660  2p  -5079.8025  3s  -1182.0399  3p   -995.3909
       3d   -721.7574  4s   -222.4066  4p   -162.1350  4d    -73.8376
  12-  1s -35916.0826  2s  -5656.1660  2p  -5079.8025  3s  -1182.0399  3p   -995.3909
       3d   -721.7574  4s   -222.4066  4p   -162.1350  4d    -73.8376
```

The ground state in LAK, on a 5×4×3 mesh, where the highest filled level is at 1.3617 and the lowest empty one at 4.4933 eV. Its core levels, by atom, are:

```
       N       E                     dE             d eps       ncg     rms          rms(c)
DAV:  14     0.167179612394E+03    0.59717E-06   -0.18944E-06  1896   0.135E-02
   1 F= 0.16717961E+03 E0= 0.16717961E+03  d E =-.165349E-14

the core state eigenenergies are
   1-  1s   -667.3924
   2-  1s   -667.3924
   3-  1s   -667.3924
   4-  1s   -667.3924
   5-  1s -13400.5477  2s  -1758.7928  2p  -1556.6392  3s   -244.8809  3p   -179.2457
       3d    -69.9624
   6-  1s -13400.5477  2s  -1758.7928  2p  -1556.6392  3s   -244.8809  3p   -179.2457
       3d    -69.9624
   7-  1s -15122.1808  2s  -2036.6372  2p  -1811.2096  3s   -306.1095  3p   -232.0056
       3d   -108.8671
   8-  1s -15122.1808  2s  -2036.6372  2p  -1811.2096  3s   -306.1095  3p   -232.0056
       3d   -108.8671
   9-  1s -25449.6352  2s  -3773.4160  2p  -3392.1399  3s   -699.1669  3p   -572.3485
       3d   -372.5397
  10-  1s -25449.6352  2s  -3773.4160  2p  -3392.1399  3s   -699.1669  3p   -572.3485
       3d   -372.5397
  11-  1s -35941.7810  2s  -5670.7986  2p  -5095.6518  3s  -1187.9177  3p  -1001.4833
       3d   -728.6870  4s   -225.4761  4p   -165.0882  4d    -76.3113
  12-  1s -35941.7810  2s  -5670.7986  2p  -5095.6518  3s  -1187.9177  3p  -1001.4833
       3d   -728.6870  4s   -225.4761  4p   -165.0882  4d    -76.3113
```

A level's depth is the highest filled level less its own energy:

| Site | Shell | Depth in r²SCAN (eV) | Depth in LAK (eV) |
| --- | --- | --- | --- |
| F1 | 1s | 667.768 | 668.754 |
| Br1 | 3d | 68.571 | 71.324 |
| Rb1 | 3d | 107.169 | 110.229 |
| Ag1 | 3d | 368.941 | 373.901 |
| Cs1 | 3d | 723.053 | 730.049 |

Its holes are made in a supercell of 48 atoms, in which a hole's images lie at least 10.9 Å away. The electron leaves the cell, whose charge a uniform background cancels.

The charge's images are screened by the electrons' permittivity, which r²SCAN gives, for independent particles and at zero frequency, as:

```
  frequency dependent      REAL DIELECTRIC FUNCTION (independent particle, no local field effects) density-density
     E(ev)        X           Y           Z          XY          YZ          ZX
  --------------------------------------------------------------------------------------------------------------
    0.000000    3.213474    2.825582    3.007946    0.000000    0.000000    0.000000
```

With it, Ewald's sum for a point charge in this supercell gives 0.645 eV, which the images have taken off the hole's energy and is added back.

A hole in F1's 1s shell, on a 2×2×2 mesh. The settings with the hole are below, and then the last cycles without it and with it.

```
ENCUT = 450
LREAL = Auto
NBANDS = 200
ISMEAR = 0
SIGMA = 0.03
METAGGA = R2SCAN
ICORELEVEL = 2
CLNT = 1
CLN = 1
CLL = 0
CLZ = 1
NELECT = 384.0

       N       E                     dE             d eps       ncg     rms          rms(c)
DAV:   7    -0.735802144465E+03    0.32235E-03   -0.25722E-03  3660   0.131E-01    0.330E-02
DAV:   8    -0.735802185765E+03   -0.41300E-04   -0.15475E-04  2850   0.445E-02
   1 F= -.73580219E+03 E0= -.73580219E+03  d E =-.430451E-17
the core state eigenenergies are
   1-  1s   -668.1382

       N       E                     dE             d eps       ncg     rms          rms(c)
DAV:  13    -0.913695130535E+03    0.16453E-04   -0.62084E-04  3990   0.967E-02    0.358E-02
DAV:  14    -0.913695141083E+03   -0.10548E-04   -0.36196E-04  3585   0.680E-02
   1 F= -.91369514E+03 E0= -.91369514E+03  d E =-.167338E-12
```

VASP's list of core levels for the supercell without the hole has it at -668.1382 eV. So the hole adds (-913.695) − (-735.802) + (-668.138) + 0.645 = -845.387 eV to the level's depth.

A hole in Br1's 3d shell, on a 2×2×2 mesh. The settings with the hole are below, and then the last cycles without it and with it.

```
ENCUT = 450
LREAL = Auto
NBANDS = 200
ISMEAR = 0
SIGMA = 0.03
METAGGA = R2SCAN
ICORELEVEL = 2
CLNT = 2
CLN = 3
CLL = 2
CLZ = 1
NELECT = 384.0

       N       E                     dE             d eps       ncg     rms          rms(c)
DAV:   7    -0.735844850932E+03    0.28957E-03   -0.21164E-03  2264   0.115E-01    0.285E-02
DAV:   8    -0.735844878143E+03   -0.27210E-04   -0.12374E-04  1432   0.401E-02
   1 F= -.73584488E+03 E0= -.73584488E+03  d E =-.180158E-17
the core state eigenenergies are
  17-  1s -13387.0282  2s  -1752.5218  2p  -1549.5316  3s   -242.6369  3p   -177.2852
       3d    -68.6988

       N       E                     dE             d eps       ncg     rms          rms(c)
DAV:  15    -0.801657687476E+03    0.68061E-04   -0.58858E-04  2280   0.998E-02    0.188E-02
DAV:  16    -0.801657708369E+03   -0.20893E-04   -0.70051E-05  1344   0.323E-02
   1 F= -.80165771E+03 E0= -.80165771E+03  d E =-.791569E-22
```

VASP's list of core levels for the supercell without the hole has it at -68.6988 eV. So the hole adds (-801.658) − (-735.845) + (-68.699) + 0.645 = -133.867 eV to the level's depth.

A hole in Rb1's 3d shell, on a 2×2×2 mesh. The settings with the hole are below, and then the last cycles without it and with it.

```
ENCUT = 450
LREAL = Auto
NBANDS = 201
ISMEAR = 0
SIGMA = 0.03
NELECT = 386.0
METAGGA = R2SCAN
ICORELEVEL = 2
CLNT = 3
CLN = 3
CLL = 2
CLZ = 1

       N       E                     dE             d eps       ncg     rms          rms(c)
DAV:   8    -0.738171845190E+03    0.82305E-04   -0.19796E-04  1984   0.528E-02    0.487E-02
DAV:   9    -0.738171801830E+03    0.43360E-04   -0.26267E-04  2019   0.597E-02
   1 F= -.73817180E+03 E0= -.73817180E+03  d E =-.169984E-22
the core state eigenenergies are
  25-  1s -15107.6419  2s  -2029.7169  2p  -1803.4050  3s   -303.5982  3p   -229.7334
       3d   -107.1542

       N       E                     dE             d eps       ncg     rms          rms(c)
DAV:  29    -0.841324650202E+03    0.36168E-03   -0.14461E-03  2208   0.107E-01    0.373E-01
DAV:  30    -0.841324635779E+03    0.14423E-04   -0.16346E-04  1856   0.525E-02
   1 F= -.84132464E+03 E0= -.84132464E+03  d E =-.192729E-15
```

VASP's list of core levels for the supercell without the hole has it at -107.1542 eV. So the hole adds (-841.325) − (-738.172) + (-107.154) + 0.645 = -209.662 eV to the level's depth.

A hole in Ag1's 3d shell, on a 2×2×2 mesh. The settings with the hole are below, and then the last cycles without it and with it.

```
ENCUT = 450
LREAL = Auto
NBANDS = 204
ISMEAR = 0
SIGMA = 0.03
NELECT = 392.0
METAGGA = R2SCAN
ICORELEVEL = 2
CLNT = 4
CLN = 3
CLL = 2
CLZ = 1

       N       E                     dE             d eps       ncg     rms          rms(c)
DAV:   7    -0.733731075454E+03    0.17130E-03   -0.11161E-03  3120   0.101E-01    0.298E-02
DAV:   8    -0.733731063276E+03    0.12178E-04   -0.10811E-04  1560   0.342E-02
   1 F= -.73373106E+03 E0= -.73373106E+03  d E =-.105696E-30
the core state eigenenergies are
  33-  1s -25429.6489  2s  -3763.0842  2p  -3380.7492  3s   -695.8951  3p   -569.0628
       3d   -368.9940

       N       E                     dE             d eps       ncg     rms          rms(c)
DAV:  12    -0.115834996850E+04    0.77166E-04   -0.18349E-03  3304   0.203E-01    0.963E-02
DAV:  13    -0.115834999403E+04   -0.25528E-04   -0.45542E-04  2628   0.674E-02
   1 F= -.11583500E+04 E0= -.11583500E+04  d E =-.936249E-42
```

VASP's list of core levels for the supercell without the hole has it at -368.9940 eV. So the hole adds (-1158.350) − (-733.731) + (-368.994) + 0.645 = -792.968 eV to the level's depth.

A hole in Cs1's 3d shell, on a 2×2×2 mesh. The settings with the hole are below, and then the last cycles without it and with it.

```
ENCUT = 450
LREAL = Auto
NBANDS = 200
ISMEAR = 0
SIGMA = 0.03
METAGGA = R2SCAN
ICORELEVEL = 2
CLNT = 5
CLN = 3
CLL = 2
CLZ = 1
NELECT = 384.0

       N       E                     dE             d eps       ncg     rms          rms(c)
DAV:   7    -0.737528084655E+03    0.11581E-03   -0.21808E-03  2304   0.109E-01    0.485E-02
DAV:   8    -0.737528093690E+03   -0.90350E-05   -0.19453E-04  1864   0.481E-02
   1 F= -.73752809E+03 E0= -.73752809E+03  d E =-.177282E-17
the core state eigenenergies are
  41-  1s -35917.4433  2s  -5657.5265  2p  -5081.1630  3s  -1183.4001  3p   -996.7510
       3d   -723.1175  4s   -223.7662  4p   -163.4946  4d    -75.1970

       N       E                     dE             d eps       ncg     rms          rms(c)
DAV:  50    -0.748980963074E+03    0.10740E-03   -0.94796E-04  2312   0.918E-02    0.310E-01
DAV:  51    -0.748980992573E+03   -0.29499E-04   -0.21488E-04  2032   0.369E-02
   1 F= -.74898099E+03 E0= -.74898099E+03  d E =-.338080E-19
```

VASP's list of core levels for the supercell without the hole has it at -723.1175 eV. So the hole adds (-748.981) − (-737.528) + (-723.117) + 0.645 = -733.926 eV to the level's depth.

| Site | Depth (eV) | Hole taken from | What it adds (eV) | Sum (eV) |
| --- | --- | --- | --- | --- |
| F1 | 667.768 | F1 | -845.387 | -177.619 |
| Br1 | 68.571 | Br1 | -133.867 | -65.296 |
| Rb1 | 107.169 | Rb1 | -209.662 | -102.494 |
| Ag1 | 368.941 | Ag1 | -792.968 | -424.027 |
| Cs1 | 723.053 | Cs1 | -733.926 | -10.873 |

### AgBr, a competing phase

Within 0.02 Å its space group is Fm-3m, and its cell of 2 atoms has these vectors in Å, which fix x, y and z: a₁ = (0.0000, 2.8698, 2.8698); a₂ = (2.8698, 0.0000, 2.8699); a₃ = (2.8698, 2.8698, 0.0000). Each atom's number in VASP's tables for this cell (a supercell has its own), its site and its fractional coordinates are:

```
  1 Br1   0.50000 0.50000 0.50000
  2 Ag1   0.00000 0.00000 0.00000
```

| Site | Atoms in the cell | Neighbours (within 1.2 times either atom's nearest, as they are or scaled by covalent radii, with no atom but hydrogen between; a cation among anions lists only those) |
| --- | --- | --- |
| Br1 | 1 | 6 Ag at 2.87 Å |
| Ag1 | 1 | 6 Br at 2.87 Å |

The ground state in r²SCAN, on a 7×7×7 mesh, where the highest filled level is at 2.7929 and the lowest empty one at 4.1502 eV. Its core levels, by atom, are:

```
       N       E                     dE             d eps       ncg     rms          rms(c)
DAV:   7    -0.334242172352E+02    0.33615E-06   -0.58649E-07  1696   0.398E-03
   1 F= -.33424217E+02 E0= -.33424217E+02  d E =-.150670E-81

the core state eigenenergies are
   1-  1s -13384.7522  2s  -1750.2432  2p  -1547.2534  3s   -240.3562  3p   -175.0047
       3d    -66.4180
   2-  1s -25427.4207  2s  -3760.8000  2p  -3378.4716  3s   -693.5442  3p   -566.7119
       3d   -366.6474
```

The ground state in LAK, on a 7×7×7 mesh, where the highest filled level is at 2.9473 and the lowest empty one at 4.8026 eV. Its core levels, by atom, are:

```
       N       E                     dE             d eps       ncg     rms          rms(c)
DAV:   8     0.455897791564E+02   -0.30991E-06   -0.15372E-06  1696   0.726E-03
   1 F= 0.45589779E+02 E0= 0.45589779E+02  d E =-.842747E-14

the core state eigenenergies are
   1-  1s -13399.4657  2s  -1757.7180  2p  -1555.5634  3s   -243.8213  3p   -178.1870
       3d    -68.9051
   2-  1s -25448.5394  2s  -3772.2947  2p  -3391.0200  3s   -698.0357  3p   -571.2172
       3d   -371.4085
```

A level's depth is the highest filled level less its own energy:

| Site | Shell | Depth in r²SCAN (eV) | Depth in LAK (eV) |
| --- | --- | --- | --- |
| Br1 | 3d | 69.211 | 71.852 |
| Ag1 | 3d | 369.440 | 374.356 |

Its holes are made in a supercell of 26 atoms, in which a hole's images lie at least 9.1 Å away. The electron leaves the cell, whose charge a uniform background cancels.

The charge's images are screened by the electrons' permittivity, which r²SCAN gives, for independent particles and at zero frequency, as:

```
  frequency dependent      REAL DIELECTRIC FUNCTION (independent particle, no local field effects) density-density
     E(ev)        X           Y           Z          XY          YZ          ZX
  --------------------------------------------------------------------------------------------------------------
    0.000000    5.404946    5.404946    5.404946    0.000000    0.000000   -0.000000
```

With it, Ewald's sum for a point charge in this supercell gives 0.452 eV, which the images have taken off the hole's energy and is added back.

A hole in Br1's 3d shell, on a 3×3×3 mesh. The settings with the hole are below, and then the last cycles without it and with it.

```
ENCUT = 450
LREAL = Auto
NBANDS = 125
ISMEAR = 0
SIGMA = 0.03
METAGGA = R2SCAN
ICORELEVEL = 2
CLNT = 1
CLN = 3
CLL = 2
CLZ = 1
NELECT = 234.0

       N       E                     dE             d eps       ncg     rms          rms(c)
DAV:   6    -0.461638237906E+03    0.18094E-03   -0.10391E-03  1584   0.731E-02    0.574E-02
DAV:   7    -0.461638221478E+03    0.16428E-04   -0.86586E-05  1160   0.486E-02
   1 F= -.46163822E+03 E0= -.46163822E+03  d E =-.356312E-20
the core state eigenenergies are
   1-  1s -13384.3387  2s  -1749.8282  2p  -1546.8386  3s   -239.9389  3p   -174.5874
       3d    -66.0004

       N       E                     dE             d eps       ncg     rms          rms(c)
DAV:  11    -0.530616689129E+03   -0.29027E-04   -0.23002E-04  1600   0.938E-02    0.270E-02
DAV:  12    -0.530616698023E+03   -0.88940E-05   -0.34166E-05  1000   0.197E-02
   1 F= -.53061670E+03 E0= -.53061670E+03  d E =-.627073E-17
```

VASP's list of core levels for the supercell without the hole has it at -66.0004 eV. So the hole adds (-530.617) − (-461.638) + (-66.000) + 0.452 = -134.527 eV to the level's depth.

A hole in Ag1's 3d shell, on a 3×3×3 mesh. The settings with the hole are below, and then the last cycles without it and with it.

```
ENCUT = 450
LREAL = Auto
NBANDS = 129
ISMEAR = 0
SIGMA = 0.03
NELECT = 242.0
METAGGA = R2SCAN
ICORELEVEL = 2
CLNT = 2
CLN = 3
CLL = 2
CLZ = 1

       N       E                     dE             d eps       ncg     rms          rms(c)
DAV:   7    -0.459521173143E+03    0.31106E-04   -0.26863E-03  2816   0.493E-01    0.323E-02
DAV:   8    -0.459521193680E+03   -0.20537E-04   -0.24209E-04  2056   0.110E-01
   1 F= -.45952119E+03 E0= -.45952119E+03  d E =-.447567E-45
the core state eigenenergies are
  14-  1s -25426.8537  2s  -3760.2655  2p  -3377.9322  3s   -693.0678  3p   -566.2354
       3d   -366.1664

       N       E                     dE             d eps       ncg     rms          rms(c)
DAV:  10    -0.887286233307E+03    0.26044E-03   -0.16214E-03  1872   0.110E-01    0.123E-01
DAV:  11    -0.887286227528E+03    0.57788E-05   -0.21059E-04  1592   0.655E-02
   1 F= -.88728623E+03 E0= -.88728623E+03  d E =-.176559E-26
```

VASP's list of core levels for the supercell without the hole has it at -366.1664 eV. So the hole adds (-887.286) − (-459.521) + (-366.166) + 0.452 = -793.479 eV to the level's depth.

| Site | Depth (eV) | Hole taken from | What it adds (eV) | Sum (eV) |
| --- | --- | --- | --- | --- |
| Br1 | 69.211 | Br1 | -134.527 | -65.316 |
| Ag1 | 369.440 | Ag1 | -793.479 | -424.039 |

### CsF, a competing phase

Within 0.02 Å its space group is Fm-3m, and its cell of 2 atoms has these vectors in Å, which fix x, y and z: a₁ = (0.0000, 2.9773, 2.9773); a₂ = (2.9773, 0.0000, 2.9773); a₃ = (2.9773, 2.9773, 0.0000). Each atom's number in VASP's tables for this cell (a supercell has its own), its site and its fractional coordinates are:

```
  1 F1    0.50000 0.50000 0.50000
  2 Cs1   0.00000 0.00000 0.00000
```

| Site | Atoms in the cell | Neighbours (within 1.2 times either atom's nearest, as they are or scaled by covalent radii, with no atom but hydrogen between; a cation among anions lists only those) |
| --- | --- | --- |
| F1 | 1 | 6 Cs at 2.98 Å |
| Cs1 | 1 | 6 F at 2.98 Å |

The ground state in r²SCAN, on a 7×7×7 mesh, where the highest filled level is at -0.1750 and the lowest empty one at 6.0923 eV. Its core levels, by atom, are:

```
       N       E                     dE             d eps       ncg     rms          rms(c)
DAV:   6    -0.355193054031E+02   -0.52152E-07   -0.14166E-06   976   0.121E-02
   1 F= -.35519305E+02 E0= -.35519305E+02  d E =-.538016E-28

the core state eigenenergies are
   1-  1s   -665.8002
   2-  1s -35915.5853  2s  -5655.6721  2p  -5079.3081  3s  -1181.5520  3p   -994.9029
       3d   -721.2687  4s   -221.9290  4p   -161.6585  4d    -73.3636
```

The ground state in LAK, on a 7×7×7 mesh, where the highest filled level is at -0.1554 and the lowest empty one at 5.9844 eV. Its core levels, by atom, are:

```
       N       E                     dE             d eps       ncg     rms          rms(c)
DAV:  10     0.277887524373E+02    0.27505E-06   -0.25269E-09   528   0.658E-04
   1 F= 0.27788752E+02 E0= 0.27788752E+02  d E =-.656654E-23

the core state eigenenergies are
   1-  1s   -666.7620
   2-  1s -35941.2846  2s  -5670.3055  2p  -5095.1582  3s  -1187.4304  3p  -1000.9959
       3d   -728.1990  4s   -224.9989  4p   -164.6120  4d    -75.8376
```

A level's depth is the highest filled level less its own energy:

| Site | Shell | Depth in r²SCAN (eV) | Depth in LAK (eV) |
| --- | --- | --- | --- |
| F1 | 1s | 665.625 | 666.607 |
| Cs1 | 3d | 721.094 | 728.044 |

Its holes are made in a supercell of 26 atoms, in which a hole's images lie at least 9.4 Å away. The electron leaves the cell, whose charge a uniform background cancels.

The charge's images are screened by the electrons' permittivity, which r²SCAN gives, for independent particles and at zero frequency, as:

```
  frequency dependent      REAL DIELECTRIC FUNCTION (independent particle, no local field effects) density-density
     E(ev)        X           Y           Z          XY          YZ          ZX
  --------------------------------------------------------------------------------------------------------------
    0.000000    2.454605    2.454605    2.454605    0.000000    0.000000   -0.000000
```

With it, Ewald's sum for a point charge in this supercell gives 0.959 eV, which the images have taken off the hole's energy and is added back.

A hole in F1's 1s shell, on a 2×2×2 mesh. The settings with the hole are below, and then the last cycles without it and with it.

```
ENCUT = 450
LREAL = Auto
NBANDS = 112
ISMEAR = 0
SIGMA = 0.03
METAGGA = R2SCAN
ICORELEVEL = 2
CLNT = 1
CLN = 1
CLL = 0
CLZ = 1
NELECT = 208.0

       N       E                     dE             d eps       ncg     rms          rms(c)
DAV:   8    -0.439730010632E+03    0.33410E-04   -0.77257E-05   648   0.324E-02    0.130E-02
DAV:   9    -0.439729993747E+03    0.16885E-04   -0.47225E-05   576   0.207E-02
   1 F= -.43972999E+03 E0= -.43972999E+03  d E =-.381974E-16
the core state eigenenergies are
   1-  1s   -667.4190

       N       E                     dE             d eps       ncg     rms          rms(c)
DAV:  12    -0.618343387390E+03    0.91280E-05   -0.27151E-04   928   0.607E-02    0.233E-02
DAV:  13    -0.618343383822E+03    0.35680E-05   -0.74017E-05   656   0.321E-02
   1 F= -.61834338E+03 E0= -.61834338E+03  d E =-.106072E-17
```

VASP's list of core levels for the supercell without the hole has it at -667.4190 eV. So the hole adds (-618.343) − (-439.730) + (-667.419) + 0.959 = -845.073 eV to the level's depth.

A hole in Cs1's 3d shell, on a 2×2×2 mesh. The settings with the hole are below, and then the last cycles without it and with it.

```
ENCUT = 450
LREAL = Auto
NBANDS = 112
ISMEAR = 0
SIGMA = 0.03
METAGGA = R2SCAN
ICORELEVEL = 2
CLNT = 2
CLN = 3
CLL = 2
CLZ = 1
NELECT = 208.0

       N       E                     dE             d eps       ncg     rms          rms(c)
DAV:   7    -0.441453229402E+03   -0.38792E-03   -0.33115E-03  1120   0.211E-01    0.650E-02
DAV:   8    -0.441453237724E+03   -0.83219E-05   -0.63623E-05   672   0.345E-02
   1 F= -.44145324E+03 E0= -.44145324E+03  d E =-.180277E-15
the core state eigenenergies are
  14-  1s -35916.8744  2s  -5656.9600  2p  -5080.5961  3s  -1182.8380  3p   -996.1889
       3d   -722.5549  4s   -223.2119  4p   -162.9412  4d    -74.6456

       N       E                     dE             d eps       ncg     rms          rms(c)
DAV:  18    -0.453530543989E+03   -0.66892E-04   -0.13973E-03  1040   0.114E-01    0.642E-02
DAV:  19    -0.453530528750E+03    0.15239E-04   -0.18036E-05   544   0.165E-02
   1 F= -.45353053E+03 E0= -.45353053E+03  d E =-.209650E-19
```

VASP's list of core levels for the supercell without the hole has it at -722.5549 eV. So the hole adds (-453.531) − (-441.453) + (-722.555) + 0.959 = -733.673 eV to the level's depth.

| Site | Depth (eV) | Hole taken from | What it adds (eV) | Sum (eV) |
| --- | --- | --- | --- | --- |
| F1 | 665.625 | F1 | -845.073 | -179.448 |
| Cs1 | 721.094 | Cs1 | -733.673 | -12.579 |

### RbF, a competing phase

Within 0.02 Å its space group is Fm-3m, and its cell of 2 atoms has these vectors in Å, which fix x, y and z: a₁ = (0.0000, 2.7977, 2.7977); a₂ = (2.7977, 0.0000, 2.7977); a₃ = (2.7977, 2.7977, 0.0000). Each atom's number in VASP's tables for this cell (a supercell has its own), its site and its fractional coordinates are:

```
  1 F1    0.50000 0.50000 0.50000
  2 Rb1   0.00000 0.00000 0.00000
```

| Site | Atoms in the cell | Neighbours (within 1.2 times either atom's nearest, as they are or scaled by covalent radii, with no atom but hydrogen between; a cation among anions lists only those) |
| --- | --- | --- |
| F1 | 1 | 6 Rb at 2.80 Å |
| Rb1 | 1 | 6 F at 2.80 Å |

The ground state in r²SCAN, on a 7×7×7 mesh, where the highest filled level is at -1.4888 and the lowest empty one at 4.9827 eV. Its core levels, by atom, are:

```
       N       E                     dE             d eps       ncg     rms          rms(c)
DAV:   7    -0.250123020404E+02    0.36789E-06   -0.26041E-06  1088   0.112E-02
   1 F= -.25012302E+02 E0= -.25012302E+02  d E =-.274313E-27

the core state eigenenergies are
   1-  1s   -666.8191
   2-  1s -15106.9377  2s  -2029.0168  2p  -1802.7044  3s   -302.9045  3p   -229.0398
       3d   -106.4609
```

The ground state in LAK, on a 7×7×7 mesh, where the highest filled level is at -1.5498 and the lowest empty one at 4.6422 eV. Its core levels, by atom, are:

```
       N       E                     dE             d eps       ncg     rms          rms(c)
DAV:  21     0.102137694828E+02   -0.37763E-06   -0.86680E-09   400   0.955E-04
   1 F= 0.10213769E+02 E0= 0.10213769E+02  d E =-.611505E-13

the core state eigenenergies are
   1-  1s   -667.8849
   2-  1s -15122.8178  2s  -2037.2770  2p  -1811.8491  3s   -306.7533  3p   -232.6496
       3d   -109.5113
```

A level's depth is the highest filled level less its own energy:

| Site | Shell | Depth in r²SCAN (eV) | Depth in LAK (eV) |
| --- | --- | --- | --- |
| F1 | 1s | 665.330 | 666.335 |
| Rb1 | 3d | 104.972 | 107.962 |

Its holes are made in a supercell of 26 atoms, in which a hole's images lie at least 8.8 Å away. The electron leaves the cell, whose charge a uniform background cancels.

The charge's images are screened by the electrons' permittivity, which r²SCAN gives, for independent particles and at zero frequency, as:

```
  frequency dependent      REAL DIELECTRIC FUNCTION (independent particle, no local field effects) density-density
     E(ev)        X           Y           Z          XY          YZ          ZX
  --------------------------------------------------------------------------------------------------------------
    0.000000    2.240365    2.240365    2.240365    0.000000    0.000000    0.000000
```

With it, Ewald's sum for a point charge in this supercell gives 1.119 eV, which the images have taken off the hole's energy and is added back.

A hole in F1's 1s shell, on a 2×2×2 mesh. The settings with the hole are below, and then the last cycles without it and with it.

```
ENCUT = 450
LREAL = Auto
NBANDS = 99
ISMEAR = 0
SIGMA = 0.03
METAGGA = R2SCAN
ICORELEVEL = 2
CLNT = 1
CLN = 1
CLL = 0
CLZ = 1
NELECT = 182.0

       N       E                     dE             d eps       ncg     rms          rms(c)
DAV:   6    -0.294833012611E+03    0.51516E-04   -0.88238E-04   840   0.870E-02    0.233E-02
DAV:   7    -0.294833007577E+03    0.50341E-05   -0.15217E-04   744   0.454E-02
   1 F= -.29483301E+03 E0= -.29483301E+03  d E =-.269256E-16
the core state eigenenergies are
   1-  1s   -670.6778

       N       E                     dE             d eps       ncg     rms          rms(c)
DAV:  11    -0.470000508278E+03    0.81780E-04   -0.37928E-04   880   0.900E-02    0.462E-02
DAV:  12    -0.470000503727E+03    0.45514E-05   -0.16176E-04   696   0.475E-02
   1 F= -.47000050E+03 E0= -.47000050E+03  d E =-.474368E-14
```

VASP's list of core levels for the supercell without the hole has it at -670.6778 eV. So the hole adds (-470.001) − (-294.833) + (-670.678) + 1.119 = -844.727 eV to the level's depth.

A hole in Rb1's 3d shell, on a 2×2×2 mesh. The settings with the hole are below, and then the last cycles without it and with it.

```
ENCUT = 450
LREAL = Auto
NBANDS = 100
ISMEAR = 0
SIGMA = 0.03
NELECT = 184.0
METAGGA = R2SCAN
ICORELEVEL = 2
CLNT = 2
CLN = 3
CLL = 2
CLZ = 1

       N       E                     dE             d eps       ncg     rms          rms(c)
DAV:   7    -0.297199967848E+03    0.50029E-05   -0.39343E-04   952   0.772E-02    0.114E-01
DAV:   8    -0.297199960857E+03    0.69914E-05   -0.96915E-05   672   0.630E-02
   1 F= -.29719996E+03 E0= -.29719996E+03  d E =-.670064E-19
the core state eigenenergies are
  14-  1s -15110.3241  2s  -2032.4011  2p  -1806.0890  3s   -306.2852  3p   -232.4204
       3d   -109.8414

       N       E                     dE             d eps       ncg     rms          rms(c)
DAV:  23    -0.397806335074E+03    0.63818E-04   -0.76866E-05   608   0.318E-02    0.888E-02
DAV:  24    -0.397806316317E+03    0.18757E-04   -0.28363E-05   448   0.178E-02
   1 F= -.39780632E+03 E0= -.39780632E+03  d E =-.201424E-12
```

VASP's list of core levels for the supercell without the hole has it at -109.8414 eV. So the hole adds (-397.806) − (-297.200) + (-109.841) + 1.119 = -209.329 eV to the level's depth.

| Site | Depth (eV) | Hole taken from | What it adds (eV) | Sum (eV) |
| --- | --- | --- | --- | --- |
| F1 | 665.330 | F1 | -844.727 | -179.396 |
| Rb1 | 104.972 | Rb1 | -209.329 | -104.357 |

### Shifts

The mean of F's sums in CsF, weighted by atoms, is -179.448 eV. So F1's line lies at -177.619 − (-179.448) = +1.83 eV from it. The column without the hole is the same difference of the depths alone, and the error bar is how much that changes in LAK.

| Element | Reference | Mean of its sums (eV) |
| --- | --- | --- |
| F | CsF | -179.448 |
| Br | AgBr | -65.316 |
| Rb | RbF | -104.357 |
| Ag | AgBr | -424.039 |
| Cs | CsF | -12.579 |

| Line | Phase | Site | Atoms | Reference | Shift (eV) | That shell's level, without the hole (eV) | Own hole |
| --- | --- | --- | --- | --- | --- | --- | --- |
| F 1s | S1 | F1 | 4 | CsF | +1.83 ± <0.01 | +2.14 | yes |
| F 1s | RbF | F1 | 1 | CsF | +0.05 ± 0.02 | -0.29 | yes |
| Br 3d | S1 | Br1 | 2 | AgBr | +0.02 ± 0.11 | -0.64 | yes |
| Rb 3d | S1 | Rb1 | 2 | RbF | +1.86 ± 0.07 | +2.20 | yes |
| Ag 3d | S1 | Ag1 | 2 | AgBr | +0.01 ± 0.05 | -0.50 | yes |
| Cs 3d | S1 | Cs1 | 2 | CsF | +1.71 ± 0.05 | +1.96 | yes |

The spacing of two elements' lines needs no valence top, and no correction for images while both holes stay compact, so its change from a competing phase is the surer mark. Its error bar is how much the same change, taken from the depths alone, differs in LAK.

| Lines | Phase | Competing phase | Difference of the mean sums (eV) | The same in the competing phase (eV) | Change (eV) |
| --- | --- | --- | --- | --- | --- |
| Rb 3d − F 1s | S1 | RbF | 75.125 | 75.039 | +0.09 ± 0.09 |
| Cs 3d − F 1s | S1 | CsF | 166.746 | 166.869 | -0.12 ± 0.04 |
| Ag 3d − Br 3d | S1 | AgBr | -358.731 | -358.723 | -0.01 ± 0.07 |

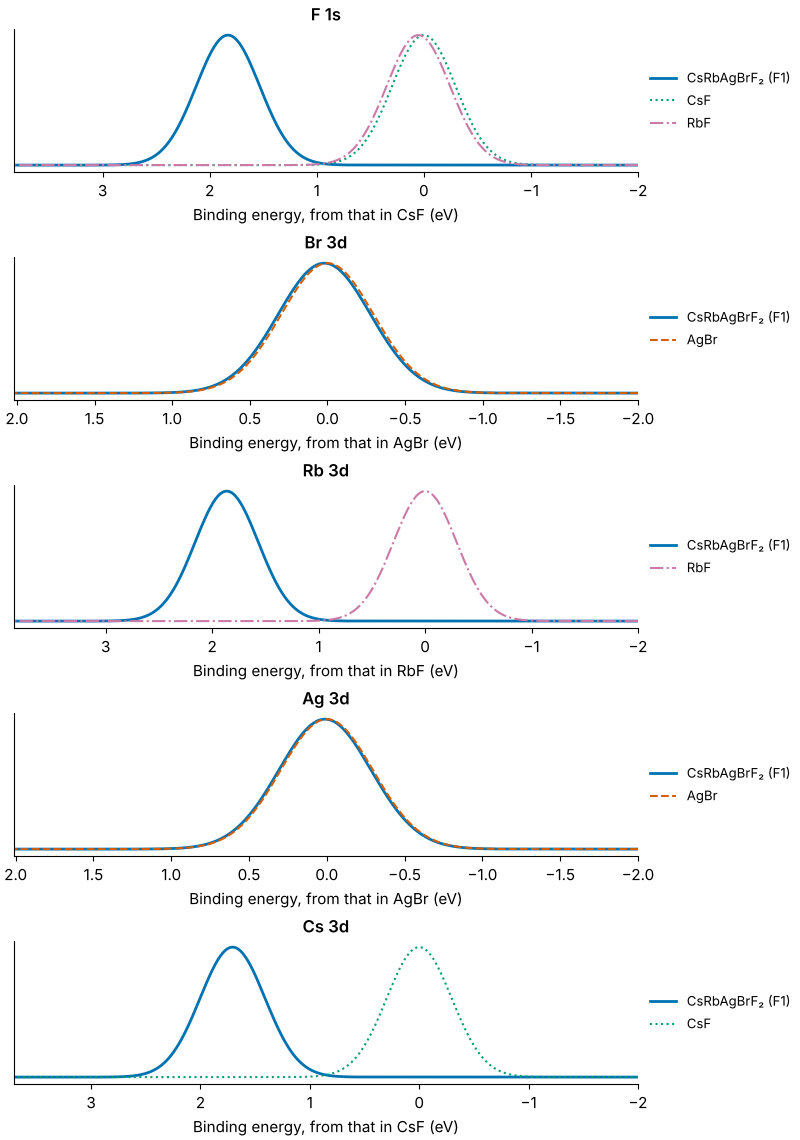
The core-level photoemission lines of CsRbAgBrF2 (F1) and of its competing phases, with a core hole, in r²SCAN. Each crystal's energies are counted from its own valence top, or Fermi level if it has no gap, so unless both are metals, an offset between two crystals' lines includes the difference between those zeros. Each panel's zero is the mean line of the phase that its axis names. Lines are drawn 0.7 eV wide, without spin–orbit partners or satellites.

### Wall times

Each is the whole time from the start to the converged result. Like runs can differ several times over from one machine to another.

```
VASP, r²SCAN, core levels, CsRbAgBrF2 (S1), 12 atoms, 500 eV, 5×4×3 k-points: 1.5 min on 16 virtual CPU cores (AMD EPYC)
VASP, LAK, core levels, CsRbAgBrF2 (S1), 12 atoms, 500 eV, 5×4×3 k-points: 2.0 min on 16 virtual CPU cores (AMD EPYC)
VASP, r²SCAN, permittivity, CsRbAgBrF2 (S1), 12 atoms, 450 eV, 6×4×3 k-points: 3.1 min on 16 virtual CPU cores (AMD EPYC)
VASP, r²SCAN, ground state, a hole in F1's 1s and its K edge, CsRbAgBrF2 (S1), 48 atoms, 450 eV, 2×2×2 k-points, then 900 bands on 3×3×3: 14.6 min on 60 virtual CPU cores (Intel(R) Xeon(R) Processor)
VASP, r²SCAN, ground state and a hole in Br1's 3d, CsRbAgBrF2 (S1), 48 atoms, 450 eV, 2×2×2 k-points: 7.4 min on 16 virtual CPU cores (AMD EPYC)
VASP, r²SCAN, ground state and a hole in Rb1's 3d, CsRbAgBrF2 (S1), 48 atoms, 450 eV, 2×2×2 k-points: 18.5 min on 16 virtual CPU cores (Intel(R) Xeon(R) Processor @ 2.80GHz)
VASP, r²SCAN, ground state and a hole in Ag1's 3d, CsRbAgBrF2 (S1), 48 atoms, 450 eV, 2×2×2 k-points: 10.3 min on 16 virtual CPU cores (Intel(R) Xeon(R) Processor @ 2.80GHz)
VASP, r²SCAN, ground state and a hole in Cs1's 3d, CsRbAgBrF2 (S1), 48 atoms, 450 eV, 2×2×2 k-points: 17.6 min on 16 virtual CPU cores (AMD EPYC)
VASP, r²SCAN, core levels, AgBr, 2 atoms, 500 eV, 7×7×7 k-points: 0.32 min on 16 virtual CPU cores (AMD EPYC)
VASP, LAK, core levels, AgBr, 2 atoms, 500 eV, 7×7×7 k-points: 0.13 min on 16 virtual CPU cores (AMD EPYC)
VASP, r²SCAN, permittivity, AgBr, 2 atoms, 450 eV, 8×8×8 k-points: 0.28 min on 16 virtual CPU cores (AMD EPYC)
VASP, r²SCAN, ground state and a hole in Br1's 3d, AgBr, 26 atoms, 450 eV, 3×3×3 k-points: 2.5 min on 16 virtual CPU cores (AMD EPYC)
VASP, r²SCAN, ground state and a hole in Ag1's 3d, AgBr, 26 atoms, 450 eV, 3×3×3 k-points: 2.8 min on 16 virtual CPU cores (AMD EPYC)
VASP, r²SCAN, core levels, CsF, 2 atoms, 500 eV, 7×7×7 k-points: 0.13 min on 16 virtual CPU cores (Intel(R) Xeon(R) Processor)
VASP, LAK, core levels, CsF, 2 atoms, 500 eV, 7×7×7 k-points: 0.30 min on 16 virtual CPU cores (AMD EPYC)
VASP, r²SCAN, permittivity, CsF, 2 atoms, 450 eV, 6×6×6 k-points: 0.18 min on 16 virtual CPU cores (AMD EPYC)
VASP, r²SCAN, ground state, a hole in F1's 1s and its K edge, CsF, 26 atoms, 450 eV, 2×2×2 k-points, then 496 bands on 3×3×3: 3.3 min on 16 virtual CPU cores (AMD EPYC)
VASP, r²SCAN, ground state and a hole in Cs1's 3d, CsF, 26 atoms, 450 eV, 2×2×2 k-points: 1.3 min on 16 virtual CPU cores (AMD EPYC)
VASP, r²SCAN, core levels, RbF, 2 atoms, 500 eV, 7×7×7 k-points: 0.27 min on 16 virtual CPU cores (Intel(R) Xeon(R) Processor @ 2.80GHz)
VASP, LAK, core levels, RbF, 2 atoms, 500 eV, 7×7×7 k-points: 0.62 min on 16 virtual CPU cores (Intel(R) Xeon(R) Processor)
VASP, r²SCAN, permittivity, RbF, 2 atoms, 450 eV, 7×7×7 k-points: 0.27 min on 16 virtual CPU cores (AMD EPYC)
VASP, r²SCAN, ground state, a hole in F1's 1s and its K edge, RbF, 26 atoms, 450 eV, 2×2×2 k-points, then 416 bands on 4×4×4: 6.6 min on 16 virtual CPU cores (Intel(R) Xeon(R) Processor @ 2.80GHz)
VASP, r²SCAN, ground state and a hole in Rb1's 3d, RbF, 26 atoms, 450 eV, 2×2×2 k-points: 2.0 min on 16 virtual CPU cores (Intel(R) Xeon(R) Processor)
```

## Valence photoemission of CsRbAgBrF2, polymorph F1

An X-ray ejects a valence electron from close to a nucleus, where its orbital is much as in the free atom. So the spectrum is the density of filled states, with each element's s, p, d and f parts weighted by that atomic shell's cross-section: I(E) = Σ (σ/s) × D(E), with s the share that is explained below. The weights fall at different rates as the photons harden, so two photon energies tell the orbitals apart.

The states are from r²SCAN, at a cutoff of 500 eV, on the structure that r²SCAN+rVV10 relaxed, and are repeated in LAK, a meta-GGA of another design, for an error bar. Their energies are Kohn–Sham levels, which put localised bands at too small a binding energy. Spin–orbit splitting, satellites, lifetimes and the angle of emission are left out. Spectra are broadened to 0.6 eV at half height.

A cross-section is for a whole electron, while D(E) counts only the part of each state that lies inside the atoms' spheres. So each cross-section is divided by the share of the free atom's orbital that lies inside the same sphere. That is rough where the share is small, as for a cation's empty outer shells.

Nothing bound by more than 34 eV is shown.

Ordering of polymorph F1: S1, Pmmn, 12 atoms, standing for orderings with 97% of the polymorph's weight at 300 K.

For reference, AgBr, CsF and RbF are relaxed in the same way and put through the same calculation. They made up the lowest mixture of competing phases at 0 K in the learned potential of the structure search. DFT may favour another mixture, so a sample that split could hold other phases, with other spectra.

The cross-sections are calculated for free atoms in their ground configurations, in the Hartree–Fock–Slater model, without relativity. For each electron of a shell l they are σ = (4π²αω/3)[l R(l − 1)² + (l + 1) R(l + 1)²]/(2l + 1), with R the radial dipole integral to the continuum. Each orbital is given the cross-section of the element's outermost shell of that kind. Where the filled s or p shell beneath is in the valence too, states within 6 eV of that deep band's peak are given the deep shell's cross-section instead. A d or f part with no such shell in the valence is mostly the neighbours' tails, and gets no weight.

| Shell | Level in the free atom (eV) | Barns per electron at 1.5 keV | Barns per electron at 6 keV | Radius set for the sphere (Å) | Share inside it |
| --- | --- | --- | --- | --- | --- |
| F 2s | -35.9 | 1400 | 29.8 | 0.85 | 0.908 |
| F 2p | -17.0 | 126 | 0.679 | 0.85 | 0.846 |
| Br 4s | -23.4 | 1240 | 75.1 | 1.2 | 0.854 |
| Br 4p | -11.2 | 868 | 23.5 | 1.2 | 0.684 |
| Rb 5s | -4.0 | 94.8 | 5.84 | 1.45 | 0.0643 |
| Rb 4s | -35.6 | 1690 | 105 | 1.45 | 0.981 |
| Rb 5p | -2.5 | 39.7 | 1.16 | 1.45 | 0.0171 |
| Rb 4p | -20.1 | 1380 | 40.5 | 1.45 | 0.94 |
| Rb 4d | -1.8 | 39.5 | 0.28 | 1.45 | 0.128 |
| Ag 5s | -6.4 | 271 | 18.3 | 1.45 | 0.375 |
| Ag 5p | -3.3 | 85 | 3.48 | 1.45 | 0.101 |
| Ag 4d | -12.7 | 2100 | 24.3 | 1.45 | 0.969 |
| Cs 6s | -3.6 | 82.7 | 5.76 | 1.45 | 0.0378 |
| Cs 5s | -28.9 | 1290 | 89.7 | 1.45 | 0.938 |
| Cs 6p | -2.4 | 39.5 | 1.93 | 1.45 | 0.0165 |
| Cs 5p | -17.1 | 1140 | 55.5 | 1.45 | 0.856 |
| Cs 5d | -2.4 | 231 | 3.8 | 1.45 | 0.261 |

### CsRbAgBrF2, polymorph F1, ordering S1

In r²SCAN, on a 6×4×3 mesh, the highest filled level is at 1.2962 eV. The settings and the last cycles are below, and then, as a sample of VASP's projections, those of the highest filled band at the first k-point. The atoms are 4 F, 2 Br, 2 Rb, 2 Ag, 2 Cs, in that order.

```
ENCUT = 500
ISMEAR = 0
SIGMA = 0.03
METAGGA = R2SCAN
LORBIT = 1
RWIGS = 0.85 1.2 1.45 1.45 1.45

       N       E                     dE             d eps       ncg     rms          rms(c)
DAV:  11    -0.187830212978E+03   -0.12511E-04   -0.26452E-05  2800   0.637E-02    0.489E-02
DAV:  12    -0.187830203345E+03    0.96332E-05   -0.13055E-05  2512   0.345E-02
   1 F= -.18783020E+03 E0= -.18783020E+03  d E =-.641045E-41

band    58 # energy    1.29619856 # occ.  2.00000000
ion      s     py     pz     px    dxy    dyz    dz2    dxz  x2-y2  fy3x2   fxyz   fyz2    fz3   fxz2   fzx2    fx3    tot
    1  0.000  0.000  0.000  0.008  0.000  0.000  0.000  0.000  0.000  0.000  0.000  0.000  0.000  0.000  0.000  0.000  0.008
    2  0.000  0.000  0.000  0.008  0.000  0.000  0.000  0.000  0.000  0.000  0.000  0.000  0.000  0.000  0.000  0.000  0.008
    3  0.000  0.000  0.000  0.008  0.000  0.000  0.000  0.000  0.000  0.000  0.000  0.000  0.000  0.000  0.000  0.000  0.008
    4  0.000  0.000  0.000  0.008  0.000  0.000  0.000  0.000  0.000  0.000  0.000  0.000  0.000  0.000  0.000  0.000  0.008
    5  0.000  0.000  0.000  0.153  0.000  0.000  0.000  0.000  0.000  0.000  0.000  0.000  0.000  0.000  0.000  0.000  0.153
    6  0.000  0.000  0.000  0.153  0.000  0.000  0.000  0.000  0.000  0.000  0.000  0.000  0.000  0.000  0.000  0.000  0.153
    7 -0.000  0.000  0.000  0.000  0.000  0.000  0.000  0.000  0.000  0.000  0.000  0.000  0.000  0.000  0.000  0.000  0.000
    8 -0.000  0.000  0.000  0.000  0.000  0.000  0.000  0.000  0.000  0.000  0.000  0.000  0.000  0.000  0.000  0.000  0.000
    9  0.000  0.000  0.000  0.015  0.000  0.000  0.000  0.219  0.000  0.000  0.000  0.000  0.000  0.001  0.000  0.000  0.235
   10  0.000  0.000  0.000  0.015  0.000  0.000  0.000  0.219  0.000  0.000  0.000  0.000  0.000  0.001  0.000  0.000  0.235
   11  0.000  0.000  0.000  0.001  0.000  0.000  0.000  0.000  0.000  0.000  0.000  0.000  0.000  0.000  0.000  0.000  0.001
   12  0.000  0.000  0.000  0.001  0.000  0.000  0.000  0.000  0.000  0.000  0.000  0.000  0.000  0.000  0.000  0.000  0.001
tot    0.000  0.000  0.000  0.368  0.000  0.000  0.000  0.440  0.000  0.000  0.000  0.000  0.000  0.002  0.000  0.001  0.811
```

In LAK, on a 6×4×3 mesh, the highest filled level is at 1.3627 eV. The settings and the last cycles are below, and then, as a sample of VASP's projections, those of the highest filled band at the first k-point. The atoms are 4 F, 2 Br, 2 Rb, 2 Ag, 2 Cs, in that order.

```
ENCUT = 500
ISMEAR = 0
SIGMA = 0.03
METAGGA = LAK
LORBIT = 1
RWIGS = 0.85 1.2 1.45 1.45 1.45

       N       E                     dE             d eps       ncg     rms          rms(c)
DAV:  11     0.167179113802E+03   -0.20395E-04   -0.16195E-04  3920   0.796E-02    0.530E-02
DAV:  12     0.167179118642E+03    0.48396E-05   -0.39703E-05  3192   0.547E-02
   1 F= 0.16717912E+03 E0= 0.16717912E+03  d E =-.318989E-18

band    58 # energy    1.36266434 # occ.  2.00000000
ion      s     py     pz     px    dxy    dyz    dz2    dxz  x2-y2  fy3x2   fxyz   fyz2    fz3   fxz2   fzx2    fx3    tot
    1  0.000  0.000  0.000  0.007  0.000  0.000  0.000  0.000  0.000  0.000  0.000  0.000  0.000  0.000  0.000  0.000  0.007
    2  0.000  0.000  0.000  0.007  0.000  0.000  0.000  0.000  0.000  0.000  0.000  0.000  0.000  0.000  0.000  0.000  0.007
    3  0.000  0.000  0.000  0.007  0.000  0.000  0.000  0.000  0.000  0.000  0.000  0.000  0.000  0.000  0.000  0.000  0.007
    4  0.000  0.000  0.000  0.007  0.000  0.000  0.000  0.000  0.000  0.000  0.000  0.000  0.000  0.000  0.000  0.000  0.007
    5  0.000  0.000  0.000  0.153  0.000  0.000  0.000  0.000  0.000  0.000  0.000  0.000  0.000  0.000  0.000  0.000  0.153
    6  0.000  0.000  0.000  0.153  0.000  0.000  0.000  0.000  0.000  0.000  0.000  0.000  0.000  0.000  0.000  0.000  0.153
    7  0.000  0.000  0.000  0.000  0.000  0.000  0.000  0.000  0.000  0.000  0.000  0.000  0.000  0.000  0.000  0.000  0.000
    8  0.000  0.000  0.000  0.000  0.000  0.000  0.000  0.000  0.000  0.000  0.000  0.000  0.000  0.000  0.000  0.000  0.000
    9  0.000  0.000  0.000  0.015  0.000  0.000  0.000  0.219  0.000  0.000  0.000  0.000  0.000  0.001  0.000  0.000  0.235
   10  0.000  0.000  0.000  0.015  0.000  0.000  0.000  0.219  0.000  0.000  0.000  0.000  0.000  0.001  0.000  0.000  0.235
   11  0.000  0.000  0.000  0.001  0.000  0.000  0.000  0.000  0.000  0.000  0.000  0.000  0.000  0.000  0.000  0.000  0.001
   12  0.000  0.000  0.000  0.001  0.000  0.000  0.000  0.000  0.000  0.000  0.000  0.000  0.000  0.000  0.000  0.000  0.001
tot    0.000  0.000  0.000  0.367  0.000  0.000  0.000  0.439  0.000  0.000  0.000  0.000  0.000  0.002  0.000  0.001  0.809
```

The filled states of r²SCAN, per eV and atom, summed from VASP's projections with a Gaussian of standard deviation 0.15 eV, and the two spectra in barns per eV and atom, are below. Rows with next to no filled states are left out.

| Binding energy (eV) | F s | F p | Br s | Br p | Rb s | Rb p | Rb d | Ag s | Ag p | Ag d | Cs s | Cs p | At 1.5 keV | At 6 keV |
| --- | --- | --- | --- | --- | --- | --- | --- | --- | --- | --- | --- | --- | --- | --- |
| -0.4 | 0.000 | 0.000 | 0.000 | 0.000 | 0.000 | 0.000 | 0.000 | 0.000 | 0.000 | 0.000 | 0.000 | 0.000 | 17.7 | 0.288 |
| -0.2 | 0.000 | 0.001 | 0.000 | 0.006 | 0.000 | 0.000 | 0.000 | 0.000 | 0.001 | 0.009 | 0.000 | 0.000 | 69.7 | 1.12 |
| 0.0 | 0.000 | 0.003 | 0.000 | 0.029 | 0.000 | 0.000 | 0.000 | 0.000 | 0.003 | 0.046 | 0.000 | 0.000 | 199 | 3.16 |
| 0.2 | 0.000 | 0.010 | 0.000 | 0.060 | 0.000 | 0.000 | 0.000 | 0.001 | 0.005 | 0.112 | 0.000 | 0.001 | 465 | 7.2 |
| 0.4 | 0.000 | 0.044 | 0.001 | 0.135 | 0.000 | 0.001 | 0.001 | 0.003 | 0.009 | 0.301 | 0.000 | 0.002 | 878 | 13.3 |
| 0.6 | 0.001 | 0.117 | 0.000 | 0.211 | 0.000 | 0.002 | 0.001 | 0.005 | 0.009 | 0.547 | 0.000 | 0.003 | 1270 | 18.9 |
| 0.8 | 0.001 | 0.132 | 0.000 | 0.210 | 0.000 | 0.002 | 0.001 | 0.006 | 0.009 | 0.576 | 0.000 | 0.003 | 1420 | 20.8 |
| 1.0 | 0.001 | 0.119 | 0.000 | 0.142 | 0.000 | 0.002 | 0.001 | 0.005 | 0.012 | 0.515 | 0.000 | 0.003 | 1350 | 19.3 |
| 1.2 | 0.000 | 0.107 | 0.001 | 0.098 | 0.000 | 0.002 | 0.001 | 0.004 | 0.010 | 0.462 | 0.000 | 0.003 | 1290 | 17.7 |
| 1.4 | 0.000 | 0.111 | 0.001 | 0.092 | 0.000 | 0.002 | 0.001 | 0.002 | 0.007 | 0.490 | 0.000 | 0.003 | 1380 | 18.1 |
| 1.6 | 0.000 | 0.185 | 0.001 | 0.067 | 0.000 | 0.002 | 0.001 | 0.001 | 0.005 | 0.775 | 0.000 | 0.003 | 1500 | 19 |
| 1.8 | 0.000 | 0.170 | 0.001 | 0.036 | 0.000 | 0.002 | 0.001 | 0.001 | 0.003 | 0.708 | 0.000 | 0.002 | 1320 | 16.5 |
| 2.0 | 0.000 | 0.101 | 0.000 | 0.036 | 0.000 | 0.001 | 0.000 | 0.000 | 0.001 | 0.245 | 0.000 | 0.002 | 892 | 11.8 |
| 2.2 | 0.000 | 0.358 | 0.000 | 0.091 | 0.000 | 0.005 | 0.001 | 0.000 | 0.002 | 0.127 | 0.000 | 0.012 | 636 | 9.85 |
| 2.4 | 0.000 | 0.869 | 0.001 | 0.127 | 0.000 | 0.011 | 0.003 | 0.001 | 0.006 | 0.112 | 0.000 | 0.030 | 671 | 11.6 |
| 2.6 | 0.000 | 0.980 | 0.001 | 0.155 | 0.001 | 0.018 | 0.004 | 0.002 | 0.012 | 0.157 | 0.001 | 0.040 | 878 | 15.2 |
| 2.8 | 0.000 | 0.925 | 0.002 | 0.155 | 0.001 | 0.021 | 0.004 | 0.007 | 0.009 | 0.374 | 0.001 | 0.040 | 1100 | 18.2 |
| 3.0 | 0.000 | 0.758 | 0.003 | 0.148 | 0.002 | 0.016 | 0.004 | 0.013 | 0.005 | 0.421 | 0.002 | 0.025 | 1170 | 18.7 |
| 3.2 | 0.001 | 0.499 | 0.002 | 0.123 | 0.001 | 0.012 | 0.003 | 0.023 | 0.007 | 0.266 | 0.002 | 0.010 | 1160 | 18.3 |
| 3.4 | 0.002 | 0.700 | 0.002 | 0.126 | 0.002 | 0.015 | 0.004 | 0.021 | 0.015 | 0.454 | 0.001 | 0.007 | 1270 | 19.7 |
| 3.6 | 0.002 | 0.610 | 0.001 | 0.188 | 0.002 | 0.013 | 0.003 | 0.022 | 0.015 | 0.562 | 0.001 | 0.008 | 1300 | 20.5 |
| 3.8 | 0.001 | 0.187 | 0.000 | 0.244 | 0.001 | 0.005 | 0.001 | 0.042 | 0.009 | 0.335 | 0.001 | 0.007 | 1010 | 16.9 |
| 4.0 | 0.000 | 0.042 | 0.000 | 0.108 | 0.000 | 0.001 | 0.000 | 0.023 | 0.003 | 0.103 | 0.000 | 0.003 | 536 | 9.66 |
| 4.2 | 0.000 | 0.004 | 0.000 | 0.011 | 0.000 | 0.000 | 0.000 | 0.002 | 0.000 | 0.009 | 0.000 | 0.000 | 185 | 3.53 |
| 4.4 | 0.000 | 0.000 | 0.000 | 0.000 | 0.000 | 0.000 | 0.000 | 0.000 | 0.000 | 0.000 | 0.000 | 0.000 | 38.9 | 0.77 |
| 6.6 | 0.000 | 0.000 | 0.000 | 0.000 | 0.000 | 0.000 | 0.000 | 0.000 | 0.000 | 0.000 | 0.000 | 0.004 | 66.1 | 3.2 |
| 6.8 | 0.000 | 0.001 | 0.000 | 0.000 | 0.000 | 0.000 | 0.000 | 0.000 | 0.000 | 0.000 | 0.000 | 0.070 | 277 | 13.4 |
| 7.0 | 0.000 | 0.006 | 0.000 | 0.001 | 0.000 | 0.002 | 0.000 | 0.000 | 0.000 | 0.001 | 0.000 | 0.395 | 754 | 36.4 |
| 7.2 | 0.001 | 0.016 | 0.002 | 0.006 | 0.000 | 0.013 | 0.000 | 0.000 | 0.000 | 0.002 | 0.000 | 1.221 | 1300 | 62.7 |
| 7.4 | 0.002 | 0.019 | 0.003 | 0.010 | 0.000 | 0.016 | 0.000 | 0.001 | 0.001 | 0.003 | 0.000 | 1.464 | 1360 | 65.5 |
| 7.6 | 0.001 | 0.006 | 0.001 | 0.003 | 0.000 | 0.004 | 0.000 | 0.000 | 0.000 | 0.001 | 0.000 | 0.442 | 829 | 40 |
| 7.8 | 0.000 | 0.001 | 0.000 | 0.000 | 0.000 | 0.000 | 0.000 | 0.000 | 0.000 | 0.000 | 0.000 | 0.033 | 291 | 14 |
| 8.0 | 0.000 | 0.000 | 0.000 | 0.000 | 0.000 | 0.000 | 0.000 | 0.000 | 0.000 | 0.000 | 0.000 | 0.001 | 58.2 | 2.81 |
| 9.0 | 0.000 | 0.000 | 0.000 | 0.000 | 0.000 | 0.017 | 0.000 | 0.000 | 0.000 | 0.000 | 0.000 | 0.000 | 255 | 7.52 |
| 9.2 | 0.000 | 0.003 | 0.000 | 0.000 | 0.000 | 0.313 | 0.000 | 0.000 | 0.000 | 0.000 | 0.000 | 0.001 | 836 | 24.6 |
| 9.4 | 0.003 | 0.013 | 0.000 | 0.000 | 0.000 | 1.376 | 0.000 | 0.000 | 0.000 | 0.001 | 0.000 | 0.004 | 1600 | 47 |
| 9.6 | 0.005 | 0.020 | 0.000 | 0.000 | 0.000 | 1.782 | 0.000 | 0.001 | 0.001 | 0.002 | 0.000 | 0.007 | 1790 | 52.7 |
| 9.8 | 0.002 | 0.009 | 0.000 | 0.000 | 0.000 | 0.685 | 0.000 | 0.000 | 0.000 | 0.001 | 0.000 | 0.004 | 1170 | 34.6 |
| 10.0 | 0.000 | 0.001 | 0.000 | 0.000 | 0.000 | 0.063 | 0.000 | 0.000 | 0.000 | 0.000 | 0.000 | 0.000 | 448 | 13.2 |
| 10.2 | 0.000 | 0.000 | 0.000 | 0.000 | 0.000 | 0.001 | 0.000 | 0.000 | 0.000 | 0.000 | 0.000 | 0.000 | 98 | 2.89 |
| 14.0 | 0.000 | 0.000 | 0.005 | 0.000 | 0.000 | 0.000 | 0.000 | 0.000 | 0.000 | 0.000 | 0.000 | 0.000 | 98.8 | 5.87 |
| 14.2 | 0.000 | 0.000 | 0.123 | 0.000 | 0.000 | 0.000 | 0.000 | 0.001 | 0.001 | 0.001 | 0.000 | 0.000 | 308 | 18.3 |
| 14.4 | 0.000 | 0.000 | 0.532 | 0.000 | 0.000 | 0.000 | 0.000 | 0.003 | 0.005 | 0.006 | 0.000 | 0.001 | 533 | 31.7 |
| 14.6 | 0.000 | 0.000 | 0.472 | 0.000 | 0.000 | 0.000 | 0.000 | 0.004 | 0.004 | 0.005 | 0.000 | 0.001 | 512 | 30.5 |
| 14.8 | 0.000 | 0.000 | 0.093 | 0.000 | 0.000 | 0.000 | 0.000 | 0.001 | 0.001 | 0.001 | 0.000 | 0.000 | 274 | 16.3 |
| 15.0 | 0.000 | 0.000 | 0.004 | 0.000 | 0.000 | 0.000 | 0.000 | 0.000 | 0.000 | 0.000 | 0.000 | 0.000 | 82.3 | 4.9 |
| 20.2 | 0.000 | 0.000 | 0.000 | 0.000 | 0.000 | 0.000 | 0.000 | 0.000 | 0.000 | 0.000 | 0.002 | 0.000 | 80.1 | 5.5 |
| 20.4 | 0.001 | 0.000 | 0.000 | 0.000 | 0.000 | 0.000 | 0.000 | 0.000 | 0.000 | 0.000 | 0.081 | 0.000 | 291 | 20 |
| 20.6 | 0.008 | 0.000 | 0.000 | 0.000 | 0.000 | 0.000 | 0.000 | 0.000 | 0.000 | 0.000 | 0.565 | 0.000 | 572 | 39.3 |
| 20.8 | 0.009 | 0.000 | 0.000 | 0.000 | 0.000 | 0.000 | 0.000 | 0.000 | 0.000 | 0.000 | 0.669 | 0.000 | 606 | 41.6 |
| 21.0 | 0.002 | 0.000 | 0.000 | 0.000 | 0.000 | 0.000 | 0.000 | 0.000 | 0.000 | 0.000 | 0.134 | 0.000 | 347 | 23.8 |
| 21.2 | 0.000 | 0.000 | 0.000 | 0.000 | 0.000 | 0.000 | 0.000 | 0.000 | 0.000 | 0.000 | 0.005 | 0.000 | 108 | 7.38 |
| 21.8 | 0.010 | 0.000 | 0.000 | 0.000 | 0.000 | 0.000 | 0.000 | 0.000 | 0.000 | 0.000 | 0.000 | 0.000 | 229 | 4.96 |
| 22.0 | 0.263 | 0.000 | 0.000 | 0.000 | 0.001 | 0.000 | 0.000 | 0.000 | 0.000 | 0.000 | 0.001 | 0.000 | 729 | 15.8 |
| 22.2 | 1.238 | 0.000 | 0.000 | 0.000 | 0.004 | 0.001 | 0.000 | 0.001 | 0.002 | 0.002 | 0.007 | 0.000 | 1260 | 27.4 |
| 22.4 | 1.044 | 0.000 | 0.000 | 0.000 | 0.004 | 0.001 | 0.000 | 0.001 | 0.002 | 0.002 | 0.007 | 0.000 | 1190 | 25.8 |
| 22.6 | 0.159 | 0.000 | 0.000 | 0.000 | 0.001 | 0.000 | 0.000 | 0.000 | 0.000 | 0.000 | 0.001 | 0.000 | 610 | 13.3 |
| 22.8 | 0.004 | 0.000 | 0.000 | 0.000 | 0.000 | 0.000 | 0.000 | 0.000 | 0.000 | 0.000 | 0.000 | 0.000 | 170 | 3.7 |
| 25.4 | 0.000 | 0.000 | 0.000 | 0.000 | 0.002 | 0.000 | 0.000 | 0.000 | 0.000 | 0.000 | 0.000 | 0.000 | 106 | 6.56 |
| 25.6 | 0.000 | 0.000 | 0.000 | 0.000 | 0.089 | 0.000 | 0.000 | 0.000 | 0.000 | 0.000 | 0.000 | 0.000 | 381 | 23.6 |
| 25.8 | 0.002 | 0.000 | 0.000 | 0.000 | 0.596 | 0.000 | 0.000 | 0.000 | 0.000 | 0.000 | 0.000 | 0.000 | 744 | 46.1 |
| 26.0 | 0.003 | 0.000 | 0.000 | 0.000 | 0.701 | 0.000 | 0.000 | 0.000 | 0.000 | 0.000 | 0.000 | 0.000 | 788 | 48.8 |
| 26.2 | 0.001 | 0.000 | 0.000 | 0.000 | 0.145 | 0.000 | 0.000 | 0.000 | 0.000 | 0.000 | 0.000 | 0.000 | 453 | 28 |
| 26.4 | 0.000 | 0.000 | 0.000 | 0.000 | 0.005 | 0.000 | 0.000 | 0.000 | 0.000 | 0.000 | 0.000 | 0.000 | 141 | 8.74 |

The peaks at 1.5 keV are below. A peak's place in LAK is the energy that has the same share of the electrons above it.

| Phase | Binding energy (eV) | In LAK (eV) | Height (b/eV per atom) | Made of |
| --- | --- | --- | --- | --- |
| S1 | 0.8 ± <0.1 | 0.8 | 1420 | Ag d 81%, Br p 16% |
| S1 | 1.6 ± <0.1 | 1.6 | 1500 | Ag d 92% |
| S1 | 3.5 ± <0.1 | 3.5 | 1320 | Ag d 72%, Br p 16% |
| S1 | 7.3 ± <0.1 | 7.3 | 1420 | Cs p 97% |
| S1 | 9.5 ± 0.1 | 9.6 | 1810 | Rb p 99% |
| S1 | 14.5 ± <0.1 | 14.5 | 562 | Br s 97% |
| S1 | 20.7 ± <0.1 | 20.7 | 636 | Cs s 98% |
| S1 | 22.3 ± 0.7 | 23.0 | 1320 | F s 99% |
| S1 | 25.9 ± 0.1 | 26.0 | 827 | Rb s 100% |

### AgBr, a competing phase

In r²SCAN, on a 8×8×8 mesh, the highest filled level is at 2.8658 eV. The settings and the last cycles are below, and then, as a sample of VASP's projections, those of the highest filled band at the first k-point. The atoms are 1 Br, 1 Ag, in that order.

```
ENCUT = 500
ISMEAR = 0
SIGMA = 0.03
METAGGA = R2SCAN
LORBIT = 1
RWIGS = 1.2 1.45

       N       E                     dE             d eps       ncg     rms          rms(c)
DAV:   6    -0.334239815708E+02   -0.92612E-05   -0.37932E-05  1428   0.490E-02    0.671E-03
DAV:   7    -0.334239815321E+02    0.38639E-07   -0.16141E-06   888   0.259E-02
   1 F= -.33423982E+02 E0= -.33423982E+02  d E =-.327349E-13

band    13 # energy    0.86430310 # occ.  2.00000000
ion      s     py     pz     px    dxy    dyz    dz2    dxz  x2-y2  fy3x2   fxyz   fyz2    fz3   fxz2   fzx2    fx3    tot
    1  0.000  0.210  0.205  0.210  0.000  0.000  0.000  0.000  0.000  0.000  0.000  0.000  0.000  0.000  0.000  0.000  0.625
    2  0.000  0.007  0.007  0.007  0.000  0.000  0.000  0.000  0.000  0.002  0.000  0.001  0.004  0.001  0.000  0.002  0.032
tot    0.000  0.217  0.212  0.217  0.000  0.000  0.000  0.000  0.000  0.003  0.000  0.002  0.004  0.002  0.000  0.003  0.657
```

In LAK, on a 8×8×8 mesh, the highest filled level is at 3.0186 eV. The settings and the last cycles are below, and then, as a sample of VASP's projections, those of the highest filled band at the first k-point. The atoms are 1 Br, 1 Ag, in that order.

```
ENCUT = 500
ISMEAR = 0
SIGMA = 0.03
METAGGA = LAK
LORBIT = 1
RWIGS = 1.2 1.45

       N       E                     dE             d eps       ncg     rms          rms(c)
DAV:   8     0.455902081037E+02   -0.51494E-05   -0.36936E-06  1308   0.363E-02    0.137E-03
DAV:   9     0.455902093617E+02    0.12580E-05   -0.81321E-07   772   0.140E-02
   1 F= 0.45590209E+02 E0= 0.45590209E+02  d E =-.450998E-25

band    13 # energy    1.02928420 # occ.  2.00000000
ion      s     py     pz     px    dxy    dyz    dz2    dxz  x2-y2  fy3x2   fxyz   fyz2    fz3   fxz2   fzx2    fx3    tot
    1  0.000  0.106  0.409  0.108  0.000  0.000  0.000  0.000  0.000  0.000  0.000  0.000  0.000  0.000  0.000  0.000  0.623
    2  0.000  0.003  0.013  0.003  0.000  0.000  0.000  0.000  0.000  0.001  0.000  0.001  0.008  0.001  0.000  0.001  0.031
tot    0.000  0.109  0.422  0.111  0.000  0.000  0.000  0.000  0.000  0.001  0.000  0.001  0.008  0.001  0.000  0.001  0.655
```

The filled states of r²SCAN, per eV and atom, summed from VASP's projections with a Gaussian of standard deviation 0.15 eV, and the two spectra in barns per eV and atom, are below. Rows with next to no filled states are left out.

| Binding energy (eV) | Br s | Br p | Br d | Ag s | Ag p | Ag d | At 1.5 keV | At 6 keV |
| --- | --- | --- | --- | --- | --- | --- | --- | --- |
| -0.4 | 0.000 | 0.001 | 0.000 | 0.000 | 0.000 | 0.001 | 54.3 | 0.905 |
| -0.2 | 0.000 | 0.023 | 0.000 | 0.000 | 0.000 | 0.028 | 199 | 3.32 |
| 0.0 | 0.000 | 0.114 | 0.000 | 0.000 | 0.001 | 0.136 | 480 | 7.99 |
| 0.2 | 0.001 | 0.210 | 0.001 | 0.000 | 0.003 | 0.261 | 835 | 13.9 |
| 0.4 | 0.003 | 0.306 | 0.001 | 0.002 | 0.009 | 0.422 | 1120 | 18.5 |
| 0.6 | 0.003 | 0.296 | 0.002 | 0.004 | 0.010 | 0.413 | 1190 | 19.8 |
| 0.8 | 0.002 | 0.247 | 0.002 | 0.005 | 0.010 | 0.332 | 1160 | 19.2 |
| 1.0 | 0.004 | 0.217 | 0.002 | 0.007 | 0.011 | 0.347 | 1240 | 20.2 |
| 1.2 | 0.008 | 0.279 | 0.004 | 0.013 | 0.019 | 0.567 | 1430 | 23 |
| 1.4 | 0.008 | 0.289 | 0.004 | 0.015 | 0.018 | 0.551 | 1550 | 24.7 |
| 1.6 | 0.006 | 0.243 | 0.003 | 0.012 | 0.014 | 0.472 | 1770 | 27.3 |
| 1.8 | 0.009 | 0.272 | 0.003 | 0.014 | 0.017 | 0.747 | 2550 | 37 |
| 2.0 | 0.014 | 0.338 | 0.004 | 0.039 | 0.019 | 1.601 | 4030 | 54.8 |
| 2.2 | 0.010 | 0.279 | 0.003 | 0.051 | 0.013 | 2.489 | 5780 | 74 |
| 2.4 | 0.007 | 0.122 | 0.004 | 0.019 | 0.006 | 3.572 | 7060 | 86.3 |
| 2.6 | 0.005 | 0.060 | 0.007 | 0.004 | 0.004 | 3.951 | 6670 | 79.8 |
| 2.8 | 0.002 | 0.062 | 0.005 | 0.002 | 0.004 | 1.799 | 4470 | 53.7 |
| 3.0 | 0.000 | 0.083 | 0.002 | 0.001 | 0.005 | 0.484 | 2260 | 28.4 |
| 3.2 | 0.000 | 0.126 | 0.002 | 0.002 | 0.007 | 0.310 | 1340 | 19 |
| 3.4 | 0.001 | 0.269 | 0.002 | 0.004 | 0.016 | 0.473 | 1390 | 21.8 |
| 3.6 | 0.001 | 0.355 | 0.003 | 0.006 | 0.021 | 0.550 | 1820 | 29.6 |
| 3.8 | 0.002 | 0.534 | 0.003 | 0.009 | 0.028 | 0.773 | 2400 | 39.5 |
| 4.0 | 0.002 | 0.764 | 0.002 | 0.012 | 0.038 | 1.053 | 2780 | 46.6 |
| 4.2 | 0.002 | 0.737 | 0.001 | 0.021 | 0.035 | 0.948 | 2530 | 43.7 |
| 4.4 | 0.002 | 0.439 | 0.001 | 0.035 | 0.026 | 0.362 | 1810 | 33.6 |
| 4.6 | 0.003 | 0.422 | 0.000 | 0.065 | 0.019 | 0.234 | 1230 | 25.5 |
| 4.8 | 0.002 | 0.382 | 0.000 | 0.076 | 0.012 | 0.197 | 880 | 19.7 |
| 5.0 | 0.001 | 0.205 | 0.000 | 0.050 | 0.004 | 0.092 | 554 | 12.9 |
| 5.2 | 0.000 | 0.084 | 0.000 | 0.023 | 0.001 | 0.033 | 270 | 6.51 |
| 5.4 | 0.000 | 0.017 | 0.000 | 0.005 | 0.000 | 0.006 | 97.7 | 2.41 |
| 5.6 | 0.000 | 0.001 | 0.000 | 0.000 | 0.000 | 0.000 | 24.8 | 0.624 |
| 14.6 | 0.005 | 0.000 | 0.000 | 0.000 | 0.000 | 0.000 | 184 | 10.9 |
| 14.8 | 0.183 | 0.000 | 0.000 | 0.000 | 0.001 | 0.002 | 665 | 39.6 |
| 15.0 | 1.158 | 0.000 | 0.000 | 0.003 | 0.008 | 0.012 | 1350 | 80.5 |
| 15.2 | 1.553 | 0.000 | 0.000 | 0.008 | 0.011 | 0.013 | 1570 | 93.6 |
| 15.4 | 0.639 | 0.000 | 0.000 | 0.007 | 0.004 | 0.003 | 1080 | 64.5 |
| 15.6 | 0.139 | 0.000 | 0.000 | 0.003 | 0.001 | 0.000 | 459 | 27.5 |
| 15.8 | 0.013 | 0.000 | 0.000 | 0.000 | 0.000 | 0.000 | 126 | 7.59 |

The peaks at 1.5 keV are below. A peak's place in LAK is the energy that has the same share of the electrons above it.

| Phase | Binding energy (eV) | In LAK (eV) | Height (b/eV per atom) | Made of |
| --- | --- | --- | --- | --- |
| AgBr | 2.5 ± <0.1 | 2.5 | 7130 | Ag d 98% |
| AgBr | 4.0 ± 0.1 | 3.9 | 2780 | Ag d 69%, Br p 30% |
| AgBr | 15.2 ± <0.1 | 15.2 | 1570 | Br s 98% |

### CsF, a competing phase

In r²SCAN, on a 8×8×8 mesh, the highest filled level is at -0.1507 eV. The settings and the last cycles are below, and then, as a sample of VASP's projections, those of the highest filled band at the first k-point. The atoms are 1 F, 1 Cs, in that order.

```
ENCUT = 500
ISMEAR = 0
SIGMA = 0.03
METAGGA = R2SCAN
LORBIT = 1
RWIGS = 0.85 1.45

       N       E                     dE             d eps       ncg     rms          rms(c)
DAV:   7    -0.355194789150E+02    0.21202E-05   -0.90616E-07   952   0.102E-02    0.317E-03
DAV:   8    -0.355194787742E+02    0.14079E-06   -0.14329E-07   768   0.713E-03
   1 F= -.35519479E+02 E0= -.35519479E+02  d E =-.101456E-18

band     8 # energy   -0.56469130 # occ.  2.00000000
ion      s     py     pz     px    dxy    dyz    dz2    dxz  x2-y2  fy3x2   fxyz   fyz2    fz3   fxz2   fzx2    fx3    tot
    1  0.000  0.358  0.000  0.356  0.000  0.000  0.000  0.000  0.000  0.000  0.000  0.000  0.000  0.000  0.000  0.000  0.714
    2  0.000  0.020  0.000  0.020  0.000  0.000  0.000  0.000  0.000  0.001  0.000  0.001  0.000  0.001  0.000  0.001  0.044
tot    0.000  0.378  0.000  0.376  0.000  0.000  0.000  0.000  0.000  0.001  0.000  0.001  0.000  0.001  0.000  0.001  0.757
```

In LAK, on a 8×8×8 mesh, the highest filled level is at -0.1311 eV. The settings and the last cycles are below, and then, as a sample of VASP's projections, those of the highest filled band at the first k-point. The atoms are 1 F, 1 Cs, in that order.

```
ENCUT = 500
ISMEAR = 0
SIGMA = 0.03
METAGGA = LAK
LORBIT = 1
RWIGS = 0.85 1.45

       N       E                     dE             d eps       ncg     rms          rms(c)
DAV:   9     0.277886250904E+02    0.85306E-05   -0.29819E-06  1024   0.231E-02    0.991E-04
DAV:  10     0.277886234504E+02   -0.16400E-05   -0.37758E-07   696   0.644E-03
   1 F= 0.27788623E+02 E0= 0.27788623E+02  d E =-.711080E-17

band     8 # energy   -0.55477137 # occ.  2.00000000
ion      s     py     pz     px    dxy    dyz    dz2    dxz  x2-y2  fy3x2   fxyz   fyz2    fz3   fxz2   fzx2    fx3    tot
    1  0.000  0.117  0.479  0.117  0.000  0.000  0.000  0.000  0.000  0.000  0.000  0.000  0.000  0.000  0.000  0.000  0.712
    2  0.000  0.007  0.028  0.007  0.000  0.000  0.000  0.000  0.000  0.000  0.000  0.000  0.002  0.000  0.000  0.000  0.045
tot    0.000  0.123  0.506  0.123  0.000  0.000  0.000  0.000  0.000  0.000  0.000  0.000  0.002  0.000  0.000  0.000  0.757
```

The filled states of r²SCAN, per eV and atom, summed from VASP's projections with a Gaussian of standard deviation 0.15 eV, and the two spectra in barns per eV and atom, are below. Rows with next to no filled states are left out.

| Binding energy (eV) | F s | F p | Cs s | Cs p | Cs d | Cs f | At 1.5 keV | At 6 keV |
| --- | --- | --- | --- | --- | --- | --- | --- | --- |
| -0.4 | 0.000 | 0.002 | 0.000 | 0.000 | 0.000 | 0.000 | 18.8 | 0.526 |
| -0.2 | 0.000 | 0.065 | 0.000 | 0.009 | 0.000 | 0.000 | 84.8 | 2.32 |
| 0.0 | 0.000 | 0.572 | 0.000 | 0.069 | 0.001 | 0.001 | 237 | 6.28 |
| 0.2 | 0.000 | 1.737 | 0.001 | 0.180 | 0.005 | 0.003 | 432 | 10.8 |
| 0.4 | 0.000 | 2.445 | 0.004 | 0.193 | 0.013 | 0.005 | 548 | 12.6 |
| 0.6 | 0.001 | 2.573 | 0.010 | 0.115 | 0.024 | 0.004 | 525 | 10.7 |
| 0.8 | 0.000 | 2.242 | 0.013 | 0.044 | 0.027 | 0.002 | 386 | 6.9 |
| 1.0 | 0.000 | 0.732 | 0.005 | 0.008 | 0.009 | 0.001 | 201 | 3.24 |
| 1.2 | 0.000 | 0.055 | 0.000 | 0.000 | 0.001 | 0.000 | 66.7 | 1.01 |
| 1.4 | 0.000 | 0.001 | 0.000 | 0.000 | 0.000 | 0.000 | 13.2 | 0.193 |
| 4.4 | 0.000 | 0.000 | 0.000 | 0.001 | 0.000 | 0.000 | 61.2 | 2.98 |
| 4.6 | 0.000 | 0.000 | 0.000 | 0.034 | 0.000 | 0.000 | 321 | 15.6 |
| 4.8 | 0.000 | 0.005 | 0.000 | 0.467 | 0.000 | 0.000 | 1000 | 48.9 |
| 5.0 | 0.001 | 0.024 | 0.000 | 1.719 | 0.000 | 0.000 | 1960 | 95.4 |
| 5.2 | 0.003 | 0.044 | 0.001 | 2.332 | 0.001 | 0.000 | 2580 | 125 |
| 5.4 | 0.004 | 0.053 | 0.001 | 1.962 | 0.001 | 0.000 | 2570 | 125 |
| 5.6 | 0.007 | 0.049 | 0.001 | 1.662 | 0.001 | 0.000 | 2230 | 108 |
| 5.8 | 0.009 | 0.043 | 0.001 | 1.419 | 0.001 | 0.000 | 1780 | 86.1 |
| 6.0 | 0.005 | 0.035 | 0.000 | 0.910 | 0.000 | 0.000 | 1210 | 58.5 |
| 6.2 | 0.001 | 0.019 | 0.000 | 0.364 | 0.000 | 0.000 | 639 | 30.9 |
| 6.4 | 0.000 | 0.005 | 0.000 | 0.086 | 0.000 | 0.000 | 248 | 12 |
| 6.6 | 0.000 | 0.000 | 0.000 | 0.007 | 0.000 | 0.000 | 67.6 | 3.27 |
| 18.2 | 0.000 | 0.000 | 0.001 | 0.000 | 0.000 | 0.000 | 132 | 8.81 |
| 18.4 | 0.006 | 0.000 | 0.082 | 0.000 | 0.000 | 0.000 | 588 | 39.4 |
| 18.6 | 0.049 | 0.000 | 0.983 | 0.000 | 0.000 | 0.000 | 1430 | 96.2 |
| 18.8 | 0.082 | 0.001 | 2.217 | 0.000 | 0.000 | 0.000 | 1900 | 128 |
| 19.0 | 0.026 | 0.000 | 0.918 | 0.000 | 0.000 | 0.000 | 1380 | 93.6 |
| 19.2 | 0.002 | 0.000 | 0.069 | 0.000 | 0.000 | 0.000 | 549 | 37.2 |
| 19.4 | 0.000 | 0.000 | 0.001 | 0.000 | 0.000 | 0.000 | 129 | 8.29 |
| 19.6 | 0.001 | 0.000 | 0.000 | 0.000 | 0.000 | 0.000 | 112 | 3.12 |
| 19.8 | 0.045 | 0.000 | 0.001 | 0.000 | 0.000 | 0.000 | 480 | 10.7 |
| 20.0 | 0.684 | 0.000 | 0.013 | 0.001 | 0.000 | 0.000 | 1290 | 28.9 |
| 20.2 | 1.931 | 0.000 | 0.058 | 0.002 | 0.001 | 0.000 | 1910 | 43.3 |
| 20.4 | 1.122 | 0.000 | 0.060 | 0.001 | 0.000 | 0.000 | 1580 | 36.4 |
| 20.6 | 0.164 | 0.000 | 0.016 | 0.000 | 0.000 | 0.000 | 735 | 17.3 |
| 20.8 | 0.007 | 0.000 | 0.001 | 0.000 | 0.000 | 0.000 | 195 | 4.68 |

The peaks at 1.5 keV are below. A peak's place in LAK is the energy that has the same share of the electrons above it.

| Phase | Binding energy (eV) | In LAK (eV) | Height (b/eV per atom) | Made of |
| --- | --- | --- | --- | --- |
| CsF | 0.5 ± <0.1 | 0.5 | 554 | F p 61%, Cs p 33% |
| CsF | 5.3 ± 0.1 | 5.2 | 2640 | Cs p 99% |
| CsF | 18.8 ± <0.1 | 18.8 | 1900 | Cs s 96% |
| CsF | 20.2 ± 0.6 | 20.8 | 1910 | F s 97% |

### RbF, a competing phase

In r²SCAN, on a 8×8×8 mesh, the highest filled level is at -1.4746 eV. The settings and the last cycles are below, and then, as a sample of VASP's projections, those of the highest filled band at the first k-point. The atoms are 1 F, 1 Rb, in that order.

```
ENCUT = 500
ISMEAR = 0
SIGMA = 0.03
METAGGA = R2SCAN
LORBIT = 1
RWIGS = 0.85 1.45

       N       E                     dE             d eps       ncg     rms          rms(c)
DAV:   6    -0.250115680470E+02    0.12612E-04   -0.37304E-05  1728   0.318E-02    0.179E-01
DAV:   7    -0.250115662107E+02    0.18364E-05   -0.27874E-06  1192   0.158E-02
   1 F= -.25011566E+02 E0= -.25011566E+02  d E =-.478338E-25

band     8 # energy   -1.60401245 # occ.  2.00000000
ion      s     py     pz     px    dxy    dyz    dz2    dxz  x2-y2  fy3x2   fxyz   fyz2    fz3   fxz2   fzx2    fx3    tot
    1  0.000  0.344  0.008  0.387  0.000  0.000  0.000  0.000  0.000  0.000  0.000  0.000  0.000  0.000  0.000  0.000  0.740
    2  0.000  0.009  0.000  0.010  0.000  0.000  0.000  0.000  0.000  0.001  0.000  0.001  0.000  0.001  0.000  0.001  0.022
tot    0.000  0.353  0.008  0.397  0.000  0.000  0.000  0.000  0.000  0.001  0.000  0.001  0.000  0.001  0.000  0.001  0.762
```

In LAK, on a 8×8×8 mesh, the highest filled level is at -1.5356 eV. The settings and the last cycles are below, and then, as a sample of VASP's projections, those of the highest filled band at the first k-point. The atoms are 1 F, 1 Rb, in that order.

```
ENCUT = 500
ISMEAR = 0
SIGMA = 0.03
METAGGA = LAK
LORBIT = 1
RWIGS = 0.85 1.45

       N       E                     dE             d eps       ncg     rms          rms(c)
DAV:  15     0.102143485205E+02    0.28602E-05   -0.47695E-06  1528   0.140E-02    0.584E-02
DAV:  16     0.102143493828E+02    0.86231E-06   -0.19316E-06  1192   0.959E-03
   1 F= 0.10214349E+02 E0= 0.10214349E+02  d E =-.761272E-12

band     8 # energy   -1.66538613 # occ.  2.00000000
ion      s     py     pz     px    dxy    dyz    dz2    dxz  x2-y2  fy3x2   fxyz   fyz2    fz3   fxz2   fzx2    fx3    tot
    1  0.000  0.246  0.246  0.246  0.000  0.000  0.000  0.000  0.000  0.000  0.000  0.000  0.000  0.000  0.000  0.000  0.739
    2  0.000  0.006  0.006  0.006  0.000  0.000  0.000  0.000  0.000  0.001  0.000  0.001  0.001  0.001  0.000  0.001  0.023
tot    0.000  0.253  0.252  0.253  0.000  0.000  0.000  0.000  0.000  0.001  0.000  0.001  0.001  0.001  0.000  0.001  0.762
```

The filled states of r²SCAN, per eV and atom, summed from VASP's projections with a Gaussian of standard deviation 0.15 eV, and the two spectra in barns per eV and atom, are below. Rows with next to no filled states are left out.

| Binding energy (eV) | F s | F p | Rb s | Rb p | Rb d | Rb f | At 1.5 keV | At 6 keV |
| --- | --- | --- | --- | --- | --- | --- | --- | --- |
| -0.4 | 0.000 | 0.007 | 0.000 | 0.001 | 0.000 | 0.000 | 51.7 | 0.886 |
| -0.2 | 0.000 | 0.240 | 0.000 | 0.016 | 0.001 | 0.000 | 197 | 3.28 |
| 0.0 | 0.000 | 1.660 | 0.001 | 0.098 | 0.007 | 0.004 | 443 | 7.1 |
| 0.2 | 0.000 | 3.195 | 0.004 | 0.143 | 0.025 | 0.006 | 621 | 9.4 |
| 0.4 | 0.000 | 3.069 | 0.011 | 0.077 | 0.039 | 0.004 | 579 | 8.2 |
| 0.6 | 0.000 | 1.891 | 0.016 | 0.025 | 0.026 | 0.002 | 379 | 5.08 |
| 0.8 | 0.000 | 0.502 | 0.007 | 0.005 | 0.006 | 0.000 | 173 | 2.27 |
| 1.0 | 0.000 | 0.041 | 0.001 | 0.000 | 0.000 | 0.000 | 52.2 | 0.695 |
| 1.2 | 0.000 | 0.001 | 0.000 | 0.000 | 0.000 | 0.000 | 9.9 | 0.135 |
| 6.6 | 0.000 | 0.000 | 0.000 | 0.008 | 0.000 | 0.000 | 298 | 8.76 |
| 6.8 | 0.000 | 0.001 | 0.000 | 0.271 | 0.000 | 0.000 | 1190 | 34.9 |
| 7.0 | 0.001 | 0.009 | 0.000 | 1.918 | 0.000 | 0.000 | 2830 | 83.2 |
| 7.2 | 0.005 | 0.025 | 0.000 | 3.754 | 0.001 | 0.000 | 4250 | 125 |
| 7.4 | 0.011 | 0.032 | 0.000 | 3.384 | 0.001 | 0.000 | 4330 | 127 |
| 7.6 | 0.011 | 0.028 | 0.000 | 2.281 | 0.000 | 0.000 | 3220 | 94.6 |
| 7.8 | 0.004 | 0.017 | 0.000 | 0.998 | 0.000 | 0.000 | 1790 | 52.5 |
| 8.0 | 0.000 | 0.005 | 0.000 | 0.228 | 0.000 | 0.000 | 718 | 21.1 |
| 8.2 | 0.000 | 0.000 | 0.000 | 0.020 | 0.000 | 0.000 | 198 | 5.82 |
| 19.4 | 0.008 | 0.000 | 0.000 | 0.000 | 0.000 | 0.000 | 276 | 5.96 |
| 19.6 | 0.272 | 0.000 | 0.003 | 0.001 | 0.000 | 0.000 | 960 | 20.7 |
| 19.8 | 1.654 | 0.000 | 0.012 | 0.004 | 0.001 | 0.000 | 1820 | 39.2 |
| 20.0 | 1.804 | 0.000 | 0.010 | 0.005 | 0.001 | 0.000 | 1870 | 40.3 |
| 20.2 | 0.347 | 0.000 | 0.002 | 0.001 | 0.000 | 0.000 | 1050 | 22.5 |
| 20.4 | 0.012 | 0.000 | 0.000 | 0.000 | 0.000 | 0.000 | 318 | 6.84 |
| 23.2 | 0.000 | 0.000 | 0.004 | 0.000 | 0.000 | 0.000 | 250 | 15.5 |
| 23.4 | 0.000 | 0.000 | 0.181 | 0.000 | 0.000 | 0.000 | 974 | 60.4 |
| 23.6 | 0.004 | 0.000 | 1.483 | 0.000 | 0.000 | 0.000 | 2070 | 129 |
| 23.8 | 0.008 | 0.000 | 2.243 | 0.000 | 0.000 | 0.000 | 2420 | 150 |
| 24.0 | 0.004 | 0.000 | 0.663 | 0.000 | 0.000 | 0.000 | 1550 | 96 |
| 24.2 | 0.000 | 0.000 | 0.041 | 0.000 | 0.000 | 0.000 | 548 | 33.9 |
| 24.4 | 0.000 | 0.000 | 0.001 | 0.000 | 0.000 | 0.000 | 107 | 6.62 |

The peaks at 1.5 keV are below. A peak's place in LAK is the energy that has the same share of the electrons above it.

| Phase | Binding energy (eV) | In LAK (eV) | Height (b/eV per atom) | Made of |
| --- | --- | --- | --- | --- |
| RbF | 0.3 ± <0.1 | 0.3 | 629 | F p 63%, Rb p 34% |
| RbF | 7.3 ± <0.1 | 7.3 | 4480 | Rb p 100% |
| RbF | 19.9 ± 0.6 | 20.5 | 1990 | F s 99% |
| RbF | 23.8 ± <0.1 | 23.8 | 2420 | Rb s 100% |

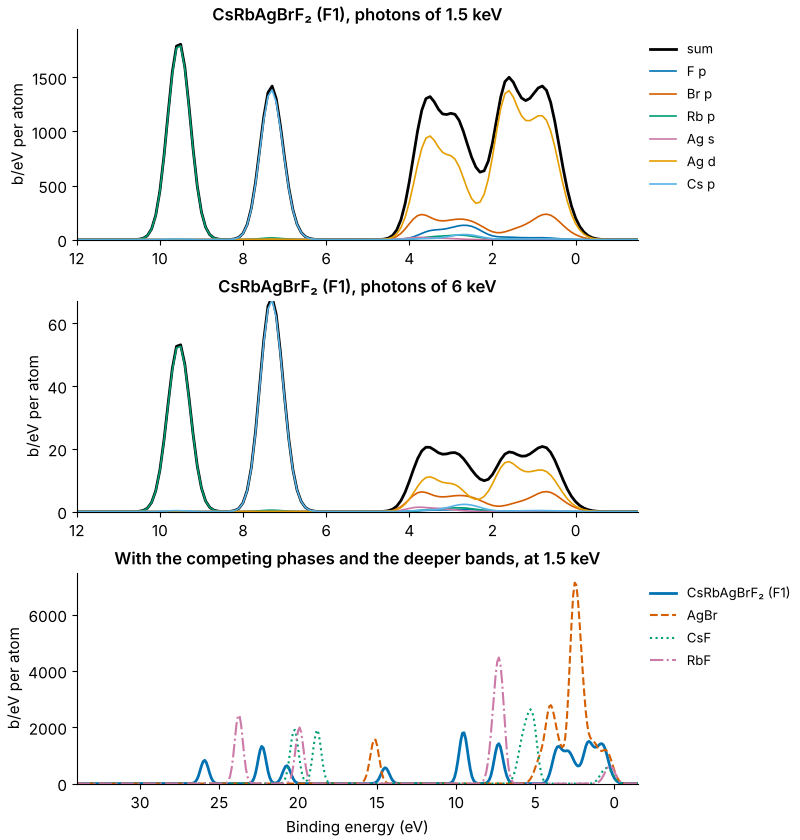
The valence photoemission of CsRbAgBrF2 (F1) in r²SCAN without spin–orbit coupling, by orbital at two photon energies, and beside its competing phases. Each crystal's energies are counted from its own valence top, or Fermi level if it has no gap, and lines are drawn 0.6 eV wide. The first two panels are scaled to the upper band, so a deeper peak may run off them.

### Wall times

Each is the whole time from the start to the converged result. Like runs can differ several times over from one machine to another.

```
VASP, r²SCAN, valence states, CsRbAgBrF2 (S1), 12 atoms, 500 eV, 6×4×3 k-points: 2.2 min on 16 virtual CPU cores (AMD EPYC)
VASP, LAK, valence states, CsRbAgBrF2 (S1), 12 atoms, 500 eV, 6×4×3 k-points: 2.7 min on 16 virtual CPU cores (AMD EPYC)
VASP, r²SCAN, valence states, AgBr, 2 atoms, 500 eV, 8×8×8 k-points: 0.20 min on 16 virtual CPU cores (AMD EPYC)
VASP, LAK, valence states, AgBr, 2 atoms, 500 eV, 8×8×8 k-points: 0.33 min on 16 virtual CPU cores (AMD EPYC)
VASP, r²SCAN, valence states, CsF, 2 atoms, 500 eV, 8×8×8 k-points: 0.30 min on 16 virtual CPU cores (Intel(R) Xeon(R) Processor)
VASP, LAK, valence states, CsF, 2 atoms, 500 eV, 8×8×8 k-points: 0.40 min on 16 virtual CPU cores (Intel(R) Xeon(R) Processor @ 2.80GHz)
VASP, r²SCAN, valence states, RbF, 2 atoms, 500 eV, 8×8×8 k-points: 0.15 min on 16 virtual CPU cores (Intel(R) Xeon(R) Processor)
VASP, LAK, valence states, RbF, 2 atoms, 500 eV, 8×8×8 k-points: 0.53 min on 16 virtual CPU cores (Intel(R) Xeon(R) Processor)
```

## X-ray absorption at the K edges of CsRbAgBrF2, polymorph F1

At a K edge an X-ray lifts a 1s electron into the empty states that have p character at the same atom. The edge's place follows the atom's charge, and its shape the neighbours' arrangement, so it is a fingerprint of the site that needs no long-range order. An electron-loss spectrum at small angles has the same shape.

The hole pulls those states down, so it is put in. For each absorbing site a supercell is converged in r²SCAN at a cutoff of 450 eV, with the atoms held and one electron taken from that atom's 1s shell. With that density held, many more bands are found on a mesh at least as fine, and VASP sums the dipole transitions into the imaginary permittivity ε₂. It prints that multiplied by the factor CH_AMPLIFICATION, and the cross-section is σ = ωε₂V/c, with V the supercell's volume.

A transition's energy is the cost of making the hole, plus the empty level's own energy, which in a metal is counted from the Fermi level. That holds a constant of the absorber's PAW file, so only differences between crystals have meaning. The absorbing atom can have a fuller PAW file than the others, with its hole or without, so one supercell's energy and count of electrons can differ from one absorbing element to the next. The holes are made on sites that are picked to differ in the ground state's core levels and in neighbours, and each stands for the sites that are most like it in both. Quadrupole transitions, spin–orbit coupling, vibrations, multiplets and the hole's lifetime are left out.

Ordering of polymorph F1: S1, Pmmn, 12 atoms, standing for orderings with 97% of the polymorph's weight at 300 K.

For reference, AgBr, CsF and RbF are relaxed in the same way and put through the same calculation. They made up the lowest mixture of competing phases at 0 K in the learned potential of the structure search. DFT may favour another mixture, so a sample that split could hold other phases, with other spectra.

### CsRbAgBrF2, polymorph F1, ordering S1

Within 0.02 Å its space group is Pmmn, and its cell of 12 atoms has these vectors in Å, which fix x, y and z: a₁ = (4.3463, 0.0000, 0.0000); a₂ = (0.0000, 6.5777, 0.0000); a₃ = (0.0000, 0.0000, 10.4573). Each atom's number in VASP's tables for this cell (a supercell has its own), its site and its fractional coordinates are:

(This output is printed above, under “NMR shieldings of CsRbAgBrF2, polymorph F1”.)

(This table is printed above, under “NMR shieldings of CsRbAgBrF2, polymorph F1”.)

Its holes are made in a supercell of 48 atoms, in which a hole's images lie at least 10.9 Å away. The electron leaves the cell, whose charge a uniform background cancels.

With this electronic permittivity, from r²SCAN for independent particles, the images' energy is 0.645 eV.

(This output is printed above, under “Core-level photoemission of CsRbAgBrF2, polymorph F1”.)

A hole in F1's 1s shell, on a 2×2×2 mesh. The settings with the hole are below, and then the last cycles without it and with it.

(This output is printed above, under “Core-level photoemission of CsRbAgBrF2, polymorph F1”.)

The transitions use 900 bands on a 3×3×3 mesh, and are amplified 20000 times. These are VASP's rows round the strongest, with the energy in eV on its own scale and ε₂ along xx, yy and zz, cut of the off-diagonal columns, which aren't used:

```
    668.708853168662      0.179870300361      0.155639032837      0.212400582303
    668.731911142660      0.235305186572      0.190136993607      0.141402144794
    668.754969116658      0.393686502575      0.266184244101      0.134894155632
    668.778027090656      0.656655105773      0.319634977288      0.142469540010
    668.801085064653      1.034297889338      0.315419155297      0.142123181857
    668.824143038651      1.501960815764      0.266462958856      0.132254222255
    668.847201012649      1.875493953098      0.209100925886      0.116095373795
    668.870258986646      1.831866670928      0.157550231091      0.092510272504
    668.893316960644      1.311929526049      0.110108829317      0.062877100886
    668.916374934642      0.690336432501      0.087573247061      0.041426128220
    668.939432908640      0.324299709005      0.122921930471      0.044090421646
    668.962490882637      0.228618167272      0.217245875561      0.069067082977
    668.985548856635      0.237642439639      0.334292354471      0.094907920620
```

In the strongest row the mean of xx, yy and zz is 0.734, so before any further broadening σ = 668.8 eV × (0.734/20000) × 1196 Å³/(ħc = 1973.3 eV Å) = 1.49 Mb, as 1 Å² is 100 Mb. The table's scale differs from the bands' by a constant, and on theirs that row is at 5.46 eV.

With the PAW file's arbitrary constant, the hole changes the energy by (-913.695) − (-735.802) = -177.893 eV, and the lowest empty level is at 2.695 eV. So on the scale with that constant, which isn't the photon's energy, the transitions begin at -175.198 eV. This site stands for F1.

A hole in Br1's 1s shell, on a 2×2×2 mesh. The settings with the hole are below, and then the last cycles without it and with it.

```
ENCUT = 450
LREAL = Auto
NBANDS = 200
ISMEAR = 0
SIGMA = 0.03
METAGGA = R2SCAN
ICORELEVEL = 2
CLNT = 2
CLN = 1
CLL = 0
CLZ = 1
NELECT = 384.0

       N       E                     dE             d eps       ncg     rms          rms(c)
DAV:   7    -0.735844853470E+03    0.18680E-03   -0.13618E-03  2730   0.863E-02    0.239E-02
DAV:   8    -0.735844871895E+03   -0.18425E-04   -0.66678E-05  1650   0.284E-02
   1 F= -.73584487E+03 E0= -.73584487E+03  d E =-.225061E-17
the core state eigenenergies are
  17-  1s -13387.0278  2s  -1752.5214  2p  -1549.5312  3s   -242.6364  3p   -177.2848
       3d    -68.6984

       N       E                     dE             d eps       ncg     rms          rms(c)
DAV:  11    -0.442227246679E+03    0.13821E-03   -0.21559E-03  2790   0.193E-01    0.864E-02
DAV:  12    -0.442227220407E+03    0.26273E-04   -0.47810E-04  2820   0.812E-02
   1 F= -.44222722E+03 E0= -.44222722E+03  d E =-.404328E-16
```

The transitions use 900 bands on a 3×3×3 mesh, and are amplified 7e+06 times. These are VASP's rows round the strongest, with the energy in eV on its own scale and ε₂ along xx, yy and zz, cut of the off-diagonal columns, which aren't used:

```
  13319.809599400189      0.229291004007      0.001155786966      0.021429115311
  13319.834032747129      0.585325125951      0.004885527503      0.059978500616
  13319.858466094067      1.059182096988      0.013384208384      0.117705289310
  13319.882899441005      1.504109540785      0.025182197205      0.169961960600
  13319.907332787945      1.899934959925      0.035535952895      0.197916735482
  13319.931766134883      2.201348649942      0.039813029759      0.207354513418
  13319.956199481821      2.236059654717      0.034085258782      0.211561966496
  13319.980632828761      2.061609481505      0.020585471475      0.225008525313
  13320.005066175700      1.768789062190      0.008534794421      0.233378586573
  13320.029499522638      1.242885751774      0.003346316533      0.191356956381
  13320.053932869578      0.667570954368      0.005186905188      0.111147670336
  13320.078366216516      0.439752908838      0.014585657870      0.056636979974
  13320.102799563454      0.598289887133      0.028663389793      0.048763529162
```

In the strongest row the mean of xx, yy and zz is 0.827, so before any further broadening σ = 13320.0 eV × (0.827/7e+06) × 1196 Å³/(ħc = 1973.3 eV Å) = 0.0954 Mb, as 1 Å² is 100 Mb. The table's scale differs from the bands' by a constant, and on theirs that row is at 3.60 eV.

With the PAW file's arbitrary constant, the hole changes the energy by (-442.227) − (-735.845) = 293.618 eV, and the lowest empty level is at 2.495 eV. So on the scale with that constant, which isn't the photon's energy, the transitions begin at 296.112 eV. This site stands for Br1.

A hole in Rb1's 1s shell, on a 2×2×2 mesh. The settings with the hole are below, and then the last cycles without it and with it.

```
ENCUT = 450
LREAL = Auto
NBANDS = 201
ISMEAR = 0
SIGMA = 0.03
NELECT = 386.0
METAGGA = R2SCAN
ICORELEVEL = 2
CLNT = 3
CLN = 1
CLL = 0
CLZ = 1

       N       E                     dE             d eps       ncg     rms          rms(c)
DAV:   9    -0.738171824397E+03    0.48364E-04   -0.47466E-04  2760   0.612E-02    0.787E-02
DAV:  10    -0.738171795013E+03    0.29384E-04   -0.10202E-04  1815   0.468E-02
   1 F= -.73817180E+03 E0= -.73817180E+03  d E =-.106366E-21
the core state eigenenergies are
  25-  1s -15107.6483  2s  -2029.7233  2p  -1803.4114  3s   -303.6047  3p   -229.7398
       3d   -107.1606

       N       E                     dE             d eps       ncg     rms          rms(c)
DAV:  24    -0.467924260065E+03    0.17499E-03   -0.95605E-04  2775   0.714E-02    0.428E-01
DAV:  25    -0.467924226226E+03    0.33839E-04   -0.36217E-04  2670   0.704E-02
   1 F= -.46792423E+03 E0= -.46792423E+03  d E =-.133933E-24
```

The transitions use 900 bands on a 3×3×3 mesh, and are amplified 9e+06 times. These are VASP's rows round the strongest, with the energy in eV on its own scale and ε₂ along xx, yy and zz, cut of the off-diagonal columns, which aren't used:

```
  15046.602333977076      0.331252674272      0.288704624258      0.380155588694
  15046.627097555114      0.373016700079      0.298609993028      0.339629124925
  15046.651861133152      0.382588178433      0.292160985213      0.310602575346
  15046.676624711190      0.400495409975      0.328365838069      0.325124695460
  15046.701388289228      0.452530420162      0.373295360742      0.366650795373
  15046.726151867266      0.551823533147      0.368491447433      0.410430466794
  15046.750915445306      0.689186498169      0.326044939122      0.422843795256
  15046.775679023343      0.769003351102      0.282262127363      0.376413926923
  15046.800442601381      0.691325692702      0.254585253497      0.308553141650
  15046.825206179419      0.516614154788      0.245416359000      0.280472343608
  15046.849969757457      0.395645838018      0.257062244110      0.283835230813
  15046.874733335495      0.391317290816      0.291677251062      0.279829068127
  15046.899496913535      0.426349184519      0.330057459844      0.262427269624
```

In the strongest row the mean of xx, yy and zz is 0.479, so before any further broadening σ = 15046.8 eV × (0.479/9e+06) × 1196 Å³/(ħc = 1973.3 eV Å) = 0.0486 Mb, as 1 Å² is 100 Mb. The table's scale differs from the bands' by a constant, and on theirs that row is at 13.47 eV.

With the PAW file's arbitrary constant, the hole changes the energy by (-467.924) − (-738.172) = 270.248 eV, and the lowest empty level is at 2.879 eV. So on the scale with that constant, which isn't the photon's energy, the transitions begin at 273.127 eV. This site stands for Rb1.

A hole in Ag1's 1s shell, on a 2×2×2 mesh. The settings with the hole are below, and then the last cycles without it and with it.

```
ENCUT = 450
LREAL = Auto
NBANDS = 204
ISMEAR = 0
SIGMA = 0.03
NELECT = 392.0
METAGGA = R2SCAN
ICORELEVEL = 2
CLNT = 4
CLN = 1
CLL = 0
CLZ = 1

       N       E                     dE             d eps       ncg     rms          rms(c)
DAV:   7    -0.733731046844E+03    0.89964E-04   -0.62802E-04  3315   0.793E-02    0.223E-02
DAV:   8    -0.733731049563E+03   -0.27199E-05   -0.31795E-05  1530   0.262E-02
   1 F= -.73373105E+03 E0= -.73373105E+03  d E =-.605863E-49
the core state eigenenergies are
  33-  1s -25429.6496  2s  -3763.0851  2p  -3380.7501  3s   -695.8960  3p   -569.0637
       3d   -368.9949

       N       E                     dE             d eps       ncg     rms          rms(c)
DAV:  12    -0.720571494303E+03    0.74686E-04   -0.48631E-04  2715   0.699E-02    0.406E-02
DAV:  13    -0.720571475758E+03    0.18545E-04   -0.13895E-04  2130   0.456E-02
   1 F= -.72057148E+03 E0= -.72057148E+03  d E =-.265553E-12
```

The transitions use 900 bands on a 3×3×3 mesh, and are amplified 2e+07 times. These are VASP's rows round the strongest, with the energy in eV on its own scale and ε₂ along xx, yy and zz, cut of the off-diagonal columns, which aren't used:

```
  25326.163968433928      0.036048544550      0.063434365648      0.044402997673
  25326.189550759689      0.012306761834      0.098376162052      0.028286190740
  25326.215133085447      0.005691556927      0.267442657430      0.014686383589
  25326.240715411208      0.012576880172      0.902066751869      0.008777201605
  25326.266297736969      0.033128750139      2.315359015072      0.011711071649
  25326.291880062727      0.056810706286      4.091314725626      0.017083726459
  25326.317462388488      0.064157788675      4.932282465226      0.018142862093
  25326.343044714245      0.054751747929      4.153057218905      0.015280004626
  25326.368627040007      0.041815946049      2.576399295631      0.011431043767
  25326.394209365768      0.032695726790      1.309303104933      0.007693816309
  25326.419791691525      0.044132809359      0.705891682286      0.007414867226
  25326.445374017287      0.093513063243      0.492529684254      0.014278194354
  25326.470956343044      0.151678403599      0.364011908943      0.025465409246
```

In the strongest row the mean of xx, yy and zz is 1.67, so before any further broadening σ = 25326.3 eV × (1.67/2e+07) × 1196 Å³/(ħc = 1973.3 eV Å) = 0.128 Mb, as 1 Å² is 100 Mb. The table's scale differs from the bands' by a constant, and on theirs that row is at 4.60 eV.

With the PAW file's arbitrary constant, the hole changes the energy by (-720.571) − (-733.731) = 13.160 eV, and the lowest empty level is at 2.108 eV. So on the scale with that constant, which isn't the photon's energy, the transitions begin at 15.267 eV. This site stands for Ag1.

A hole in Cs1's 1s shell, on a 2×2×2 mesh. The settings with the hole are below, and then the last cycles without it and with it.

```
ENCUT = 450
LREAL = Auto
NBANDS = 200
ISMEAR = 0
SIGMA = 0.03
METAGGA = R2SCAN
ICORELEVEL = 2
CLNT = 5
CLN = 1
CLL = 0
CLZ = 1
NELECT = 384.0

       N       E                     dE             d eps       ncg     rms          rms(c)
DAV:   7    -0.737528037286E+03    0.28049E-03   -0.33039E-03  2700   0.134E-01    0.365E-02
DAV:   8    -0.737528083427E+03   -0.46140E-04   -0.13482E-04  2145   0.365E-02
   1 F= -.73752808E+03 E0= -.73752808E+03  d E =-.479587E-16
the core state eigenenergies are
  41-  1s -35917.4453  2s  -5657.5282  2p  -5081.1648  3s  -1183.4016  3p   -996.7525
       3d   -723.1190  4s   -223.7672  4p   -163.4956  4d    -75.1979

       N       E                     dE             d eps       ncg     rms          rms(c)
DAV:  26    -0.156855580090E+03    0.39445E-03   -0.93864E-04  2940   0.865E-02    0.520E-01
DAV:  27    -0.156855569143E+03    0.10948E-04   -0.31028E-04  2265   0.385E-02
   1 F= -.15685557E+03 E0= -.15685557E+03  d E =-.551827E-24
```

The transitions use 900 bands on a 3×3×3 mesh, and are amplified 5e+07 times. These are VASP's rows round the strongest, with the energy in eV on its own scale and ε₂ along xx, yy and zz, cut of the off-diagonal columns, which aren't used:

```
  35805.207651761237      0.129565037400      0.429723454764      0.309449278716
  35805.232448254355      0.116629195524      0.400527816244      0.223076083181
  35805.257244747474      0.106923817041      0.336498329054      0.191233295013
  35805.282041240585      0.137650257666      0.333137220433      0.239089894515
  35805.306837733704      0.199481872103      0.417380013001      0.318568581388
  35805.331634226815      0.246692589774      0.520758038622      0.369908260786
  35805.356430719934      0.253314736431      0.539732016477      0.362193373327
  35805.381227213053      0.231142191540      0.445963041809      0.298479200748
  35805.406023706164      0.204342416119      0.319659909227      0.212337726678
  35805.430820199283      0.179040150152      0.230710580247      0.145883537772
  35805.455616692394      0.144558005968      0.181987995938      0.112421169852
  35805.480413185513      0.107690893513      0.168495772474      0.101267390470
  35805.505209678631      0.090104282815      0.182182169426      0.107126468896
```

In the strongest row the mean of xx, yy and zz is 0.385, so before any further broadening σ = 35805.4 eV × (0.385/5e+07) × 1196 Å³/(ħc = 1973.3 eV Å) = 0.0167 Mb, as 1 Å² is 100 Mb. The table's scale differs from the bands' by a constant, and on theirs that row is at 14.74 eV.

With the PAW file's arbitrary constant, the hole changes the energy by (-156.856) − (-737.528) = 580.673 eV, and the lowest empty level is at 2.865 eV. So on the scale with that constant, which isn't the photon's energy, the transitions begin at 583.537 eV. This site stands for Cs1.

### AgBr, a competing phase

Within 0.02 Å its space group is Fm-3m, and its cell of 2 atoms has these vectors in Å, which fix x, y and z: a₁ = (0.0000, 2.8698, 2.8698); a₂ = (2.8698, 0.0000, 2.8699); a₃ = (2.8698, 2.8698, 0.0000). Each atom's number in VASP's tables for this cell (a supercell has its own), its site and its fractional coordinates are:

```
  1 Br1   0.50000 0.50000 0.50000
  2 Ag1   0.00000 0.00000 0.00000
```

| Site | Atoms in the cell | Neighbours (within 1.2 times either atom's nearest, as they are or scaled by covalent radii, with no atom but hydrogen between; a cation among anions lists only those) |
| --- | --- | --- |
| Br1 | 1 | 6 Ag at 2.87 Å |
| Ag1 | 1 | 6 Br at 2.87 Å |

Its holes are made in a supercell of 26 atoms, in which a hole's images lie at least 9.1 Å away. The electron leaves the cell, whose charge a uniform background cancels.

With this electronic permittivity, from r²SCAN for independent particles, the images' energy is 0.452 eV.

(This output is printed above, under “Core-level photoemission of CsRbAgBrF2, polymorph F1”.)

A hole in Br1's 1s shell, on a 3×3×3 mesh. The settings with the hole are below, and then the last cycles without it and with it.

```
ENCUT = 450
LREAL = Auto
NBANDS = 125
ISMEAR = 0
SIGMA = 0.03
METAGGA = R2SCAN
ICORELEVEL = 2
CLNT = 1
CLN = 1
CLL = 0
CLZ = 1
NELECT = 234.0

       N       E                     dE             d eps       ncg     rms          rms(c)
DAV:   6    -0.461638237909E+03    0.18094E-03   -0.10391E-03  1584   0.731E-02    0.574E-02
DAV:   7    -0.461638221481E+03    0.16428E-04   -0.86586E-05  1160   0.486E-02
   1 F= -.46163822E+03 E0= -.46163822E+03  d E =-.356312E-20
the core state eigenenergies are
   1-  1s -13384.3387  2s  -1749.8282  2p  -1546.8386  3s   -239.9389  3p   -174.5874
       3d    -66.0004

       N       E                     dE             d eps       ncg     rms          rms(c)
DAV:  10    -0.171179931025E+03   -0.42886E-04   -0.45081E-04  1697   0.930E-02    0.290E-02
DAV:  11    -0.171179927983E+03    0.30415E-05   -0.59574E-05   984   0.423E-02
   1 F= -.17117993E+03 E0= -.17117993E+03  d E =-.225373E-12
```

The transitions use 464 bands on a 3×3×3 mesh, and are amplified 7e+06 times. These are VASP's rows round the strongest, with the energy in eV on its own scale and ε₂ along xx, yy and zz, cut of the off-diagonal columns, which aren't used:

```
  13327.317108173318      0.853340335430      0.853340335430      0.853340335430
  13327.341464511910      1.137305302229      1.137305302229      1.137305302229
  13327.365820850502      1.214271267473      1.214271267473      1.214271267473
  13327.390177189094      1.237927519550      1.237927519550      1.237927519550
  13327.414533527686      1.510993833768      1.510993833768      1.510993833768
  13327.438889866278      1.990783521104      1.990783521104      1.990783521104
  13327.463246204870      2.302334811254      2.302334811254      2.302334811254
  13327.487602543462      2.157474798084      2.157474798084      2.157474798084
  13327.511958882054      1.662927723876      1.662927723876      1.662927723876
  13327.536315220646      1.220961279362      1.220961279362      1.220961279362
  13327.560671559238      1.025177688349      1.025177688349      1.025177688349
  13327.585027897831      0.934101886251      0.934101886251      0.934101886251
  13327.609384236423      0.838360835703      0.838360835703      0.838360835703
```

In the strongest row the mean of xx, yy and zz is 2.3, so before any further broadening σ = 13327.5 eV × (2.3/7e+06) × 615 Å³/(ħc = 1973.3 eV Å) = 0.137 Mb, as 1 Å² is 100 Mb. The table's scale differs from the bands' by a constant, and on theirs that row is at 11.10 eV.

With the PAW file's arbitrary constant, the hole changes the energy by (-171.180) − (-461.638) = 290.458 eV, and the lowest empty level is at 4.477 eV. So on the scale with that constant, which isn't the photon's energy, the transitions begin at 294.935 eV. This site stands for Br1.

A hole in Ag1's 1s shell, on a 3×3×3 mesh. The settings with the hole are below, and then the last cycles without it and with it.

```
ENCUT = 450
LREAL = Auto
NBANDS = 129
ISMEAR = 0
SIGMA = 0.03
NELECT = 242.0
METAGGA = R2SCAN
ICORELEVEL = 2
CLNT = 2
CLN = 1
CLL = 0
CLZ = 1

       N       E                     dE             d eps       ncg     rms          rms(c)
DAV:   7    -0.459521173143E+03    0.31106E-04   -0.26863E-03  2816   0.493E-01    0.323E-02
DAV:   8    -0.459521193680E+03   -0.20537E-04   -0.24209E-04  2056   0.110E-01
   1 F= -.45952119E+03 E0= -.45952119E+03  d E =-.447567E-45
the core state eigenenergies are
  14-  1s -25426.8537  2s  -3760.2655  2p  -3377.9322  3s   -693.0678  3p   -566.2354
       3d   -366.1664

       N       E                     dE             d eps       ncg     rms          rms(c)
DAV:  12    -0.449477298411E+03    0.18676E-04   -0.30342E-04  1800   0.713E-02    0.517E-02
DAV:  13    -0.449477294513E+03    0.38978E-05   -0.35657E-05   927   0.402E-02
   1 F= -.44947729E+03 E0= -.44947729E+03  d E =-.223973E-12
```

The transitions use 480 bands on a 3×3×3 mesh, and are amplified 2e+07 times. These are VASP's rows round the strongest, with the energy in eV on its own scale and ε₂ along xx, yy and zz, cut of the off-diagonal columns, which aren't used:

```
  25332.638522256530      0.934552234208      0.934552234208      0.934552234208
  25332.664090972554      0.962413139260      0.962413139260      0.962413139260
  25332.689659688578      0.698688425853      0.698688425853      0.698688425853
  25332.715228404602      0.555671124362      0.555671124362      0.555671124362
  25332.740797120627      0.734073573515      0.734073573515      0.734073573515
  25332.766365836655      1.111275194058      1.111275194058      1.111275194058
  25332.791934552679      1.424634968292      1.424634968292      1.424634968292
  25332.817503268703      1.385948631019      1.385948631019      1.385948631019
  25332.843071984727      1.078149849083      1.078149849083      1.078149849083
  25332.868640700752      0.937532424305      0.937532424305      0.937532424305
  25332.894209416776      1.011058399097      1.011058399097      1.011058399097
  25332.919778132800      0.937796335593      0.937796335593      0.937796335593
  25332.945346848825      0.713650431186      0.713650431186      0.713650431186
```

In the strongest row the mean of xx, yy and zz is 1.42, so before any further broadening σ = 25332.8 eV × (1.42/2e+07) × 615 Å³/(ħc = 1973.3 eV Å) = 0.0562 Mb, as 1 Å² is 100 Mb. The table's scale differs from the bands' by a constant, and on theirs that row is at 11.07 eV.

With the PAW file's arbitrary constant, the hole changes the energy by (-449.477) − (-459.521) = 10.044 eV, and the lowest empty level is at 4.393 eV. So on the scale with that constant, which isn't the photon's energy, the transitions begin at 14.436 eV. This site stands for Ag1.

### CsF, a competing phase

Within 0.02 Å its space group is Fm-3m, and its cell of 2 atoms has these vectors in Å, which fix x, y and z: a₁ = (0.0000, 2.9773, 2.9773); a₂ = (2.9773, 0.0000, 2.9773); a₃ = (2.9773, 2.9773, 0.0000). Each atom's number in VASP's tables for this cell (a supercell has its own), its site and its fractional coordinates are:

```
  1 F1    0.50000 0.50000 0.50000
  2 Cs1   0.00000 0.00000 0.00000
```

| Site | Atoms in the cell | Neighbours (within 1.2 times either atom's nearest, as they are or scaled by covalent radii, with no atom but hydrogen between; a cation among anions lists only those) |
| --- | --- | --- |
| F1 | 1 | 6 Cs at 2.98 Å |
| Cs1 | 1 | 6 F at 2.98 Å |

Its holes are made in a supercell of 26 atoms, in which a hole's images lie at least 9.4 Å away. The electron leaves the cell, whose charge a uniform background cancels.

With this electronic permittivity, from r²SCAN for independent particles, the images' energy is 0.959 eV.

(This output is printed above, under “Core-level photoemission of CsRbAgBrF2, polymorph F1”.)

A hole in F1's 1s shell, on a 2×2×2 mesh. The settings with the hole are below, and then the last cycles without it and with it.

(This output is printed above, under “Core-level photoemission of CsRbAgBrF2, polymorph F1”.)

The transitions use 496 bands on a 3×3×3 mesh, and are amplified 20000 times. These are VASP's rows round the strongest, with the energy in eV on its own scale and ε₂ along xx, yy and zz, cut of the off-diagonal columns, which aren't used:

```
    668.959288848614      2.136909618068      2.136909618068      2.136909618068
    668.982177015025      2.061828627363      2.061828627363      2.061828627363
    669.005065181437      1.808989129998      1.808989129998      1.808989129998
    669.027953347848      1.692627414731      1.692627414731      1.692627414731
    669.050841514260      1.930358838684      1.930358838684      1.930358838684
    669.073729680671      2.280968742115      2.280968742115      2.280968742115
    669.096617847083      2.283819713629      2.283819713629      2.283819713629
    669.119506013494      1.801730960532      1.801730960532      1.801730960532
    669.142394179906      1.110084113595      1.110084113595      1.110084113595
    669.165282346317      0.551853742192      0.551853742192      0.551853742192
    669.188170512729      0.265661884434      0.265661884434      0.265661884434
    669.211058679140      0.170107480886      0.170107480886      0.170107480886
    669.233946845552      0.127510087637      0.127510087637      0.127510087637
```

In the strongest row the mean of xx, yy and zz is 2.28, so before any further broadening σ = 669.1 eV × (2.28/20000) × 686 Å³/(ħc = 1973.3 eV Å) = 2.66 Mb, as 1 Å² is 100 Mb. The table's scale differs from the bands' by a constant, and on theirs that row is at 5.71 eV.

With the PAW file's arbitrary constant, the hole changes the energy by (-618.343) − (-439.730) = -178.613 eV, and the lowest empty level is at 4.560 eV. So on the scale with that constant, which isn't the photon's energy, the transitions begin at -174.053 eV. This site stands for F1.

A hole in Cs1's 1s shell, on a 2×2×2 mesh. The settings with the hole are below, and then the last cycles without it and with it.

```
ENCUT = 450
LREAL = Auto
NBANDS = 112
ISMEAR = 0
SIGMA = 0.03
METAGGA = R2SCAN
ICORELEVEL = 2
CLNT = 2
CLN = 1
CLL = 0
CLZ = 1
NELECT = 208.0

       N       E                     dE             d eps       ncg     rms          rms(c)
DAV:   7    -0.441453229402E+03   -0.38792E-03   -0.33115E-03  1120   0.211E-01    0.650E-02
DAV:   8    -0.441453237724E+03   -0.83216E-05   -0.63623E-05   672   0.345E-02
   1 F= -.44145324E+03 E0= -.44145324E+03  d E =-.180277E-15
the core state eigenenergies are
  14-  1s -35916.8744  2s  -5656.9600  2p  -5080.5961  3s  -1182.8380  3p   -996.1889
       3d   -722.5549  4s   -223.2119  4p   -162.9412  4d    -74.6456

       N       E                     dE             d eps       ncg     rms          rms(c)
DAV:  20     0.138591927950E+03    0.70429E-04   -0.44429E-04   840   0.677E-02    0.386E-01
DAV:  21     0.138591946334E+03    0.18384E-04   -0.57136E-05   680   0.243E-02
   1 F= 0.13859195E+03 E0= 0.13859195E+03  d E =-.368434E-29
```

The transitions use 496 bands on a 3×3×3 mesh, and are amplified 5e+07 times. These are VASP's rows round the strongest, with the energy in eV on its own scale and ε₂ along xx, yy and zz, cut of the off-diagonal columns, which aren't used:

```
  35805.414506302965      0.410910792222      0.410910792222      0.410910792222
  35805.439294474105      0.510159405455      0.510159405455      0.510159405455
  35805.464082645238      0.727880524139      0.727880524139      0.727880524139
  35805.488870816378      1.003169000533      1.003169000533      1.003169000533
  35805.513658987511      1.174484959458      1.174484959458      1.174484959458
  35805.538447158651      1.267763642559      1.267763642559      1.267763642559
  35805.563235329784      1.306317595803      1.306317595803      1.306317595803
  35805.588023500917      1.197312702318      1.197312702318      1.197312702318
  35805.612811672057      0.927997932326      0.927997932326      0.927997932326
  35805.637599843190      0.653540296484      0.653540296484      0.653540296484
  35805.662388014331      0.581290474791      0.581290474791      0.581290474791
  35805.687176185464      0.672363691940      0.672363691940      0.672363691940
  35805.711964356604      0.681789686299      0.681789686299      0.681789686299
```

In the strongest row the mean of xx, yy and zz is 1.31, so before any further broadening σ = 35805.6 eV × (1.31/5e+07) × 686 Å³/(ħc = 1973.3 eV Å) = 0.0325 Mb, as 1 Å² is 100 Mb. The table's scale differs from the bands' by a constant, and on theirs that row is at 14.95 eV.

With the PAW file's arbitrary constant, the hole changes the energy by (138.592) − (-441.453) = 580.045 eV, and the lowest empty level is at 4.120 eV. So on the scale with that constant, which isn't the photon's energy, the transitions begin at 584.165 eV. This site stands for Cs1.

### RbF, a competing phase

Within 0.02 Å its space group is Fm-3m, and its cell of 2 atoms has these vectors in Å, which fix x, y and z: a₁ = (0.0000, 2.7977, 2.7977); a₂ = (2.7977, 0.0000, 2.7977); a₃ = (2.7977, 2.7977, 0.0000). Each atom's number in VASP's tables for this cell (a supercell has its own), its site and its fractional coordinates are:

```
  1 F1    0.50000 0.50000 0.50000
  2 Rb1   0.00000 0.00000 0.00000
```

| Site | Atoms in the cell | Neighbours (within 1.2 times either atom's nearest, as they are or scaled by covalent radii, with no atom but hydrogen between; a cation among anions lists only those) |
| --- | --- | --- |
| F1 | 1 | 6 Rb at 2.80 Å |
| Rb1 | 1 | 6 F at 2.80 Å |

Its holes are made in a supercell of 26 atoms, in which a hole's images lie at least 8.8 Å away. The electron leaves the cell, whose charge a uniform background cancels.

With this electronic permittivity, from r²SCAN for independent particles, the images' energy is 1.119 eV.

(This output is printed above, under “Core-level photoemission of CsRbAgBrF2, polymorph F1”.)

A hole in F1's 1s shell, on a 2×2×2 mesh. The settings with the hole are below, and then the last cycles without it and with it.

(This output is printed above, under “Core-level photoemission of CsRbAgBrF2, polymorph F1”.)

The transitions use 416 bands on a 4×4×4 mesh, and are amplified 20000 times. These are VASP's rows round the strongest, with the energy in eV on its own scale and ε₂ along xx, yy and zz, cut of the off-diagonal columns, which aren't used:

```
    666.271610346646      1.060699475512      1.060699475512      1.060699475512
    666.294525586753      1.164520297175      1.164520297175      1.164520297175
    666.317440826860      1.251175389739      1.251175389739      1.251175389739
    666.340356066967      1.572826635757      1.572826635757      1.572826635757
    666.363271307074      2.054071573969      2.054071573969      2.054071573969
    666.386186547181      2.411101563279      2.411101563279      2.411101563279
    666.409101787288      2.536283391361      2.536283391361      2.536283391361
    666.432017027395      2.482097479464      2.482097479464      2.482097479464
    666.454932267502      2.297971342020      2.297971342020      2.297971342020
    666.477847507609      2.089838831668      2.089838831668      2.089838831668
    666.500762747715      2.015680743719      2.015680743719      2.015680743719
    666.523677987822      2.076094470079      2.076094470079      2.076094470079
    666.546593227929      2.078589718552      2.078589718552      2.078589718552
```

In the strongest row the mean of xx, yy and zz is 2.54, so before any further broadening σ = 666.4 eV × (2.54/20000) × 569 Å³/(ħc = 1973.3 eV Å) = 2.44 Mb, as 1 Å² is 100 Mb. The table's scale differs from the bands' by a constant, and on theirs that row is at 3.03 eV.

With the PAW file's arbitrary constant, the hole changes the energy by (-470.001) − (-294.833) = -175.167 eV, and the lowest empty level is at 1.168 eV. So on the scale with that constant, which isn't the photon's energy, the transitions begin at -173.999 eV. This site stands for F1.

A hole in Rb1's 1s shell, on a 2×2×2 mesh. The settings with the hole are below, and then the last cycles without it and with it.

```
ENCUT = 450
LREAL = Auto
NBANDS = 100
ISMEAR = 0
SIGMA = 0.03
NELECT = 184.0
METAGGA = R2SCAN
ICORELEVEL = 2
CLNT = 2
CLN = 1
CLL = 0
CLZ = 1

       N       E                     dE             d eps       ncg     rms          rms(c)
DAV:   7    -0.297199967847E+03    0.50034E-05   -0.39343E-04   952   0.772E-02    0.114E-01
DAV:   8    -0.297199960856E+03    0.69908E-05   -0.96915E-05   672   0.630E-02
   1 F= -.29719996E+03 E0= -.29719996E+03  d E =-.670064E-19
the core state eigenenergies are
  14-  1s -15110.3241  2s  -2032.4011  2p  -1806.0890  3s   -306.2852  3p   -232.4204
       3d   -109.8414

       N       E                     dE             d eps       ncg     rms          rms(c)
DAV:  20    -0.243989956502E+02    0.66988E-04   -0.89383E-04   860   0.108E-01    0.170E-01
DAV:  21    -0.243990003202E+02   -0.46701E-05   -0.61791E-05   640   0.266E-02
   1 F= -.24399000E+02 E0= -.24399000E+02  d E =-.181430E-29
```

The transitions use 416 bands on a 4×4×4 mesh, and are amplified 9e+06 times. These are VASP's rows round the strongest, with the energy in eV on its own scale and ε₂ along xx, yy and zz, cut of the off-diagonal columns, which aren't used:

```
  15036.916329385724      0.447837709425      0.447837709425      0.447837709425
  15036.941072577178      0.469021967582      0.469021967582      0.469021967582
  15036.965815768634      0.629825663519      0.629825663519      0.629825663519
  15036.990558960088      0.993294639730      0.993294639730      0.993294639730
  15037.015302151542      1.471237740414      1.471237740414      1.471237740414
  15037.040045342997      1.881010152070      1.881010152070      1.881010152070
  15037.064788534452      2.064607711489      2.064607711489      2.064607711489
  15037.089531725906      1.927273600021      1.927273600021      1.927273600021
  15037.114274917361      1.575501750885      1.575501750885      1.575501750885
  15037.139018108815      1.255744622872      1.255744622872      1.255744622872
  15037.163761300271      1.062755029080      1.062755029080      1.062755029080
  15037.188504491725      0.950186907660      0.950186907660      0.950186907660
  15037.213247683179      0.889570247247      0.889570247247      0.889570247247
```

In the strongest row the mean of xx, yy and zz is 2.06, so before any further broadening σ = 15037.1 eV × (2.06/9e+06) × 569 Å³/(ħc = 1973.3 eV Å) = 0.0995 Mb, as 1 Å² is 100 Mb. The table's scale differs from the bands' by a constant, and on theirs that row is at 3.78 eV.

With the PAW file's arbitrary constant, the hole changes the energy by (-24.399) − (-297.200) = 272.801 eV, and the lowest empty level is at 1.227 eV. So on the scale with that constant, which isn't the photon's energy, the transitions begin at 274.028 eV. This site stands for Rb1.

### The spectra

Each is the mean over directions and sites, broadened by a Gaussian of 0.7 eV and a Lorentzian of 0.4 eV. Energies are counted from where the reference's curve first reaches half its greatest height. Two crystals' maxima need not be the same features. So the reference's whole curve is moved, in steps of 0.01 eV up to 4 either way, and scaled, until it fits the other best by least squares, leaving out the last 4 eV. The misfit is the root mean square of what is left, as a share of the curve's own, and the shift is given only where that is under 15%. Transitions are kept up to 20 eV above the lowest empty level, or until bands run out, so an edge with weak low states ends soon after its main peak. A charged cell's images would raise a tightly bound final state by their energy and lower a free one by as much, so they aren't corrected for. The error bar is the largest of the difference between two crystals' image energies, the fit's own uncertainty, taken as half the range of shifts whose misfit is within a tenth of the best, and the spectra's step of 0.05 eV.

#### F

The curves' zero, the half height of CsF's, lies at -173.52 eV on the scale with the file's constant. The cross-sections are in Mb per atom.

| Energy (eV) | CsRbAgBrF2 (F1) | CsF | RbF |
| --- | --- | --- | --- |
| -4.70 | 0.00253 | 0.00208 | 0 |
| -4.45 | 0.00313 | 0.00234 | 0.00129 |
| -4.20 | 0.00377 | 0.00263 | 0.0021 |
| -3.95 | 0.00451 | 0.00308 | 0.00265 |
| -3.70 | 0.00542 | 0.00361 | 0.00318 |
| -3.45 | 0.00659 | 0.00426 | 0.00361 |
| -3.20 | 0.00813 | 0.00497 | 0.00407 |
| -2.95 | 0.0104 | 0.00587 | 0.00461 |
| -2.70 | 0.0141 | 0.00716 | 0.00526 |
| -2.45 | 0.0206 | 0.00878 | 0.00607 |
| -2.20 | 0.035 | 0.0106 | 0.00703 |
| -1.95 | 0.0667 | 0.013 | 0.00818 |
| -1.70 | 0.12 | 0.0161 | 0.00962 |
| -1.45 | 0.168 | 0.0205 | 0.0115 |
| -1.20 | 0.177 | 0.0273 | 0.0141 |
| -0.95 | 0.155 | 0.0391 | 0.0181 |
| -0.70 | 0.14 | 0.0627 | 0.0239 |
| -0.45 | 0.139 | 0.114 | 0.0326 |
| -0.20 | 0.152 | 0.222 | 0.046 |
| +0.05 | 0.188 | 0.404 | 0.0678 |
| +0.30 | 0.257 | 0.604 | 0.109 |
| +0.55 | 0.357 | 0.679 | 0.197 |
| +0.80 | 0.458 | 0.565 | 0.372 |
| +1.05 | 0.512 | 0.378 | 0.632 |
| +1.30 | 0.495 | 0.254 | 0.864 |
| +1.55 | 0.439 | 0.224 | 0.912 |
| +1.80 | 0.386 | 0.256 | 0.762 |
| +2.05 | 0.355 | 0.301 | 0.545 |
| +2.30 | 0.349 | 0.334 | 0.367 |
| +2.55 | 0.369 | 0.369 | 0.255 |
| +2.80 | 0.408 | 0.437 | 0.206 |
| +3.05 | 0.442 | 0.528 | 0.197 |
| +3.30 | 0.449 | 0.576 | 0.202 |
| +3.55 | 0.441 | 0.538 | 0.204 |
| +3.80 | 0.434 | 0.455 | 0.208 |
| +4.05 | 0.421 | 0.388 | 0.239 |
| +4.30 | 0.392 | 0.359 | 0.33 |
| +4.55 | 0.36 | 0.362 | 0.497 |
| +4.80 | 0.334 | 0.375 | 0.677 |
| +5.05 | 0.311 | 0.371 | 0.752 |
| +5.30 | 0.287 | 0.34 | 0.673 |
| +5.55 | 0.268 | 0.289 | 0.523 |
| +5.80 | 0.258 | 0.237 | 0.402 |
| +6.05 | 0.256 | 0.197 | 0.352 |
| +6.30 | 0.257 | 0.17 | 0.367 |
| +6.55 | 0.266 | 0.15 | 0.417 |
| +6.80 | 0.283 | 0.142 | 0.456 |
| +7.05 | 0.299 | 0.153 | 0.443 |
| +7.30 | 0.308 | 0.18 | 0.386 |
| +7.55 | 0.309 | 0.206 | 0.319 |
| +7.80 | 0.305 | 0.212 | 0.266 |
| +8.05 | 0.296 | 0.204 | 0.231 |
| +8.30 | 0.28 | 0.2 | 0.21 |
| +8.55 | 0.265 | 0.199 | 0.198 |
| +8.80 | 0.26 | 0.199 | 0.191 |
| +9.05 | 0.265 | 0.196 | 0.184 |
| +9.30 | 0.274 | 0.199 | 0.176 |
| +9.55 | 0.282 | 0.219 | 0.168 |
| +9.80 | 0.287 | 0.252 | 0.165 |
| +10.05 | 0.294 | 0.272 | 0.166 |
| +10.30 | 0.307 | 0.271 | 0.166 |
| +10.55 | 0.323 | 0.264 | 0.165 |
| +10.80 | 0.331 | 0.274 | 0.165 |
| +11.05 | 0.328 | 0.317 | 0.169 |
| +11.30 | 0.317 | 0.394 | 0.179 |
| +11.55 | 0.305 | 0.486 | 0.195 |
| +11.80 | 0.293 | 0.565 | 0.214 |
| +12.05 | 0.28 | 0.624 | 0.232 |
| +12.30 | 0.267 | 0.674 | 0.239 |
| +12.55 | 0.26 | 0.705 | 0.234 |
| +12.80 | 0.265 | 0.685 | 0.228 |
| +13.05 | 0.28 | 0.616 | 0.224 |
| +13.30 | 0.3 | 0.543 | 0.222 |
| +13.55 | 0.311 | 0.492 | 0.219 |
| +13.80 | 0.313 | 0.461 | 0.22 |
| +14.05 | 0.311 | 0.436 | 0.229 |
| +14.30 | 0.311 | 0.408 | 0.249 |
| +14.55 | 0.309 | 0.372 | 0.287 |
| +14.80 | 0.305 | 0.339 | 0.359 |
| +15.05 | 0.303 | 0.319 | 0.477 |
| +15.30 | 0.304 | 0.303 | 0.617 |
| +15.55 | 0.303 | 0.282 | 0.719 |
| +15.80 | 0.298 | 0.258 | 0.742 |
| +16.05 | 0.289 | 0.239 | 0.72 |
| +16.30 | 0.279 | 0.226 | 0.714 |
| +16.55 | 0.273 | 0.216 | 0.729 |
| +16.80 | 0.274 | 0.206 | 0.721 |
| +17.05 | 0.283 | 0.205 | 0.669 |
| +17.30 |  | 0.219 | 0.589 |
| +17.55 |  | 0.241 | 0.507 |
| +17.80 |  | 0.253 | 0.44 |
| +18.05 |  | 0.25 | 0.385 |
| +18.30 |  | 0.242 | 0.335 |

#### Br

The curves' zero, the half height of AgBr's, lies at 297.23 eV on the scale with the file's constant. The cross-sections are in Mb per atom.

| Energy (eV) | CsRbAgBrF2 (F1) | AgBr |
| --- | --- | --- |
| -5.30 | 0.0000885 | 0.0000732 |
| -5.05 | 0.000102 | 0.0000957 |
| -4.80 | 0.000116 | 0.000117 |
| -4.55 | 0.000132 | 0.000144 |
| -4.30 | 0.00015 | 0.000169 |
| -4.05 | 0.000176 | 0.000195 |
| -3.80 | 0.000211 | 0.000224 |
| -3.55 | 0.000263 | 0.000262 |
| -3.30 | 0.000329 | 0.000314 |
| -3.05 | 0.000403 | 0.000374 |
| -2.80 | 0.000498 | 0.000453 |
| -2.55 | 0.00062 | 0.000561 |
| -2.30 | 0.000795 | 0.000719 |
| -2.05 | 0.00107 | 0.000982 |
| -1.80 | 0.00159 | 0.00145 |
| -1.55 | 0.00269 | 0.00224 |
| -1.30 | 0.0049 | 0.00325 |
| -1.05 | 0.00826 | 0.00445 |
| -0.80 | 0.0117 | 0.0062 |
| -0.55 | 0.0149 | 0.00928 |
| -0.30 | 0.0193 | 0.0145 |
| -0.05 | 0.0232 | 0.0212 |
| +0.20 | 0.0226 | 0.027 |
| +0.45 | 0.0178 | 0.029 |
| +0.70 | 0.0127 | 0.0277 |
| +0.95 | 0.00961 | 0.0251 |
| +1.20 | 0.00882 | 0.0225 |
| +1.45 | 0.0105 | 0.0196 |
| +1.70 | 0.0148 | 0.0166 |
| +1.95 | 0.021 | 0.0152 |
| +2.20 | 0.0275 | 0.0164 |
| +2.45 | 0.0314 | 0.0191 |
| +2.70 | 0.0313 | 0.0214 |
| +2.95 | 0.0289 | 0.0236 |
| +3.20 | 0.026 | 0.0264 |
| +3.45 | 0.024 | 0.0296 |
| +3.70 | 0.0232 | 0.0331 |
| +3.95 | 0.0231 | 0.0379 |
| +4.20 | 0.0229 | 0.0425 |
| +4.45 | 0.0221 | 0.0421 |
| +4.70 | 0.021 | 0.0351 |
| +4.95 | 0.02 | 0.0259 |
| +5.20 | 0.0193 | 0.0194 |
| +5.45 | 0.019 | 0.0158 |
| +5.70 | 0.0185 | 0.0136 |
| +5.95 | 0.0171 | 0.0117 |
| +6.20 | 0.015 | 0.0101 |
| +6.45 | 0.0131 | 0.00868 |
| +6.70 | 0.0117 | 0.00776 |
| +6.95 | 0.0106 | 0.00761 |
| +7.20 | 0.01 | 0.00804 |
| +7.45 | 0.0102 | 0.00876 |
| +7.70 | 0.0108 | 0.00992 |
| +7.95 | 0.0116 | 0.0113 |
| +8.20 | 0.012 | 0.012 |
| +8.45 | 0.012 | 0.0113 |
| +8.70 | 0.0116 | 0.00964 |
| +8.95 | 0.0113 | 0.00801 |
| +9.20 | 0.0112 | 0.00691 |
| +9.45 | 0.0114 | 0.00637 |
| +9.70 | 0.0118 | 0.00633 |
| +9.95 | 0.0126 | 0.0066 |
| +10.20 | 0.0137 | 0.00679 |
| +10.45 | 0.0153 | 0.00667 |
| +10.70 | 0.0172 | 0.00633 |
| +10.95 | 0.0188 | 0.00596 |
| +11.20 | 0.02 | 0.00604 |
| +11.45 | 0.0208 | 0.00726 |
| +11.70 | 0.0216 | 0.0101 |
| +11.95 | 0.0222 | 0.0143 |
| +12.20 | 0.0225 | 0.0186 |
| +12.45 | 0.0224 | 0.0208 |
| +12.70 | 0.0223 | 0.0205 |
| +12.95 | 0.022 | 0.0198 |
| +13.20 | 0.0214 | 0.0199 |
| +13.45 | 0.0212 | 0.0209 |
| +13.70 | 0.0217 | 0.0221 |
| +13.95 | 0.0222 | 0.0228 |
| +14.20 | 0.0222 | 0.0222 |
| +14.45 | 0.0219 | 0.0208 |
| +14.70 | 0.0218 | 0.0198 |
| +14.95 | 0.0215 | 0.0199 |
| +15.20 | 0.021 | 0.0212 |
| +15.45 | 0.0204 | 0.0236 |
| +15.70 | 0.0203 | 0.0261 |
| +15.95 | 0.0207 | 0.0268 |
| +16.20 | 0.0212 | 0.0248 |
| +16.45 | 0.0214 | 0.0212 |
| +16.70 | 0.021 |  |
| +16.95 | 0.0202 |  |
| +17.20 | 0.0193 |  |
| +17.45 | 0.0185 |  |
| +17.70 | 0.0175 |  |

#### Rb

The curves' zero, the half height of RbF's, lies at 276.02 eV on the scale with the file's constant. The cross-sections are in Mb per atom.

| Energy (eV) | CsRbAgBrF2 (F1) | RbF |
| --- | --- | --- |
| -5.90 | 0.000072 | 0 |
| -5.65 | 0.0000862 | 0 |
| -5.40 | 0.000101 | 0.0000454 |
| -5.15 | 0.000119 | 0.0000753 |
| -4.90 | 0.000141 | 0.0000997 |
| -4.65 | 0.00017 | 0.000119 |
| -4.40 | 0.000207 | 0.000141 |
| -4.15 | 0.000253 | 0.000168 |
| -3.90 | 0.000313 | 0.000196 |
| -3.65 | 0.000398 | 0.000227 |
| -3.40 | 0.000538 | 0.000264 |
| -3.15 | 0.000803 | 0.000307 |
| -2.90 | 0.00129 | 0.000359 |
| -2.65 | 0.00197 | 0.000424 |
| -2.40 | 0.00266 | 0.000515 |
| -2.15 | 0.00334 | 0.000651 |
| -1.90 | 0.00451 | 0.000849 |
| -1.65 | 0.00685 | 0.00112 |
| -1.40 | 0.0104 | 0.00148 |
| -1.15 | 0.0136 | 0.00204 |
| -0.90 | 0.0147 | 0.00319 |
| -0.65 | 0.014 | 0.00559 |
| -0.40 | 0.0128 | 0.0097 |
| -0.15 | 0.0117 | 0.0153 |
| +0.10 | 0.011 | 0.022 |
| +0.35 | 0.0108 | 0.0285 |
| +0.60 | 0.0111 | 0.0317 |
| +0.85 | 0.0122 | 0.0293 |
| +1.10 | 0.0138 | 0.0243 |
| +1.35 | 0.0151 | 0.0206 |
| +1.60 | 0.0154 | 0.0186 |
| +1.85 | 0.0144 | 0.0167 |
| +2.10 | 0.0127 | 0.0146 |
| +2.35 | 0.0113 | 0.0125 |
| +2.60 | 0.0104 | 0.0105 |
| +2.85 | 0.0104 | 0.00893 |
| +3.10 | 0.0108 | 0.00833 |
| +3.35 | 0.0112 | 0.00904 |
| +3.60 | 0.0116 | 0.0103 |
| +3.85 | 0.0121 | 0.0107 |
| +4.10 | 0.0122 | 0.00937 |
| +4.35 | 0.0114 | 0.00732 |
| +4.60 | 0.0106 | 0.00571 |
| +4.85 | 0.0103 | 0.00508 |
| +5.10 | 0.0106 | 0.00552 |
| +5.35 | 0.0114 | 0.00692 |
| +5.60 | 0.0124 | 0.00879 |
| +5.85 | 0.0136 | 0.0105 |
| +6.10 | 0.0149 | 0.0116 |
| +6.35 | 0.0161 | 0.0121 |
| +6.60 | 0.0176 | 0.0125 |
| +6.85 | 0.0198 | 0.0132 |
| +7.10 | 0.0229 | 0.0141 |
| +7.35 | 0.0261 | 0.0152 |
| +7.60 | 0.0284 | 0.0165 |
| +7.85 | 0.0292 | 0.0185 |
| +8.10 | 0.0284 | 0.0215 |
| +8.35 | 0.0273 | 0.0251 |
| +8.60 | 0.0267 | 0.0282 |
| +8.85 | 0.0272 | 0.0299 |
| +9.10 | 0.028 | 0.0302 |
| +9.35 | 0.0284 | 0.03 |
| +9.60 | 0.0276 | 0.0305 |
| +9.85 | 0.0257 | 0.0325 |
| +10.10 | 0.0229 | 0.035 |
| +10.35 | 0.0202 | 0.0362 |
| +10.60 | 0.0183 | 0.035 |
| +10.85 | 0.0172 | 0.0321 |
| +11.10 | 0.0164 | 0.0286 |
| +11.35 | 0.0155 | 0.0253 |
| +11.60 | 0.0149 | 0.0228 |
| +11.85 | 0.0146 | 0.0207 |
| +12.10 | 0.0144 | 0.0185 |
| +12.35 | 0.0142 | 0.0164 |
| +12.60 | 0.014 | 0.0145 |
| +12.85 | 0.014 | 0.0132 |
| +13.10 | 0.0138 | 0.0124 |
| +13.35 | 0.0133 | 0.0118 |
| +13.60 | 0.0129 | 0.0115 |
| +13.85 | 0.0128 | 0.0118 |
| +14.10 | 0.0128 | 0.0121 |
| +14.35 | 0.0129 | 0.0118 |
| +14.60 | 0.013 | 0.0112 |
| +14.85 | 0.013 | 0.011 |
| +15.10 | 0.013 | 0.011 |
| +15.35 | 0.0129 | 0.011 |
| +15.60 | 0.0127 | 0.0108 |
| +15.85 | 0.0124 | 0.0104 |
| +16.10 |  | 0.0101 |
| +16.35 |  | 0.00996 |
| +16.60 |  | 0.01 |
| +16.85 |  | 0.01 |

#### Ag

The curves' zero, the half height of AgBr's, lies at 18.82 eV on the scale with the file's constant. The cross-sections are in Mb per atom.

| Energy (eV) | CsRbAgBrF2 (F1) | AgBr |
| --- | --- | --- |
| -7.40 | 0 | 0 |
| -7.15 | 0 | 0 |
| -6.90 | 0.0000274 | 0 |
| -6.65 | 0.0000393 | 0.0000265 |
| -6.40 | 0.0000524 | 0.0000336 |
| -6.15 | 0.0000731 | 0.0000407 |
| -5.90 | 0.0000872 | 0.0000488 |
| -5.65 | 0.0001 | 0.0000595 |
| -5.40 | 0.000117 | 0.000079 |
| -5.15 | 0.000136 | 0.0000993 |
| -4.90 | 0.000159 | 0.000123 |
| -4.65 | 0.000187 | 0.000151 |
| -4.40 | 0.000225 | 0.000186 |
| -4.15 | 0.000275 | 0.000233 |
| -3.90 | 0.000338 | 0.000301 |
| -3.65 | 0.00042 | 0.000405 |
| -3.40 | 0.00051 | 0.000548 |
| -3.15 | 0.00061 | 0.000737 |
| -2.90 | 0.00076 | 0.00101 |
| -2.65 | 0.00103 | 0.00144 |
| -2.40 | 0.00153 | 0.00211 |
| -2.15 | 0.00246 | 0.00309 |
| -1.90 | 0.00423 | 0.00437 |
| -1.65 | 0.00761 | 0.00582 |
| -1.40 | 0.0129 | 0.00734 |
| -1.15 | 0.0181 | 0.00861 |
| -0.90 | 0.0204 | 0.00923 |
| -0.65 | 0.02 | 0.00922 |
| -0.40 | 0.0185 | 0.0093 |
| -0.15 | 0.0158 | 0.0104 |
| +0.10 | 0.0126 | 0.0129 |
| +0.35 | 0.0109 | 0.016 |
| +0.60 | 0.0108 | 0.0181 |
| +0.85 | 0.0115 | 0.0187 |
| +1.10 | 0.0125 | 0.0188 |
| +1.35 | 0.0132 | 0.0191 |
| +1.60 | 0.0127 | 0.0198 |
| +1.85 | 0.0107 | 0.021 |
| +2.10 | 0.00851 | 0.0225 |
| +2.35 | 0.00728 | 0.0226 |
| +2.60 | 0.00721 | 0.02 |
| +2.85 | 0.00782 | 0.0161 |
| +3.10 | 0.00854 | 0.0128 |
| +3.35 | 0.00914 | 0.011 |
| +3.60 | 0.00954 | 0.00983 |
| +3.85 | 0.00967 | 0.00883 |
| +4.10 | 0.00941 | 0.00781 |
| +4.35 | 0.00882 | 0.00677 |
| +4.60 | 0.00833 | 0.00598 |
| +4.85 | 0.00835 | 0.00575 |
| +5.10 | 0.00893 | 0.00599 |
| +5.35 | 0.00998 | 0.00641 |
| +5.60 | 0.0115 | 0.00717 |
| +5.85 | 0.0133 | 0.00847 |
| +6.10 | 0.0149 | 0.00981 |
| +6.35 | 0.0154 | 0.0103 |
| +6.60 | 0.0151 | 0.00993 |
| +6.85 | 0.0144 | 0.00922 |
| +7.10 | 0.0137 | 0.00861 |
| +7.35 | 0.0131 | 0.00816 |
| +7.60 | 0.0126 | 0.00806 |
| +7.85 | 0.0121 | 0.00825 |
| +8.10 | 0.0118 | 0.00826 |
| +8.35 | 0.0116 | 0.00793 |
| +8.60 | 0.0113 | 0.00756 |
| +8.85 | 0.0109 | 0.00732 |
| +9.10 | 0.0104 | 0.00733 |
| +9.35 | 0.00986 | 0.00776 |
| +9.60 | 0.0093 | 0.00847 |
| +9.85 | 0.00885 | 0.00896 |
| +10.10 | 0.00855 | 0.00888 |
| +10.35 | 0.00833 | 0.00851 |
| +10.60 | 0.00806 | 0.0082 |
| +10.85 | 0.00776 | 0.00797 |
| +11.10 | 0.00764 | 0.00755 |
| +11.35 | 0.00785 | 0.00691 |
| +11.60 | 0.00827 | 0.00641 |
| +11.85 | 0.00869 | 0.0062 |
| +12.10 | 0.00906 | 0.00604 |
| +12.35 | 0.00942 | 0.00566 |
| +12.60 | 0.00961 | 0.00516 |
| +12.85 | 0.00951 | 0.00482 |
| +13.10 | 0.00926 | 0.00472 |
| +13.35 | 0.00909 | 0.00494 |
| +13.60 | 0.00892 | 0.00574 |
| +13.85 | 0.00855 | 0.00716 |
| +14.10 | 0.00798 | 0.00869 |
| +14.35 | 0.00745 | 0.0096 |
| +14.60 | 0.0071 |  |
| +14.85 | 0.00691 |  |
| +15.10 | 0.00675 |  |
| +15.35 | 0.00652 |  |

#### Cs

The curves' zero, the half height of CsF's, lies at 585.75 eV on the scale with the file's constant. The cross-sections are in Mb per atom.

| Energy (eV) | CsRbAgBrF2 (F1) | CsF |
| --- | --- | --- |
| -5.20 | 0.0000194 | 0.0000225 |
| -4.95 | 0.0000254 | 0.0000283 |
| -4.70 | 0.0000322 | 0.0000349 |
| -4.45 | 0.0000401 | 0.0000426 |
| -4.20 | 0.000049 | 0.0000494 |
| -3.95 | 0.000059 | 0.0000586 |
| -3.70 | 0.0000713 | 0.0000702 |
| -3.45 | 0.0000879 | 0.0000816 |
| -3.20 | 0.000108 | 0.0000963 |
| -2.95 | 0.000135 | 0.000115 |
| -2.70 | 0.000176 | 0.000136 |
| -2.45 | 0.000243 | 0.000163 |
| -2.20 | 0.000363 | 0.000197 |
| -1.95 | 0.000588 | 0.000244 |
| -1.70 | 0.000999 | 0.000312 |
| -1.45 | 0.00166 | 0.000408 |
| -1.20 | 0.00246 | 0.000561 |
| -0.95 | 0.00302 | 0.000837 |
| -0.70 | 0.00314 | 0.0014 |
| -0.45 | 0.00298 | 0.00259 |
| -0.20 | 0.00281 | 0.0047 |
| +0.05 | 0.00283 | 0.00729 |
| +0.30 | 0.00322 | 0.00917 |
| +0.55 | 0.00413 | 0.0095 |
| +0.80 | 0.00535 | 0.00867 |
| +1.05 | 0.00632 | 0.0077 |
| +1.30 | 0.00674 | 0.00701 |
| +1.55 | 0.00678 | 0.00658 |
| +1.80 | 0.00677 | 0.00654 |
| +2.05 | 0.00698 | 0.00669 |
| +2.30 | 0.00737 | 0.00666 |
| +2.55 | 0.00769 | 0.00659 |
| +2.80 | 0.00799 | 0.00656 |
| +3.05 | 0.00835 | 0.00617 |
| +3.30 | 0.00852 | 0.00535 |
| +3.55 | 0.00819 | 0.00449 |
| +3.80 | 0.0075 | 0.00392 |
| +4.05 | 0.00696 | 0.00357 |
| +4.30 | 0.00689 | 0.00329 |
| +4.55 | 0.00702 | 0.00312 |
| +4.80 | 0.00697 | 0.00316 |
| +5.05 | 0.0066 | 0.00338 |
| +5.30 | 0.00598 | 0.00363 |
| +5.55 | 0.00531 | 0.0038 |
| +5.80 | 0.00489 | 0.00391 |
| +6.05 | 0.00495 | 0.00408 |
| +6.30 | 0.00536 | 0.00445 |
| +6.55 | 0.00567 | 0.00511 |
| +6.80 | 0.00558 | 0.00602 |
| +7.05 | 0.00526 | 0.00691 |
| +7.30 | 0.00512 | 0.00771 |
| +7.55 | 0.00527 | 0.00853 |
| +7.80 | 0.00562 | 0.00926 |
| +8.05 | 0.00621 | 0.00967 |
| +8.30 | 0.0071 | 0.0097 |
| +8.55 | 0.00808 | 0.00968 |
| +8.80 | 0.00891 | 0.0103 |
| +9.05 | 0.00954 | 0.0117 |
| +9.30 | 0.00987 | 0.0129 |
| +9.55 | 0.00977 | 0.0127 |
| +9.80 | 0.00935 | 0.0112 |
| +10.05 | 0.00893 | 0.00967 |
| +10.30 | 0.00866 | 0.00871 |
| +10.55 | 0.00846 | 0.00843 |
| +10.80 | 0.00823 | 0.00866 |
| +11.05 | 0.00796 | 0.00892 |
| +11.30 | 0.00769 | 0.00865 |
| +11.55 | 0.0074 | 0.00787 |
| +11.80 | 0.00707 | 0.00703 |
| +12.05 | 0.00688 | 0.00643 |
| +12.30 | 0.00704 | 0.00613 |
| +12.55 | 0.00739 | 0.00596 |
| +12.80 | 0.0076 | 0.00576 |
| +13.05 | 0.0075 | 0.00561 |
| +13.30 | 0.00715 | 0.00556 |
| +13.55 | 0.00673 | 0.0057 |
| +13.80 | 0.00632 | 0.006 |
| +14.05 | 0.00599 | 0.00637 |
| +14.30 | 0.00586 | 0.00672 |
| +14.55 | 0.00591 | 0.00714 |
| +14.80 | 0.00595 | 0.0076 |
| +15.05 | 0.00584 | 0.00782 |
| +15.30 | 0.00557 | 0.00759 |
| +15.55 | 0.00534 | 0.00726 |
| +15.80 | 0.0053 | 0.00716 |
| +16.05 | 0.00538 | 0.00707 |
| +16.30 | 0.00547 | 0.00664 |
| +16.55 | 0.00552 | 0.00584 |
| +16.80 |  | 0.00502 |
| +17.05 |  | 0.00451 |
| +17.30 |  | 0.0044 |

| Element | Phase | Reference | Up to five most prominent maxima, in eV (height in Mb) | Misfit to the reference (%) | Shift that aligns them (eV) |
| --- | --- | --- | --- | --- | --- |
| F | CsRbAgBrF2 (F1) | CsF | -1.3 (0.179), +1.1 (0.514), +3.2 (0.45), +7.5 (0.309), +10.8 (0.331) | 40.0 | shapes differ |
| F | CsF | CsF | +0.5 (0.68), +3.3 (0.576), +12.6 (0.706) | the reference |  |
| F | RbF | CsF | +1.5 (0.921), +5.0 (0.752), +6.8 (0.458), +15.7 (0.743) | 50.9 | shapes differ |
| Br | CsRbAgBrF2 (F1) | AgBr | +0.1 (0.0237), +2.6 (0.0318), +12.2 (0.0225), +14.0 (0.0223), +16.4 (0.0215) | 36.1 | shapes differ |
| Br | AgBr | AgBr | +0.5 (0.029), +4.3 (0.0432), +8.2 (0.012), +14.0 (0.0228), +15.9 (0.0269) | the reference |  |
| Rb | CsRbAgBrF2 (F1) | RbF | -0.9 (0.0147), +1.5 (0.0154), +4.0 (0.0123), +7.8 (0.0292), +9.3 (0.0284) | 26.1 | shapes differ |
| Rb | RbF | RbF | +0.6 (0.0317), +3.8 (0.0107), +10.3 (0.0362) | the reference |  |
| Ag | CsRbAgBrF2 (F1) | AgBr | -0.8 (0.0204), +1.4 (0.0132), +3.8 (0.00967), +6.3 (0.0154), +12.6 (0.00962) | 40.5 | shapes differ |
| Ag | AgBr | AgBr | +2.2 (0.0228), +6.3 (0.0103), +9.9 (0.00899) | the reference |  |
| Cs | CsRbAgBrF2 (F1) | CsF | -0.8 (0.00315), +3.3 (0.00852), +6.6 (0.00569), +9.4 (0.00989), +12.9 (0.00761) | 26.5 | shapes differ |
| Cs | CsF | CsF | +0.5 (0.00956), +9.4 (0.013), +11.1 (0.00892), +15.0 (0.00782) | the reference |  |

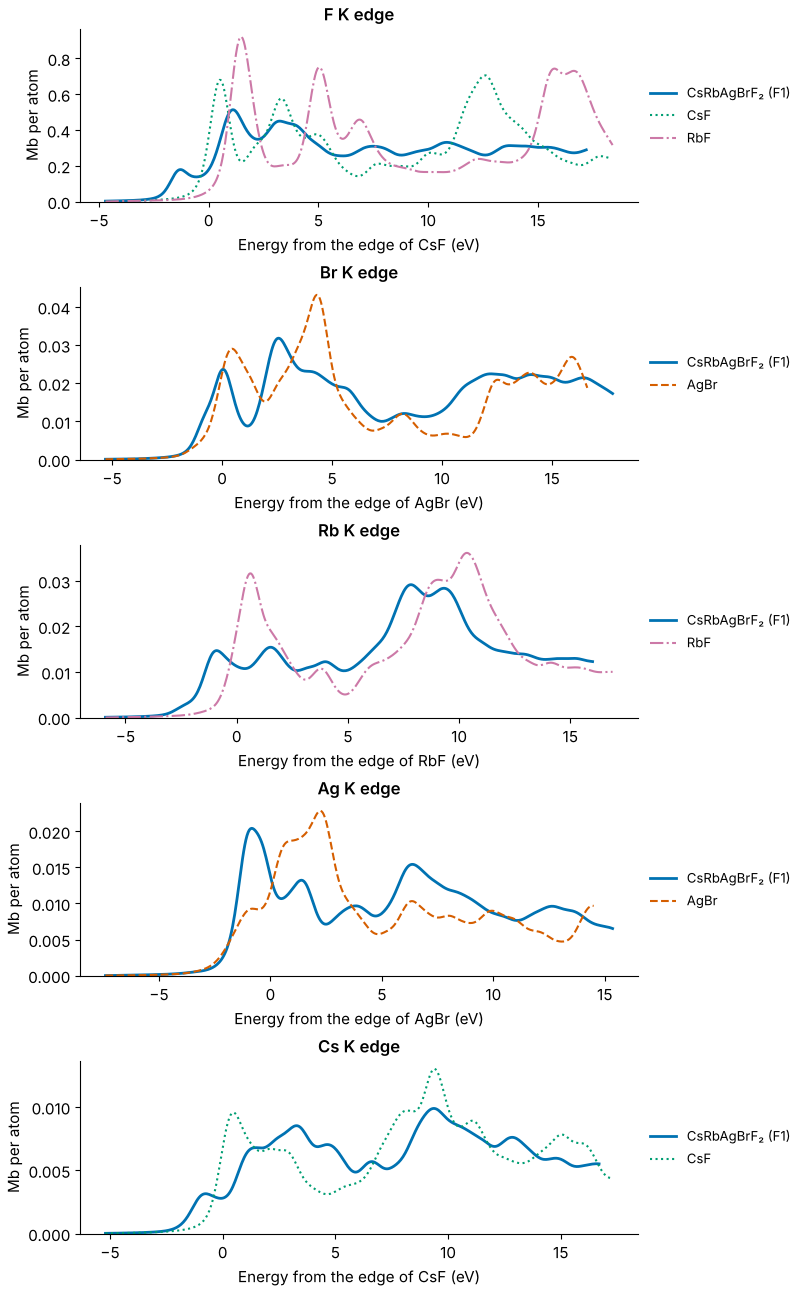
The K edges of a powder of CsRbAgBrF2 (F1) and of its competing phases, with a whole core hole, in r²SCAN. Lines are broadened by a Gaussian of 0.7 eV and a Lorentzian of 0.4 eV. The hole's lifetime isn't included, and would blur a heavy element's edge much more.

### Wall times

Each is the whole time from the start to the converged result. Like runs can differ several times over from one machine to another.

```
VASP, r²SCAN, ground state, a hole in F1's 1s and its K edge, CsRbAgBrF2 (S1), 48 atoms, 450 eV, 2×2×2 k-points, then 900 bands on 3×3×3: 14.6 min on 60 virtual CPU cores (Intel(R) Xeon(R) Processor)
VASP, r²SCAN, ground state, a hole in Br1's 1s and its K edge, CsRbAgBrF2 (S1), 48 atoms, 450 eV, 2×2×2 k-points, then 900 bands on 3×3×3: 6.6 min on 60 virtual CPU cores (Intel(R) Xeon(R) Processor)
VASP, r²SCAN, ground state, a hole in Rb1's 1s and its K edge, CsRbAgBrF2 (S1), 48 atoms, 450 eV, 2×2×2 k-points, then 900 bands on 3×3×3: 12.2 min on 60 virtual CPU cores (Intel(R) Xeon(R) Processor)
VASP, r²SCAN, ground state, a hole in Ag1's 1s and its K edge, CsRbAgBrF2 (S1), 48 atoms, 450 eV, 2×2×2 k-points, then 900 bands on 3×3×3: 11.7 min on 60 virtual CPU cores (Intel(R) Xeon(R) Processor)
VASP, r²SCAN, ground state, a hole in Cs1's 1s and its K edge, CsRbAgBrF2 (S1), 48 atoms, 450 eV, 2×2×2 k-points, then 900 bands on 3×3×3: 8.0 min on 60 virtual CPU cores (Intel(R) Xeon(R) Processor)
VASP, r²SCAN, ground state, a hole in Br1's 1s and its K edge, AgBr, 26 atoms, 450 eV, 3×3×3 k-points, then 464 bands on 3×3×3: 3.9 min on 16 virtual CPU cores (Intel(R) Xeon(R) Processor)
VASP, r²SCAN, ground state, a hole in Ag1's 1s and its K edge, AgBr, 26 atoms, 450 eV, 3×3×3 k-points, then 480 bands on 3×3×3: 7.6 min on 16 virtual CPU cores (AMD EPYC)
VASP, r²SCAN, ground state, a hole in F1's 1s and its K edge, CsF, 26 atoms, 450 eV, 2×2×2 k-points, then 496 bands on 3×3×3: 3.3 min on 16 virtual CPU cores (AMD EPYC)
VASP, r²SCAN, ground state, a hole in Cs1's 1s and its K edge, CsF, 26 atoms, 450 eV, 2×2×2 k-points, then 496 bands on 3×3×3: 7.4 min on 16 virtual CPU cores (AMD EPYC)
VASP, r²SCAN, ground state, a hole in F1's 1s and its K edge, RbF, 26 atoms, 450 eV, 2×2×2 k-points, then 416 bands on 4×4×4: 6.6 min on 16 virtual CPU cores (Intel(R) Xeon(R) Processor @ 2.80GHz)
VASP, r²SCAN, ground state, a hole in Rb1's 1s and its K edge, RbF, 26 atoms, 450 eV, 2×2×2 k-points, then 416 bands on 4×4×4: 7.2 min on 16 virtual CPU cores (AMD EPYC)
```

## Surface energies, cleavage and equilibrium shape of CsRbAgBrF₂, polymorph F1

### Set-up

The slabs are cut from S1, the ordering of polymorph F1 that stands for the most weight at 300 K, 97%. Miller indices refer to the conventional Pmmn cell with a = 4.346, b = 6.578 and c = 10.457 Å, α = 90.0°, β = 90.0° and γ = 90.0°.

A face's energy γ is what it costs to make a unit of its area, found from a slab with two faces: γ = (E_slab − N e_crystal)/2A, where the slab has N atoms and A is the area of one side. It sets which faces a crystal shows, where it cleaves, and how much small particles or thin films pay for their surface.

The many faces and cuts are ranked first in PET-MAD, an open machine-learned potential trained on r²SCAN, with the D3 dispersion correction added. The faces tried are the lattice's densest planes and those whose planes of atoms lie furthest apart. Each is cut between every two planes of atoms, through a plane whose atoms can be shared between the two sides, and along the path that breaks the weakest bonds, which needn't be flat. Every slab has the crystal's own composition. The lowest cuts are relaxed with their middle held, first in their own symmetry and then after a random shake of 0.1 Å.

### The ranking in PET-MAD

| Face | Spacing of lattice planes (Å) | Widest empty space between planes of atoms (Å) | Faces of its kind, with their opposites |
| --- | --- | --- | --- |
| (001) | 10.46 | 1.43 | 2 |
| (010) | 6.58 | 1.60 | 2 |
| (011) | 5.57 | 0.82 | 4 |
| (100) | 4.35 | 2.17 | 2 |
| (012) | 4.09 | 1.10 | 4 |
| (101) | 4.01 | 0.80 | 4 |
| (110) | 3.63 | 0.93 | 4 |
| (111) | 3.43 | 0.62 | 8 |
| (102) | 3.34 | 0.85 | 4 |
| (021) | 3.14 | 0.68 | 4 |
| (120) | 2.62 | 1.23 | 4 |
| (105) | 1.89 | 1.15 | 4 |

For the cuts that were relaxed the program returned the following, with energies in J/m². Each relaxation has at most 90 steps, and a shake is kept only if it gains over 0.02 J/m² and 4%. A result is rejected if an atom moves over 3 Å, atoms come too close, the slab swells by 2.4 Å or its surface energy falls below −0.03 J/m², which may also drop a real reconstruction. Broken bonds are counted for one surface cell, whose area is given. A bond's cutoff is put in the widest gap among that pair's distances in the crystal, between 1.15 and 1.4 times the shortest, which gives 3.32 Å for Ag–Br, 2.99 Å for Ag–F, 4.61 Å for Cs–Br, 3.91 Å for Cs–F and 3.48 Å for Rb–F.

| Face | Atoms | Area (Å²) | Like sides | Broken bonds | Largest move (Å) | As cut | Relaxed | Shaken |
| --- | --- | --- | --- | --- | --- | --- | --- | --- |
| (001) | 24 | 28.6 | yes | 4 Cs–Br | 0.03 | 0.256 | 0.252 | 0.252 |
| (011) | 36 | 53.7 | yes | 2 Cs–Br, 4 Cs–F, 2 Rb–F | 0.23 | 0.383 | 0.321 | 0.321 |
| (011) | 36 | 53.7 | yes | 2 Ag–F, 4 Rb–F, 2 Cs–Br | 0.36 | 0.383 | 0.324 | 0.324 |
| (105) | 72 | 158.6 | yes | 14 Cs–Br, 2 Ag–Br, 4 Cs–F, 4 Rb–F | 0.73 | 0.376 | 0.340 | 0.340 |
| (012) | 48 | 73.0 | yes | 4 Rb–F, 2 Ag–F, 6 Cs–Br | 0.34 | 0.395 | 0.348 | 0.348 |
| (012) | 48 | 73.0 | no | 4 Cs–Br, 2 Ag–F, 2 Rb–F, 4 Cs–F | 1.73 | 0.620 | 0.358 | 0.358 |
| (102) | 48 | 89.4 | yes | 2 Ag–Br, 4 Rb–F, 2 Cs–Br, 4 Cs–F | 0.58 | 0.425 | 0.358 | 0.358 |
| (012) | 48 | 73.0 | yes | 6 Cs–Br, 2 Rb–F, 4 Cs–F | 0.59 | 0.494 | 0.374 | 0.374 |
| (110) | 48 | 82.4 | yes | 2 Ag–F, 2 Ag–Br, 4 Cs–Br, 4 Cs–F, 4 Rb–F | 1.43 | 0.638 | 0.376 | 0.376 |
| (101) | 48 | 74.5 | yes | 2 Ag–Br, 4 Rb–F, 4 Cs–F, 2 Cs–Br | 0.76 | 0.494 | 0.382 | 0.382 |
| (012) | 48 | 73.0 | yes | 4 Ag–Br, 2 Cs–Br, 2 Rb–F, 4 Cs–F | 1.90 | 0.710 | 0.384 | 0.384 |
| (021) | 60 | 95.3 | yes | 6 Rb–F, 4 Cs–Br, 4 Cs–F, 2 Ag–F | 1.19 | 0.628 | 0.390 | 0.390 |
| (021) | 60 | 95.3 | yes | 4 Cs–Br, 8 Cs–F, 4 Rb–F | 0.63 | 0.489 | 0.390 | 0.390 |
| (120) | 72 | 114.0 | yes | 6 Rb–F, 2 Ag–F, 4 Cs–F, 6 Cs–Br, 2 Ag–Br | 1.29 | 0.545 | 0.391 | 0.391 |
| (010) | 36 | 45.5 | yes | 4 Rb–F, 2 Ag–F, 2 Cs–Br | 1.22 | 0.667 | 0.393 | 0.393 |
| (110) | 48 | 82.4 | yes | 2 Ag–F, 2 Ag–Br, 4 Cs–Br, 4 Cs–F, 4 Rb–F | 2.05 | 0.746 | 0.394 | 0.394 |
| (111) | 48 | 87.3 | yes | 6 Rb–F, 4 Cs–F, 2 Ag–Br, 4 Cs–Br | 0.90 | 0.510 | 0.400 | 0.400 |
| (101) | 48 | 74.5 | yes | 2 Cs–Br, 4 Cs–F, 4 Rb–F, 2 Ag–Br | 0.42 | 0.485 | 0.411 | 0.411 |
| (102) | 48 | 89.4 | yes | 2 Ag–Br, 6 Cs–Br, 4 Rb–F, 4 Cs–F | 0.91 | 0.484 | 0.413 | 0.413 |
| (100) | 48 | 68.8 | yes | 4 Rb–F, 4 Cs–F, 2 Cs–Br, 2 Ag–Br | 0.76 | 0.533 | 0.416 | 0.416 |
| (001) | 24 | 28.6 | yes | 4 Rb–F | 0.13 | 0.442 | 0.417 | 0.417 |
| (011) | 36 | 53.7 | no | 4 Cs–Br, 3 Rb–F, 1 Ag–F, 2 Cs–F | 1.40 | 0.607 | 0.417 | 0.417 |
| (001) | 24 | 28.6 | no | 4 Cs–Br, 2 Ag–F | 1.66 | 0.633 | 0.551 | 0.420 |
| (110) | 48 | 82.4 | yes | 4 Cs–Br, 2 Ag–Br, 6 Rb–F, 4 Cs–F | 0.58 | 0.523 | 0.434 | 0.434 |
| (010) | 36 | 45.5 | yes | 2 Rb–F, 4 Cs–F, 2 Cs–Br | 0.57 | 0.572 | 0.435 | 0.435 |
| (105) | 72 | 158.6 | yes | 4 Ag–F, 2 Ag–Br, 10 Cs–Br, 4 Cs–F, 8 Rb–F | 0.90 | 0.594 | 0.436 | 0.434 |
| (111) | 48 | 87.3 | no | 5 Rb–F, 1 Ag–F, 4 Cs–F, 2 Ag–Br, 4 Cs–Br | 1.57 | 0.672 | 0.438 | 0.439 |
| (120) | 72 | 114.0 | yes | 8 Rb–F, 4 Cs–F, 4 Ag–F, 6 Cs–Br, 2 Ag–Br | 2.57 | 0.771 | 0.444 | 0.444 |
| (111) | 48 | 87.3 | yes | 4 Cs–Br, 2 Ag–Br, 4 Rb–F, 4 Cs–F, 2 Ag–F | 2.32 | 0.676 | 0.470 | 0.449 |
| (110) | 48 | 82.4 | no | 4 Cs–Br, 2 Ag–Br, 6 Rb–F, 4 Cs–F | 1.80 | 0.654 | 0.449 | 0.448 |
| (001) | 24 | 28.6 | no | 3 Rb–F, 2 Cs–F, 1 Ag–F | 1.25 | 0.681 | 0.452 | 0.452 |
| (021) | 60 | 95.3 | yes | 8 Cs–Br, 6 Rb–F, 2 Ag–F, 4 Cs–F | 1.88 | 0.770 | 0.454 | 0.454 |
| (101) | 48 | 74.5 | no | 5 Rb–F, 1 Ag–F, 4 Cs–F, 2 Ag–Br, 2 Cs–Br | 1.52 | 0.660 | 0.459 | 0.459 |
| (021) | 60 | 95.3 | yes | 8 Rb–F, 4 Ag–F, 8 Cs–Br | 1.25 | 0.658 | 0.465 | 0.465 |
| (120) | 72 | 114.0 | yes | 8 Cs–F, 8 Rb–F, 2 Ag–Br, 6 Cs–Br | 1.41 | 0.624 | 0.468 | 0.467 |
| (110) | 48 | 82.4 | yes | 6 Rb–F, 4 Cs–Br, 2 Ag–Br, 4 Cs–F | 0.76 | 0.611 | 0.477 | 0.477 |
| (102) | 48 | 89.4 | yes | 4 Ag–F, 4 Rb–F, 4 Cs–F, 6 Cs–Br, 2 Ag–Br | 2.10 | 0.933 | 0.614 | 0.498 |
| (011) | 36 | 53.7 | yes | 6 Cs–Br, 2 Ag–F, 4 Rb–F | 0.54 | 0.669 | 0.515 | 0.515 |
| (105) | 72 | 158.6 | yes | 18 Cs–Br, 4 Cs–F, 2 Ag–Br, 4 Ag–F, 4 Rb–F | 1.19 | 0.682 | 0.523 | 0.510 |
| (021) | 60 | 95.3 | no | 6 Rb–F, 4 Cs–Br, 4 Cs–F, 2 Ag–F | 1.38 | 0.750 | 0.524 | 0.524 |
| (111) | 48 | 87.3 | no | 1 Ag–F, 2 Ag–Br, 5 Rb–F, 4 Cs–F, 4 Cs–Br | 1.52 | 0.764 | 0.527 | 0.527 |
| (101) | 48 | 74.5 | yes | 4 Ag–F, 2 Ag–Br, 4 Rb–F, 4 Cs–F, 2 Cs–Br | 2.83 | 1.198 | 0.849 | 0.538 |
| (105) | 72 | 158.6 | no | 10 Cs–Br, 4 Cs–F, 8 Rb–F, 2 Ag–F, 4 Ag–Br | 1.26 | 0.705 | 0.560 | 0.546 |
| (111) | 48 | 87.3 | no | 4 Cs–F, 6 Rb–F, 4 Cs–Br, 2 Ag–Br | 1.44 | 0.772 | 0.576 | 0.576 |
| (012) | 48 | 73.0 | no | 5 Rb–F, 1 Ag–F, 2 Cs–F, 4 Cs–Br | 0.71 | 0.734 | 0.584 | 0.584 |
| (111) | 48 | 87.3 | no | 6 Rb–F, 4 Cs–F, 2 Ag–Br, 4 Cs–Br | 1.13 | 0.812 | 0.586 | 0.568 |
| (105) | 72 | 158.6 | no | 8 Rb–F, 8 Cs–F, 2 Ag–F, 6 Cs–Br, 4 Ag–Br | 2.90 | 0.836 | 0.657 | 0.643 |
| (102) | 48 | 89.4 | yes | 4 Cs–F, 8 Rb–F, 6 Cs–Br, 2 Ag–Br | 2.23 | 1.080 | 0.715 | 0.681 |
| (102) | 48 | 89.4 | no | 7 Rb–F, 4 Cs–F, 1 Ag–F, 6 Cs–Br, 2 Ag–Br | 1.91 | 1.039 | 0.689 | 0.687 |
| (101) | 48 | 74.5 | no | 4 Cs–Br, 4 Cs–F, 4 Rb–F, 2 Ag–Br | 0.71 | 0.836 | 0.694 | 0.681 |
| (010) | 36 | 45.5 | no | 3 Rb–F, 1 Ag–F, 2 Cs–F, 2 Cs–Br | 1.02 | 1.234 | 0.923 | 0.923 |

A face's best cut is its lowest, though a tie within 5% goes to one with like sides, and then to the one with fewest atoms. The whole ranking took 7 minutes on a machine with 16 CPU cores.

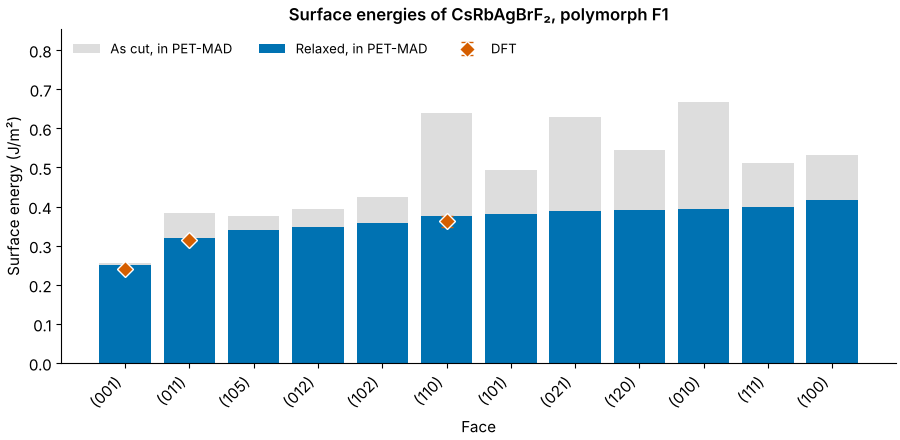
The energy of each face's best cut, before and after relaxing in PET-MAD, and in DFT for the faces that were run there, with their numerical errors where those are larger than the markers.

### The equilibrium shape

By Wulff's construction, the shape of least surface energy for its volume has each face at a distance from the centre in proportion to its γ. A face whose plane lies outside the others' doesn't appear. Where a slab's sides differ, both get their mean energy.

| Face | γ (J/m²) | Share of the area |
| --- | --- | --- |
| (001) | 0.252 | 26% |
| (011) | 0.321 | 31% |
| (105) | 0.340 | none |
| (012) | 0.348 | none |
| (102) | 0.358 | 14% |
| (110) | 0.376 | 15% |
| (101) | 0.382 | 6% |
| (021) | 0.390 | none |
| (120) | 0.391 | 4% |
| (010) | 0.393 | none |
| (111) | 0.400 | 5% |
| (100) | 0.416 | none |

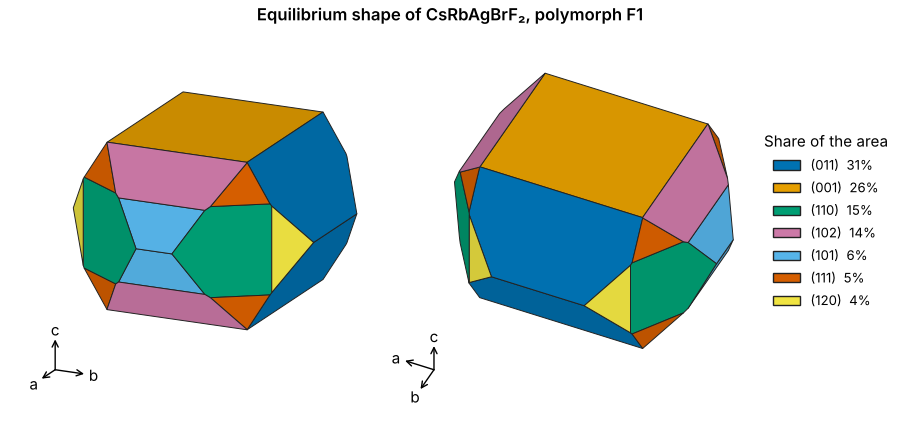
The equilibrium shape by Wulff's construction from PET-MAD's surface energies, seen from two directions. Faces that symmetry makes equal share a colour with their opposites, and the arrows are the cell's edges.

The mean over the area is Σ share × γ = 0.326 J/m², and the faces' spread about it is 16% of that. With the distances in units of γ, the shape has an area of 1.75 and a volume of 0.1904, so its shape factor A/V^(2/3) is 5.29, against (36π)^(1/3) = 4.84 for a sphere. The crystal has 24.91 Å³ an atom, so a particle whose volume is that of a cube of side L has a surface energy per atom of 20.37 meV/Å² × 5.29 × 24.91 Å³/L, which is 54 meV for 5 nm, 13 meV for 20 nm and 3 meV for 100 nm.

### Slabs in DFT

The faces (001), (011) and (110) are calculated in r²SCAN+rVV10, in VASP with a 600 eV cutoff. Each run starts from PET-MAD's slab. After each DFT point, the next geometry is the least of PET-MAD's energy with its slope corrected to DFT's forces, within 0.2 Å.

#### The (001) face

The slab has 24 atoms in 2 repeats of the crystal, and as cut is 19.8 Å thick between its outermost atoms, with 16.4 Å of vacuum. Its surface cell is 4.346 by 6.578 Å at 90.0°, with an area of 28.59 Å², and its k-mesh is 4×3×1. The cut breaks 4 Cs–Br bonds in each surface cell. A symmetry turns one side into the other, so the slab has no dipole. The 10 atoms nearest the middle are held.

The crystal itself is calculated first, in a cell with the same surface vectors and a 4×3×2 mesh, so that errors of the mesh cancel. VASP printed:

```
  FREE ENERGIE OF THE ION-ELECTRON SYSTEM (eV)
  ---------------------------------------------------
  free  energy   TOTEN  =      -184.01680462 eV

  energy  without entropy=     -184.01680462  energy(sigma->0) =     -184.01680462

 POSITION                                       TOTAL-FORCE (eV/Angst)
 -----------------------------------------------------------------------------------
      0.00000      4.98183      4.94930        -0.000000      0.000760      0.000274
      0.00000      1.59589      4.94930         0.000000     -0.000760      0.000274
      2.17316      1.69297      8.02695        -0.000000      0.000760     -0.000274
      2.17316      4.88476      8.02695         0.000000     -0.000760     -0.000274
      0.00000      3.28886      0.71455         0.000000      0.000000     -0.018602
      2.17316      0.00000      1.80441         0.000000     -0.000000      0.018602
      0.00000      3.28886      7.09044         0.000000     -0.000000     -0.005204
      2.17316      0.00000      5.88582        -0.000000      0.000000      0.005204
      0.00000      0.00000      3.23350         0.000000     -0.000000     -0.015865
      2.17316      3.28886      9.74275        -0.000000      0.000000      0.015865
      0.00000      0.00000      9.36895         0.000000     -0.000000     -0.010599
      2.17316      3.28886      3.60731        -0.000000     -0.000000      0.010599
 -----------------------------------------------------------------------------------
    total drift:                                0.000000      0.000000     -0.000176
```

Its 12 atoms have −184.0168 eV, or −15.33473 eV each, and its largest force is 0.019 eV/Å. Those leftover forces are taken off the slab's, and the work that they do is added back to its energy, so that only the face moves the atoms.

The slab's point 1:

```
       N       E                     dE             d eps       ncg     rms          rms(c)
DAV:   1    -0.367242588869E+03   -0.36724E+03   -0.55530E+00  2475   0.114E+01    0.286E+01
DAV:   2    -0.367214343359E+03    0.28246E-01   -0.37259E-01  2775   0.375E+00    0.174E+01
DAV:   3    -0.367182244027E+03    0.32099E-01   -0.29424E-01  3015   0.254E+00    0.917E+00
DAV:   4    -0.367189210865E+03   -0.69668E-02   -0.71498E-02  2790   0.168E+00    0.215E+00
DAV:   5    -0.367200532709E+03   -0.11322E-01   -0.63177E-02  3000   0.104E+00    0.189E+01
DAV:   6    -0.367175715525E+03    0.24817E-01   -0.76453E-02  2940   0.133E+00    0.555E+00
DAV:   7    -0.367175688632E+03    0.26893E-04   -0.15770E-02  3120   0.425E-01    0.226E+00
DAV:   8    -0.367175642990E+03    0.45642E-04   -0.22493E-03  3090   0.138E-01    0.158E-01
DAV:   9    -0.367175683710E+03   -0.40720E-04   -0.83161E-04  2700   0.796E-02    0.131E+00
DAV:  10    -0.367175821664E+03   -0.13795E-03   -0.14923E-04  2340   0.473E-02    0.113E+00
DAV:  11    -0.367175940868E+03   -0.11920E-03   -0.10936E-04  2370   0.509E-02    0.469E-01
DAV:  12    -0.367176012998E+03   -0.72131E-04   -0.46149E-05  2430   0.256E-02    0.237E-01
DAV:  13    -0.367176215300E+03   -0.20230E-03   -0.44386E-05  2175   0.337E-02    0.177E-02
DAV:  14    -0.367176464908E+03   -0.24961E-03   -0.11550E-04  2280   0.431E-02    0.202E-01
DAV:  15    -0.367176585109E+03   -0.12020E-03   -0.58956E-05  2205   0.231E-02    0.204E-01
DAV:  16    -0.367176669674E+03   -0.84565E-04   -0.28782E-05  1815   0.221E-02    0.156E-01
DAV:  17    -0.367176720217E+03   -0.50543E-04   -0.31674E-05  2010   0.177E-02    0.187E-02
DAV:  18    -0.367176735105E+03   -0.14887E-04   -0.61993E-06  1560   0.113E-02    0.405E-03
DAV:  19    -0.367176743480E+03   -0.83754E-05   -0.62583E-06  1500   0.120E-02    0.595E-03
DAV:  20    -0.367176752630E+03   -0.91495E-05   -0.40933E-06  1515   0.981E-03    0.215E-02
DAV:  21    -0.367176760762E+03   -0.81324E-05   -0.28719E-06  1410   0.812E-03    0.313E-02
DAV:  22    -0.367176770077E+03   -0.93144E-05   -0.18715E-06  1500   0.789E-03    0.265E-02
DAV:  23    -0.367176777634E+03   -0.75579E-05   -0.14978E-06  1335   0.706E-03    0.301E-03
DAV:  24    -0.367176783797E+03   -0.61626E-05   -0.15831E-06  1320   0.639E-03
   1 F= -.36717678E+03 E0= -.36717678E+03  d E =-.169153E-14

  FREE ENERGIE OF THE ION-ELECTRON SYSTEM (eV)
  ---------------------------------------------------
  free  energy   TOTEN  =      -367.17678380 eV

  energy  without entropy=     -367.17678380  energy(sigma->0) =     -367.17678380

 POSITION                                       TOTAL-FORCE (eV/Angst)
 -----------------------------------------------------------------------------------
      0.00000      4.95105     11.32720         0.000000     -0.009216      0.002700
      0.00000      1.62667     11.32720        -0.000000      0.009216      0.002700
      2.17316      1.69297     14.41254        -0.000000     -0.007916     -0.005260
      2.17316      4.88476     14.41254        -0.000000      0.007916     -0.005260
      0.00000      4.98183     21.79220         0.000000     -0.007916      0.005260
      0.00000      1.59589     21.79220         0.000000      0.007916      0.005260
      2.17316      1.66219     24.87754         0.000000     -0.009216     -0.002700
      2.17316      4.91553     24.87754        -0.000000      0.009216     -0.002700
      2.17316      0.00000      8.21625        -0.000000     -0.000000     -0.012295
      0.00000      3.28886     17.55744         0.000000     -0.000000     -0.018558
      2.17316      0.00000     18.64730         0.000000      0.000000      0.018558
      0.00000      3.28886     27.98849         0.000000     -0.000000      0.012295
      2.17316      0.00000     12.26482         0.000000     -0.000000     -0.021535
      0.00000      3.28886     13.48471         0.000000     -0.000000      0.000084
      2.17316      0.00000     22.72003        -0.000000      0.000000     -0.000084
      0.00000      3.28886     23.93992        -0.000000      0.000000      0.021535
      0.00000      0.00000      9.60489        -0.000000      0.000000      0.045180
      2.17316      3.28886     16.12835         0.000000      0.000000      0.012879
      0.00000      0.00000     20.07639         0.000000     -0.000000     -0.012879
      2.17316      3.28886     26.59985         0.000000      0.000000     -0.045180
      2.17316      3.28886      9.97383        -0.000000      0.000000     -0.014013
      0.00000      0.00000     15.75454        -0.000000     -0.000000     -0.010675
      2.17316      3.28886     20.45020         0.000000     -0.000000      0.010675
      0.00000      0.00000     26.23091         0.000000     -0.000000      0.014013
 -----------------------------------------------------------------------------------
    total drift:                                0.000000      0.000000      0.000447
```

The slab's point 2, which is its lowest:

```
       N       E                     dE             d eps       ncg     rms          rms(c)
DAV:   1    -0.366991378527E+03   -0.36699E+03   -0.12185E+01  2415   0.205E+01    0.964E-01
DAV:   2    -0.367168105095E+03   -0.17673E+00   -0.14797E+00  2025   0.462E+00    0.188E-01
DAV:   3    -0.367177676814E+03   -0.95717E-02   -0.89196E-02  3255   0.108E+00    0.207E-01
DAV:   4    -0.367177619277E+03    0.57537E-04   -0.18516E-03  2940   0.236E-01    0.179E-01
DAV:   5    -0.367177466806E+03    0.15247E-03   -0.27870E-04  3120   0.983E-02    0.131E-01
DAV:   6    -0.367177432847E+03    0.33959E-04   -0.25727E-04  2610   0.104E-01    0.607E-02
DAV:   7    -0.367177481321E+03   -0.48474E-04   -0.20488E-04  2760   0.809E-02    0.319E-02
DAV:   8    -0.367177484910E+03   -0.35889E-05   -0.11928E-04  2655   0.762E-02    0.234E-02
DAV:   9    -0.367177490875E+03   -0.59650E-05   -0.20302E-05  1995   0.282E-02
   1 F= -.36717749E+03 E0= -.36717749E+03  d E =-.362983E-19

  FREE ENERGIE OF THE ION-ELECTRON SYSTEM (eV)
  ---------------------------------------------------
  free  energy   TOTEN  =      -367.17749087 eV

  energy  without entropy=     -367.17749087  energy(sigma->0) =     -367.17749087

 POSITION                                       TOTAL-FORCE (eV/Angst)
 -----------------------------------------------------------------------------------
      0.00000      4.94402     11.32778         0.000000     -0.002410     -0.005298
      0.00000      1.63370     11.32778         0.000000      0.002410     -0.005298
      2.17316      1.69297     14.41254         0.000000     -0.014094     -0.007960
      2.17316      4.88476     14.41254         0.000000      0.014094     -0.007960
      0.00000      4.98183     21.79220        -0.000000     -0.014094      0.007960
      0.00000      1.59589     21.79220         0.000000      0.014094      0.007960
      2.17316      1.65516     24.87696        -0.000000     -0.002410      0.005298
      2.17316      4.92256     24.87696         0.000000      0.002410      0.005298
      2.17316      0.00000      8.21603         0.000000      0.000000      0.018552
      0.00000      3.28886     17.55744        -0.000000      0.000000     -0.018200
      2.17316      0.00000     18.64730         0.000000      0.000000      0.018200
      0.00000      3.28886     27.98871        -0.000000      0.000000     -0.018552
      2.17316      0.00000     12.25989         0.000000      0.000000      0.007143
      0.00000      3.28886     13.48625        -0.000000      0.000000      0.001996
      2.17316      0.00000     22.71849         0.000000      0.000000     -0.001996
      0.00000      3.28886     23.94485        -0.000000      0.000000     -0.007143
      0.00000      0.00000      9.62108        -0.000000      0.000000     -0.024248
      2.17316      3.28886     16.12835        -0.000000      0.000000      0.013054
      0.00000      0.00000     20.07639         0.000000      0.000000     -0.013054
      2.17316      3.28886     26.58366         0.000000      0.000000      0.024248
      2.17316      3.28886      9.95264         0.000000      0.000000      0.009902
      0.00000      0.00000     15.75454        -0.000000      0.000000     -0.009864
      2.17316      3.28886     20.45020        -0.000000      0.000000      0.009864
      0.00000      0.00000     26.25210        -0.000000      0.000000     -0.009902
 -----------------------------------------------------------------------------------
    total drift:                                0.000000      0.000000      0.000403
```

The whole job in r²SCAN+rVV10, with the crystal's run, took 10 minutes on a machine with 60 CPU cores. For each point the relaxation's driver returned the following. Its force is the largest on a free atom, after the crystal's are taken off.

| Point | Energy (eV) | Work added back (eV) | Largest force (eV/Å) | Surface energy (J/m²) | Expected further fall (J/m²) | Electronic cycles |
| --- | --- | --- | --- | --- | --- | --- |
| 1 | −367.1768 | 0.0008 | 0.061 | 0.2403 | 0.0005 | 24 |
| 2 | −367.1775 | −0.0003 | 0.008 | 0.2398 | 0.0000 | 9 |

At the lowest point, γ = (E_slab + W − N e_crystal)/2A = (−367.1775 + (−0.0003) − 24 × (−15.33473))/(2 × 28.59) = 0.01497 eV/Å², or 0.240 J/m². PET-MAD gave 0.252. The largest force on a held atom is 0.02 eV/Å. The relaxation ends here, since the forces on free atoms are under 0.04 eV/Å.

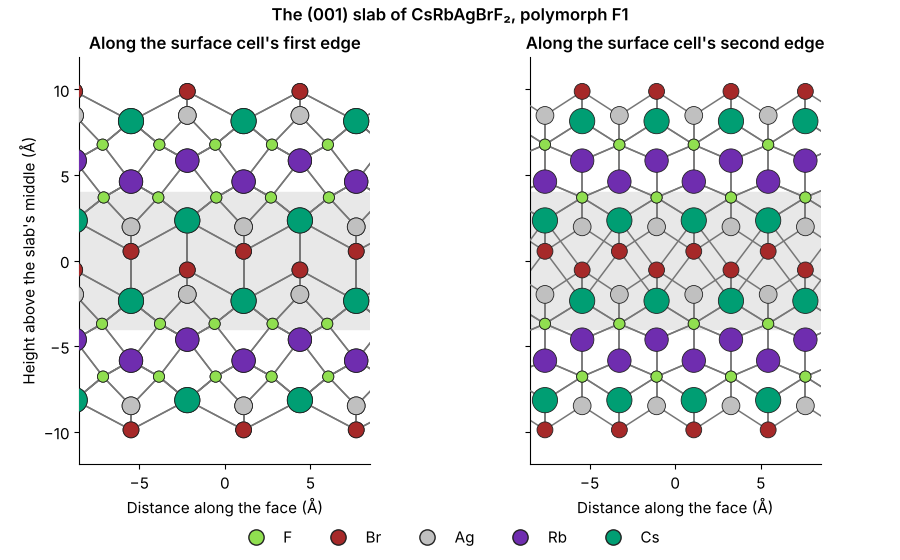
The (001) slab at its lowest point in DFT, seen edge on from two directions, with vacuum above and below. The grey band spans the atoms that were held where the crystal has them.

To test the thickness, the same cut is relaxed in PET-MAD with more repeats and a deeper skin of free atoms, in the cut's own symmetry. It returned:

| Atoms | Thickness (Å) | Energy (eV) | Crystal's energy per atom (eV) | γ (J/m²) |
| --- | --- | --- | --- | --- |
| 24 | 19.82 | −96.1116 | −4.042076 | 0.2517 |
| 36 | 30.28 | −144.6165 | −4.042076 | 0.2517 |
| 48 | 40.74 | −193.1215 | −4.042076 | 0.2517 |

To test the mesh, the first point is run again on 6×4×1, with the crystal on 6×4×3. The crystal's energy and then the slab's:

```
  FREE ENERGIE OF THE ION-ELECTRON SYSTEM (eV)
  ---------------------------------------------------
  free  energy   TOTEN  =      -184.02053293 eV

  energy  without entropy=     -184.02053293  energy(sigma->0) =     -184.02053293

  FREE ENERGIE OF THE ION-ELECTRON SYSTEM (eV)
  ---------------------------------------------------
  free  energy   TOTEN  =      -367.18520069 eV

  energy  without entropy=     -367.18520069  energy(sigma->0) =     -367.18520069
```

With 0.0011 eV of work added back, they give 0.2401 J/m² against 0.2403, a change of −0.0002.

Once relaxed it has Br outermost. The atom that moved most is Cs 21, by 0.04 Å. The atoms are numbered in the order of VASP's output. In the table x and y lie in the face and z is the height above the slab's middle, all in Å. The move is from the atom's place in the crystal, and a positive outward move is away from the middle. Neighbours are counted out to the bonds' cutoffs.

| Atom | x | y | z | Move | Outward | Neighbours in the crystal, as cut and relaxed |
| --- | --- | --- | --- | --- | --- | --- |
| F 1 | 0.000 | 4.944 | −6.775 | 0.038 | +0.007 | 6, 6, 6 |
| F 2 | 0.000 | 1.634 | −6.775 | 0.038 | +0.007 | 6, 6, 6 |
| F 3 | 2.173 | 1.693 | −3.690 | held |  | 6, 6, 6 |
| F 4 | 2.173 | 4.885 | −3.690 | held |  | 6, 6, 6 |
| F 5 | 0.000 | 4.982 | 3.690 | held |  | 6, 6, 6 |
| F 6 | 0.000 | 1.596 | 3.690 | held |  | 6, 6, 6 |
| F 7 | 2.173 | 1.655 | 6.775 | 0.038 | +0.007 | 6, 6, 6 |
| F 8 | 2.173 | 4.923 | 6.775 | 0.038 | +0.007 | 6, 6, 6 |
| Br 9 | 2.173 | 0.000 | −9.886 | 0.026 | −0.026 | 6, 4, 4 |
| Br 10 | 0.000 | 3.289 | −0.545 | held |  | 6, 6, 6 |
| Br 11 | 2.173 | 0.000 | 0.545 | held |  | 6, 6, 6 |
| Br 12 | 0.000 | 3.289 | 9.886 | 0.026 | −0.026 | 6, 4, 4 |
| Rb 13 | 2.173 | 0.000 | −5.842 | 0.012 | +0.012 | 6, 6, 6 |
| Rb 14 | 0.000 | 3.289 | −4.616 | 0.010 | −0.010 | 6, 6, 6 |
| Rb 15 | 2.173 | 0.000 | 4.616 | 0.010 | −0.010 | 6, 6, 6 |
| Rb 16 | 0.000 | 3.289 | 5.842 | 0.012 | +0.012 | 6, 6, 6 |
| Ag 17 | 0.000 | 0.000 | −8.481 | 0.002 | −0.002 | 4, 4, 4 |
| Ag 18 | 2.173 | 3.289 | −1.974 | held |  | 4, 4, 4 |
| Ag 19 | 0.000 | 0.000 | 1.974 | held |  | 4, 4, 4 |
| Ag 20 | 2.173 | 3.289 | 8.481 | 0.002 | −0.002 | 4, 4, 4 |
| Cs 21 | 2.173 | 3.289 | −8.150 | 0.040 | +0.040 | 8, 6, 6 |
| Cs 22 | 0.000 | 0.000 | −2.348 | held |  | 8, 8, 8 |
| Cs 23 | 2.173 | 3.289 | 2.348 | held |  | 8, 8, 8 |
| Cs 24 | 0.000 | 0.000 | 8.150 | 0.040 | +0.040 | 8, 6, 6 |

These are the cut slab's bonds that have an atom within 2 Å of the outermost ones, with the same pairs of atoms after relaxing.

| Bond | Count | Mean and range as cut (Å) | Relaxed (Å) |
| --- | --- | --- | --- |
| Ag–Br | 4 | 2.601 (2.60) | 2.588 (2.59) |
| Ag–F | 4 | 2.343 (2.34) | 2.363 (2.36) |
| Cs–Br | 4 | 3.751 (3.75) | 3.719 (3.72) |
| Cs–F | 8 | 3.064 (3.06) | 3.058 (3.06) |

The surface stress f is the face's pull on the crystal along it. VASP printed these stresses for the slab's lowest point and then for the crystal, where a negative one is tension. x and y are those of the coordinates above, in which the surface cell's edges are (4.346, 0.000) and (0.000, 6.578) Å.

```
  Direction    XX          YY          ZZ          XY          YZ          ZX
  in kB      -2.68184    -2.54875    -1.23083     0.00000     0.00000     0.00000

  Direction    XX          YY          ZZ          XY          YZ          ZX
  in kB      -2.24306    -2.04213    -2.22760     0.00000     0.00000     0.00000
```

With the slab's cell of 1035.1 Å³, and the 597.9 Å³ that its atoms fill in the crystal, f = −0.01 (σ_slab V_slab − σ_crystal V_crystal)/2A in N/m. So f_xx = −0.01 × (−2.682 × 1035.1 − (−2.243) × 597.9)/(2 × 28.59) = 0.25 N/m, and likewise f_yy = 0.25 and f_xy = 0.00. Its principal values are 0.25 and 0.25 N/m. A positive value means that the face would shrink, and each is the mean of the slab's two sides.

At point 1, one step from the lowest, the slab's stress was:

```
  Direction    XX          YY          ZZ          XY          YZ          ZX
  in kB      -2.28363    -2.56751    -1.17220     0.00000     0.00000     0.00000
```

That step changes a principal value by at most 0.07 N/m.

At the starting geometry the slab's stress and the crystal's on the finer mesh were:

```
  Direction    XX          YY          ZZ          XY          YZ          ZX
  in kB      -2.39144    -2.58980    -1.31168     0.00000     0.00000     0.00000

  Direction    XX          YY          ZZ          XY          YZ          ZX
  in kB      -2.43075    -2.08221    -2.28983     0.00000     0.00000     0.00000
```

There f_xx, f_yy and f_xy are 0.18, 0.25 and 0.00 N/m on the usual mesh, and 0.18, 0.25 and 0.00 on the finer. The largest change of a principal value is 0.00 N/m.

The error bar of this face's principal stresses, in N/m, is 0.069 for the last step and 0.000 for the mesh, which combine as √(0.069² + 0.000²) = 0.069. It leaves out the thickness and the held atoms.

By Tersoff and Hamann's rule, an STM's current follows the density of the states between the Fermi level and the bias, at the tip. The tip is set to follow the density that those states have on average 2.5 Å above the outermost atom, or 100 times their largest near 5 Å if that is more. From VASP's partial densities the program returned:

| States | Window on the slab's zero (eV) | Levels in it | Density followed (e/Å³) | Lowest and highest tip (Å) | Corrugation (Å) |
| --- | --- | --- | --- | --- | --- |
| filled | −2.19 to −1.68 | 12 | 6.33e−05 | −0.57 and 3.05 | at least 3.62 |
| empty | 1.19 to 1.70 | 2 | 1.31e−04 | 1.36 and 2.31 | 0.95 |

The tip is kept between −2.0 and 5 Å. An image that rests on few levels depends on the k-mesh. A crystal with a gap would have to be doped, or be a thin film on a conductor, to be imaged.

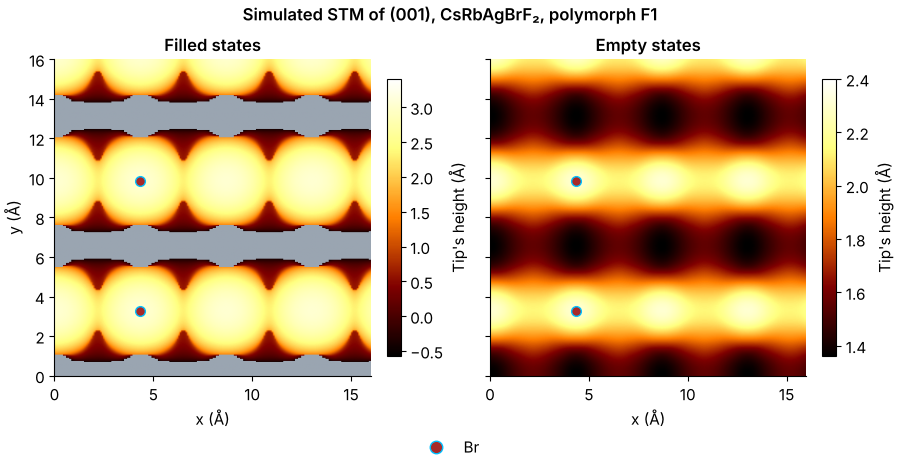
The (001) slab's upper side in a simulated constant-current STM, from its filled and empty states within 0.5 eV of the gap. Heights are from the outermost atom, and the atoms within 1.2 Å of that are marked in the left half. In the grey areas the tip came within 1.5 Å of an atom, or within 0.15 Å of its lowest allowed height, before it reached that current, and gaps of under about 1 Å between such areas are grey too.

#### The (011) face

The slab has 36 atoms in 3 repeats of the crystal, and as cut is 16.4 Å thick between its outermost atoms, with 16.4 Å of vacuum. Its surface cell is 4.346 by 12.354 Å at 90.0°, with an area of 53.69 Å², and its k-mesh is 4×2×1. The cut breaks 2 Cs–Br bonds, 4 Cs–F bonds and 2 Rb–F bonds in each surface cell. A symmetry turns one side into the other, so the slab has no dipole. The 14 atoms nearest the middle are held.

The crystal itself is calculated first, in a cell with the same surface vectors and a 4×2×3 mesh, so that errors of the mesh cancel. VASP printed:

```
  FREE ENERGIE OF THE ION-ELECTRON SYSTEM (eV)
  ---------------------------------------------------
  free  energy   TOTEN  =      -184.01706353 eV

  energy  without entropy=     -184.01706353  energy(sigma->0) =     -184.01706353

 POSITION                                       TOTAL-FORCE (eV/Angst)
 -----------------------------------------------------------------------------------
      0.00000     11.88319      0.73443         0.000000      0.000096      0.001741
      0.00000     13.58261      3.43618         0.000000     -0.001528     -0.000840
      2.17316     11.02916      5.15700        -0.000000      0.001528      0.000840
      2.17316      9.22637      2.29091         0.000000     -0.000096     -0.001741
      0.00000      5.71459      2.61449        -0.000000      0.015381     -0.009675
      2.17316      3.04095      0.41085        -0.000000     -0.015381      0.009675
      0.00000      9.16939      0.44140        -0.000000      0.004684     -0.002946
      2.17316     11.94017      2.58394        -0.000000     -0.004684      0.002946
      0.00000      1.83127      1.17175        -0.000000      0.010262     -0.006455
      2.17316      6.92428      1.85359         0.000000     -0.010262      0.006455
      0.00000      8.99181      4.43848        -0.000000      0.009048     -0.005691
      2.17316      3.26596      4.15470        -0.000000     -0.009048      0.005691
 -----------------------------------------------------------------------------------
    total drift:                                0.000000     -0.001177      0.000690
```

Its 12 atoms have −184.0171 eV, or −15.33476 eV each, and its largest force is 0.018 eV/Å. Those leftover forces are taken off the slab's, and the work that they do is added back to its energy, so that only the face moves the atoms.

The slab's point 1:

```
       N       E                     dE             d eps       ncg     rms          rms(c)
DAV:   1    -0.550000361695E+03   -0.55000E+03   -0.82555E+00  3375   0.106E+01    0.444E+01
DAV:   2    -0.549959525463E+03    0.40836E-01   -0.63640E-01  4155   0.458E+00    0.237E+01
DAV:   3    -0.549920140530E+03    0.39385E-01   -0.49005E-01  4530   0.271E+00    0.127E+01
DAV:   4    -0.549924367644E+03   -0.42271E-02   -0.53527E-02  3990   0.119E+00    0.436E+00
DAV:   5    -0.549956309054E+03   -0.31941E-01   -0.22094E-01  4350   0.129E+00    0.365E+01
DAV:   6    -0.549909671967E+03    0.46637E-01   -0.24128E-01  4425   0.204E+00    0.672E+00
DAV:   7    -0.549914088018E+03   -0.44161E-02   -0.39201E-02  3930   0.575E-01    0.679E+00
DAV:   8    -0.549914992658E+03   -0.90464E-03   -0.27855E-02  5085   0.255E-01    0.401E+00
DAV:   9    -0.549915077742E+03   -0.85084E-04   -0.25302E-03  3675   0.136E-01    0.348E+00
DAV:  10    -0.549914980888E+03    0.96854E-04   -0.28801E-04  3435   0.608E-02    0.276E+00
DAV:  11    -0.549914843196E+03    0.13769E-03   -0.32472E-04  3870   0.586E-02    0.101E+00
DAV:  12    -0.549914873069E+03   -0.29874E-04   -0.26984E-04  3090   0.296E-02    0.244E-01
DAV:  13    -0.549914881339E+03   -0.82698E-05   -0.14020E-05  2100   0.219E-02
   1 F= -.54991488E+03 E0= -.54991488E+03  d E =-.121666E-11

  FREE ENERGIE OF THE ION-ELECTRON SYSTEM (eV)
  ---------------------------------------------------
  free  energy   TOTEN  =      -549.91488134 eV

  energy  without entropy=     -549.91488134  energy(sigma->0) =     -549.91488134

 POSITION                                       TOTAL-FORCE (eV/Angst)
 -----------------------------------------------------------------------------------
      2.17316     10.92587      8.86251        -0.000000     -0.036866      0.005338
      0.00000      2.93255     10.26396        -0.000000      0.005022     -0.029990
      2.17316      0.36791     11.55053         0.000000     -0.002784     -0.011621
      0.00000      4.82959     12.73217        -0.000000      0.007710     -0.000613
      2.17316      2.17737     14.47637        -0.000000     -0.057901      0.049637
      0.00000      6.53362     15.62164         0.000000      0.028317      0.037273
      2.17316      3.87679     17.17812        -0.000000     -0.028317     -0.037273
      0.00000      8.23304     18.32339         0.000000      0.057901     -0.049637
      2.17316      5.58082     20.06758        -0.000000     -0.007710      0.000613
      0.00000     10.04250     21.24922        -0.000000      0.002784      0.011621
      2.17316      7.47786     22.53580        -0.000000     -0.005022      0.029990
      0.00000     11.83855     23.93724         0.000000      0.036866     -0.005338
      2.17316      6.51820      9.58681         0.000000     -0.048682     -0.000215
      0.00000      9.22771     11.92821        -0.000000      0.003553     -0.004244
      2.17316     10.04539     15.29806         0.000000      0.004775     -0.000898
      0.00000      0.36502     17.50170         0.000000     -0.004775      0.000898
      2.17316      1.18270     20.87155         0.000000     -0.003553      0.004244
      0.00000      3.89221     23.21295        -0.000000      0.048682      0.000215
      0.00000      0.41386      9.66951        -0.000000     -0.011220      0.062174
      2.17316      3.10733     11.89726         0.000000      0.031315     -0.011380
      0.00000      3.81981     15.32861         0.000000      0.053056     -0.099570
      2.17316      6.59060     17.47115        -0.000000     -0.053056      0.099570
      0.00000      7.30307     20.90249        -0.000000     -0.031315      0.011380
      2.17316      9.99655     23.13024         0.000000      0.011220     -0.062174
      0.00000      5.19995     10.33968        -0.000000      0.014808      0.053172
      2.17316     10.47043     11.21695        -0.000000     -0.020210     -0.010943
      0.00000      8.83570     16.05896        -0.000000     -0.024586      0.009633
      2.17316      1.57471     16.74080         0.000000      0.024586     -0.009633
      0.00000     12.29399     21.58281         0.000000      0.020210      0.010943
      2.17316      5.21046     22.46007         0.000000     -0.014808     -0.053172
      0.00000      9.05671      8.38339         0.000000      0.038578      0.089089
      2.17316      6.76818     13.47406         0.000000     -0.073079     -0.065262
      0.00000      0.14001     13.75785        -0.000000      0.090449     -0.031667
      2.17316     10.27040     19.04191         0.000000     -0.090449      0.031667
      0.00000      3.64223     19.32569         0.000000      0.073079      0.065262
      2.17316      1.35370     24.41637        -0.000000     -0.038578     -0.089089
 -----------------------------------------------------------------------------------
    total drift:                                0.000000      0.000412     -0.000020
```

The slab's point 2, which is its lowest:

```
       N       E                     dE             d eps       ncg     rms          rms(c)
DAV:   1    -0.545346181144E+03   -0.54535E+03   -0.32127E+02  3465   0.902E+01    0.800E+00
DAV:   2    -0.549613254640E+03   -0.42671E+01   -0.38065E+01  3165   0.264E+01    0.156E+00
DAV:   3    -0.549945396621E+03   -0.33214E+00   -0.32495E+00  4875   0.625E+00    0.186E+00
DAV:   4    -0.549937543707E+03    0.78529E-02   -0.76307E-02  4260   0.129E+00    0.138E+00
DAV:   5    -0.549930872683E+03    0.66710E-02   -0.18135E-02  4215   0.684E-01    0.877E-01
DAV:   6    -0.549931052371E+03   -0.17969E-03   -0.45733E-03  4530   0.276E-01    0.738E-01
DAV:   7    -0.549931289695E+03   -0.23732E-03   -0.15385E-03  3840   0.209E-01    0.520E-01
DAV:   8    -0.549931208063E+03    0.81632E-04   -0.60833E-03  3525   0.416E-01    0.246E-01
DAV:   9    -0.549931582490E+03   -0.37443E-03   -0.38381E-03  4860   0.306E-01    0.227E-01
DAV:  10    -0.549931545174E+03    0.37316E-04   -0.38627E-04  3840   0.877E-02    0.200E-01
DAV:  11    -0.549931362648E+03    0.18253E-03   -0.66808E-04  4260   0.156E-01    0.911E-02
DAV:  12    -0.549931446318E+03   -0.83669E-04   -0.27736E-04  4245   0.742E-02    0.263E-02
DAV:  13    -0.549931498727E+03   -0.52409E-04   -0.33310E-05  2820   0.284E-02    0.190E-02
DAV:  14    -0.549931566742E+03   -0.68015E-04   -0.30021E-05  2940   0.283E-02    0.117E-02
DAV:  15    -0.549931648822E+03   -0.82080E-04   -0.17487E-05  2595   0.219E-02    0.102E-02
DAV:  16    -0.549931731744E+03   -0.82922E-04   -0.37340E-05  2985   0.234E-02    0.134E-02
DAV:  17    -0.549931762064E+03   -0.30321E-04   -0.75426E-06  2355   0.158E-02    0.102E-02
DAV:  18    -0.549931828045E+03   -0.65980E-04   -0.11276E-05  2235   0.168E-02    0.608E-03
DAV:  19    -0.549931855817E+03   -0.27772E-04   -0.77710E-06  2265   0.157E-02    0.504E-03
DAV:  20    -0.549931873468E+03   -0.17651E-04   -0.44267E-06  2085   0.114E-02    0.698E-03
DAV:  21    -0.549931903543E+03   -0.30076E-04   -0.65399E-06  2010   0.147E-02    0.117E-02
DAV:  22    -0.549931914428E+03   -0.10885E-04   -0.37205E-06  2355   0.140E-02    0.101E-02
DAV:  23    -0.549931920574E+03   -0.61454E-05   -0.28546E-06  2010   0.726E-03
   1 F= -.54993192E+03 E0= -.54993192E+03  d E =-.138037E-18

  FREE ENERGIE OF THE ION-ELECTRON SYSTEM (eV)
  ---------------------------------------------------
  free  energy   TOTEN  =      -549.93192057 eV

  energy  without entropy=     -549.93192057  energy(sigma->0) =     -549.93192057

 POSITION                                       TOTAL-FORCE (eV/Angst)
 -----------------------------------------------------------------------------------
      2.17316     10.89814      8.92090         0.000000     -0.008307     -0.012345
      0.00000      2.92761     10.27043         0.000000      0.003215     -0.003597
      2.17316      0.35761     11.57314         0.000000     -0.003072     -0.000860
      0.00000      4.82829     12.75222        -0.000000      0.000090     -0.007262
      2.17316      2.17737     14.47637         0.000000     -0.057253      0.041774
      0.00000      6.53362     15.62164        -0.000000      0.033136      0.032941
      2.17316      3.87679     17.17812         0.000000     -0.033136     -0.032941
      0.00000      8.23304     18.32339        -0.000000      0.057253     -0.041774
      2.17316      5.58212     20.04754         0.000000     -0.000090      0.007262
      0.00000     10.05280     21.22661         0.000000      0.003072      0.000860
      2.17316      7.48280     22.52933         0.000000     -0.003215      0.003597
      0.00000     11.86627     23.87886        -0.000000      0.008307      0.012345
      2.17316      6.47929      9.58924        -0.000000     -0.021819      0.001571
      0.00000      9.21738     11.98429        -0.000000      0.015162     -0.007817
      2.17316     10.04539     15.29806        -0.000000      0.009322      0.006605
      0.00000      0.36502     17.50170         0.000000     -0.009322     -0.006605
      2.17316      1.19302     20.81546         0.000000     -0.015162      0.007817
      0.00000      3.93112     23.21051         0.000000      0.021819     -0.001571
      0.00000      0.39817      9.73102        -0.000000     -0.003744      0.000148
      2.17316      3.11412     11.89736        -0.000000     -0.003583      0.001860
      0.00000      3.81981     15.32861         0.000000      0.045492     -0.075294
      2.17316      6.59060     17.47115         0.000000     -0.045492      0.075294
      0.00000      7.29629     20.90240        -0.000000      0.003583     -0.001860
      2.17316     10.01223     23.06874         0.000000      0.003744     -0.000148
      0.00000      5.20238     10.38685         0.000000      0.008871      0.006507
      2.17316     10.45175     11.25782         0.000000     -0.013406      0.007150
      0.00000      8.83570     16.05896         0.000000     -0.025338      0.009387
      2.17316      1.57471     16.74080        -0.000000      0.025338     -0.009387
      0.00000     12.31267     21.54194        -0.000000      0.013406     -0.007150
      2.17316      5.20803     22.41291         0.000000     -0.008871     -0.006507
      0.00000      9.04737      8.47181         0.000000      0.007922      0.004307
      2.17316      6.76818     13.47406        -0.000000     -0.090436     -0.027120
      0.00000      0.14001     13.75785        -0.000000      0.103553      0.011155
      2.17316     10.27040     19.04191         0.000000     -0.103553     -0.011155
      0.00000      3.64223     19.32569         0.000000      0.090436      0.027120
      2.17316      1.36304     24.32795         0.000000     -0.007922     -0.004307
 -----------------------------------------------------------------------------------
    total drift:                                0.000000      0.001231     -0.000194
```

The whole job in r²SCAN+rVV10, with the crystal's run, took 29 minutes on a machine with 60 CPU cores. For each point the relaxation's driver returned the following. Its force is the largest on a free atom, after the crystal's are taken off.

| Point | Energy (eV) | Work added back (eV) | Largest force (eV/Å) | Surface energy (J/m²) | Expected further fall (J/m²) | Electronic cycles |
| --- | --- | --- | --- | --- | --- | --- |
| 1 | −549.9149 | −0.0021 | 0.099 | 0.3184 | 0.0026 | 13 |
| 2 | −549.9319 | −0.0035 | 0.016 | 0.3157 | 0.0001 | 23 |

At the lowest point, γ = (E_slab + W − N e_crystal)/2A = (−549.9319 + (−0.0035) − 36 × (−15.33476))/(2 × 53.69) = 0.01970 eV/Å², or 0.316 J/m². PET-MAD gave 0.321. The largest force on a held atom is 0.10 eV/Å. The relaxation ends here, since the forces on free atoms are under 0.04 eV/Å.

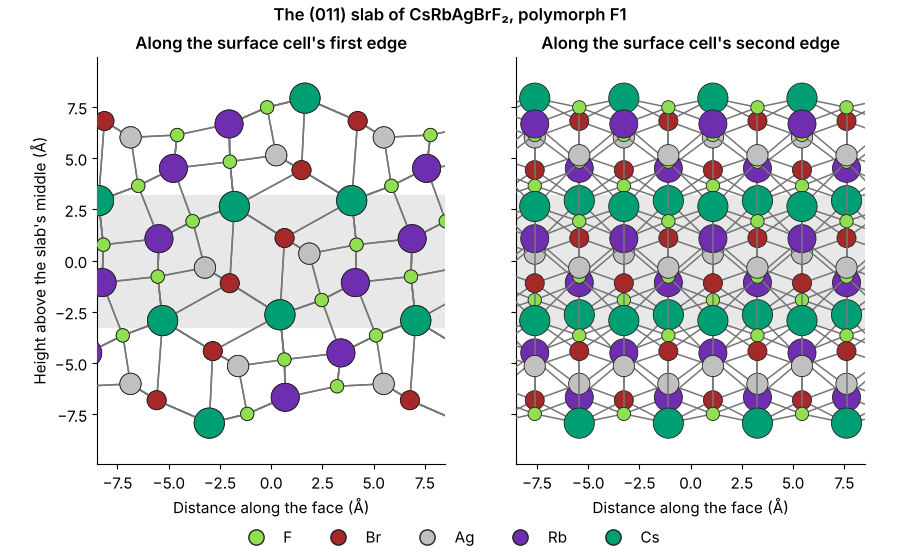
The (011) slab at its lowest point in DFT, seen edge on from two directions, with vacuum above and below. The grey band spans the atoms that were held where the crystal has them.

To test the thickness, the same cut is relaxed in PET-MAD with more repeats and a deeper skin of free atoms, in the cut's own symmetry. It returned:

| Atoms | Thickness (Å) | Energy (eV) | Crystal's energy per atom (eV) | γ (J/m²) |
| --- | --- | --- | --- | --- |
| 36 | 16.42 | −143.3638 | −4.042054 | 0.3208 |
| 48 | 21.99 | −191.8855 | −4.042054 | 0.3183 |
| 60 | 27.56 | −240.3945 | −4.042054 | 0.3176 |

Once relaxed it has Cs and F outermost. The atom that moved most is Cs 31, by 0.29 Å. The atoms are numbered in the order of VASP's output. In the table x and y lie in the face and z is the height above the slab's middle, all in Å. The move is from the atom's place in the crystal, and a positive outward move is away from the middle. Neighbours are counted out to the bonds' cutoffs.

| Atom | x | y | z | Move | Outward | Neighbours in the crystal, as cut and relaxed |
| --- | --- | --- | --- | --- | --- | --- |
| F 1 | 2.173 | 10.898 | −7.479 | 0.132 | −0.012 | 6, 5, 5 |
| F 2 | 0.000 | 2.928 | −6.129 | 0.240 | −0.217 | 6, 4, 4 |
| F 3 | 2.173 | 0.358 | −4.827 | 0.041 | +0.037 | 6, 6, 6 |
| F 4 | 0.000 | 4.828 | −3.648 | 0.098 | +0.003 | 6, 6, 6 |
| F 5 | 2.173 | 2.177 | −1.924 | held |  | 6, 6, 6 |
| F 6 | 0.000 | 6.534 | −0.778 | held |  | 6, 6, 6 |
| F 7 | 2.173 | 3.877 | 0.778 | held |  | 6, 6, 6 |
| F 8 | 0.000 | 8.233 | 1.924 | held |  | 6, 6, 6 |
| F 9 | 2.173 | 5.582 | 3.648 | 0.098 | +0.003 | 6, 6, 6 |
| F 10 | 0.000 | 10.053 | 4.827 | 0.041 | +0.037 | 6, 6, 6 |
| F 11 | 2.173 | 7.483 | 6.129 | 0.240 | −0.217 | 6, 4, 4 |
| F 12 | 0.000 | 11.866 | 7.479 | 0.132 | −0.012 | 6, 5, 5 |
| Br 13 | 2.173 | 6.479 | −6.811 | 0.155 | +0.141 | 6, 5, 5 |
| Br 14 | 0.000 | 9.217 | −4.416 | 0.050 | −0.050 | 6, 6, 6 |
| Br 15 | 2.173 | 10.045 | −1.102 | held |  | 6, 6, 6 |
| Br 16 | 0.000 | 0.365 | 1.102 | held |  | 6, 6, 6 |
| Br 17 | 2.173 | 1.193 | 4.416 | 0.050 | −0.050 | 6, 6, 6 |
| Br 18 | 0.000 | 3.931 | 6.811 | 0.155 | +0.141 | 6, 5, 5 |
| Rb 19 | 0.000 | 0.398 | −6.669 | 0.086 | +0.030 | 6, 5, 5 |
| Rb 20 | 2.173 | 3.114 | −4.503 | 0.026 | +0.006 | 6, 6, 6 |
| Rb 21 | 0.000 | 3.820 | −1.071 | held |  | 6, 6, 6 |
| Rb 22 | 2.173 | 6.591 | 1.071 | held |  | 6, 6, 6 |
| Rb 23 | 0.000 | 7.296 | 4.503 | 0.026 | +0.006 | 6, 6, 6 |
| Rb 24 | 2.173 | 10.012 | 6.669 | 0.086 | +0.030 | 6, 5, 5 |
| Ag 25 | 0.000 | 5.202 | −6.013 | 0.168 | +0.104 | 4, 4, 4 |
| Ag 26 | 2.173 | 10.452 | −5.142 | 0.089 | −0.085 | 4, 4, 4 |
| Ag 27 | 0.000 | 8.836 | −0.341 | held |  | 4, 4, 4 |
| Ag 28 | 2.173 | 1.575 | 0.341 | held |  | 4, 4, 4 |
| Ag 29 | 0.000 | 12.313 | 5.142 | 0.089 | −0.085 | 4, 4, 4 |
| Ag 30 | 2.173 | 5.208 | 6.013 | 0.168 | +0.104 | 4, 4, 4 |
| Cs 31 | 0.000 | 9.047 | −7.928 | 0.287 | −0.282 | 8, 5, 5 |
| Cs 32 | 2.173 | 6.768 | −2.926 | held |  | 8, 8, 8 |
| Cs 33 | 0.000 | 0.140 | −2.642 | held |  | 8, 8, 8 |
| Cs 34 | 2.173 | 10.270 | 2.642 | held |  | 8, 8, 8 |
| Cs 35 | 0.000 | 3.642 | 2.926 | held |  | 8, 8, 8 |
| Cs 36 | 2.173 | 1.363 | 7.928 | 0.287 | −0.282 | 8, 5, 5 |

These are the cut slab's bonds that have an atom within 2 Å of the outermost ones, with the same pairs of atoms after relaxing.

| Bond | Count | Mean and range as cut (Å) | Relaxed (Å) |
| --- | --- | --- | --- |
| Ag–Br | 4 | 2.601 (2.60) | 2.644 (2.64) |
| Ag–F | 6 | 2.343 (2.34) | 2.351 (2.28 to 2.39) |
| Cs–Br | 8 | 3.684 (3.62 to 3.75) | 3.625 (3.52 to 3.90) |
| Cs–F | 4 | 3.064 (3.06) | 2.890 (2.89) |
| Rb–F | 14 | 2.836 (2.73 to 2.85) | 2.809 (2.59 to 2.97) |

The surface stress f is the face's pull on the crystal along it. VASP printed these stresses for the slab's lowest point and then for the crystal, where a negative one is tension. x and y are those of the coordinates above, in which the surface cell's edges are (4.346, 0.000) and (0.000, 12.354) Å.

```
  Direction    XX          YY          ZZ          XY          YZ          ZX
  in kB      -1.13308    -1.07882    -1.31879     0.00000     0.26130     0.00000

  Direction    XX          YY          ZZ          XY          YZ          ZX
  in kB      -2.25909    -2.21142    -2.13617     0.00000     0.07831    -0.00000
```

With the slab's cell of 1761.2 Å³, and the 896.9 Å³ that its atoms fill in the crystal, f = −0.01 (σ_slab V_slab − σ_crystal V_crystal)/2A in N/m. So f_xx = −0.01 × (−1.133 × 1761.2 − (−2.259) × 896.9)/(2 × 53.69) = 0.00 N/m, and likewise f_yy = −0.01 and f_xy = 0.00. Its principal values are −0.01 and 0.00 N/m. A positive value means that the face would shrink, and each is the mean of the slab's two sides.

At point 1, one step from the lowest, the slab's stress was:

```
  Direction    XX          YY          ZZ          XY          YZ          ZX
  in kB      -2.05973    -1.70922    -2.45187     0.00000     0.39310     0.00000
```

That step changes a principal value by at most 0.15 N/m.

The error bar of this face's principal stresses, in N/m, is 0.152 for the last step and 0.000 for the mesh, as tested on (001), which combine as √(0.152² + 0.000²) = 0.152. It leaves out the thickness and the held atoms.

By Tersoff and Hamann's rule, an STM's current follows the density of the states between the Fermi level and the bias, at the tip. The tip is set to follow the density that those states have on average 2.5 Å above the outermost atom, or 8 times their largest near 5 Å if that is more. From VASP's partial densities the program returned:

| States | Window on the slab's zero (eV) | Levels in it | Density followed (e/Å³) | Lowest and highest tip (Å) | Corrugation (Å) |
| --- | --- | --- | --- | --- | --- |
| filled | −1.96 to −1.45 | 25 | 2.10e−05 | −1.84 and 2.13 | at least 3.97 |
| empty | 1.53 to 2.04 | 4 | 6.10e−04 | −1.69 and 2.86 | at least 4.55 |

The tip is kept between −2.0 and 5 Å. An image that rests on few levels depends on the k-mesh. A crystal with a gap would have to be doped, or be a thin film on a conductor, to be imaged.

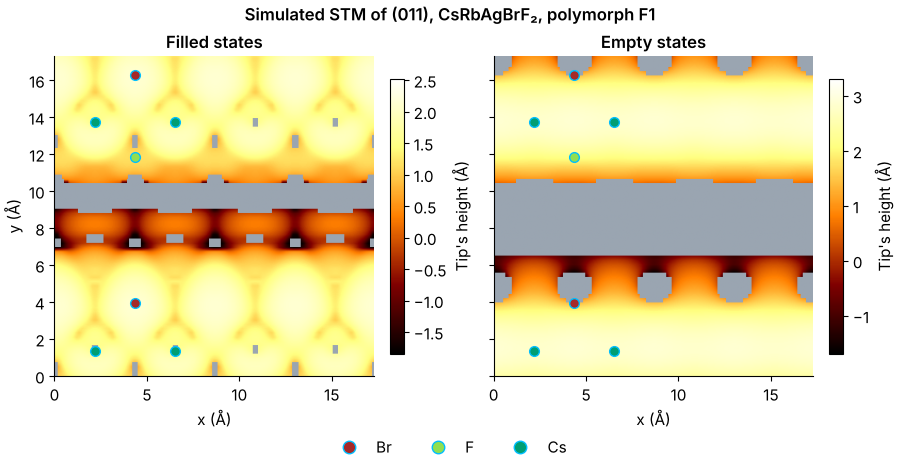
The (011) slab's upper side in a simulated constant-current STM, from its filled and empty states within 0.5 eV of the gap. Heights are from the outermost atom, and the atoms within 1.2 Å of that are marked in the left half. In the grey areas the tip came within 1.5 Å of an atom, or within 0.15 Å of its lowest allowed height, before it reached that current, and gaps of under about 1 Å between such areas are grey too.

#### The (110) face

The slab has 48 atoms in 4 repeats of the crystal, and as cut is 14.5 Å thick between its outermost atoms, with 16.4 Å of vacuum. Its surface cell is 7.884 by 10.457 Å at 90.0°, with an area of 82.45 Å², and its k-mesh is 3×2×1. The cut breaks 2 Ag–F bonds, 2 Ag–Br bonds, 4 Cs–Br bonds, 4 Cs–F bonds and 4 Rb–F bonds in each surface cell. For speed the projectors are applied in real space, here and in the crystal's run. A symmetry turns one side into the other, so the slab has no dipole. The 16 atoms nearest the middle are held.

The crystal itself is calculated first, in a cell with the same surface vectors and a 3×2×5 mesh, so that errors of the mesh cancel. VASP printed:

```
  FREE ENERGIE OF THE ION-ELECTRON SYSTEM (eV)
  ---------------------------------------------------
  free  energy   TOTEN  =      -184.02334584 eV

  energy  without entropy=     -184.02334584  energy(sigma->0) =     -184.02334584

 POSITION                                       TOTAL-FORCE (eV/Angst)
 -----------------------------------------------------------------------------------
      4.15642      3.68983      1.39996         0.000975      0.000418      0.000644
     -1.06459      3.68983      3.15955        -0.000975      0.000418     -0.000644
      0.21444      6.76747      1.39996         0.000975     -0.000418      0.000644
      2.87740      6.76747      3.15955        -0.000975     -0.000418     -0.000644
      2.74395      9.91237      0.46665         0.000000     -0.026511     -0.000000
      6.68593      0.54493      0.46665         0.000000      0.026511     -0.000000
      2.74395      5.83096      0.46665         0.000000     -0.004834     -0.000000
      6.68593      4.62634      0.46665         0.000000      0.004834     -0.000000
      5.48790      1.97402      2.27976         0.000000     -0.016176      0.000000
      1.54592      8.48328      2.27976         0.000000      0.016176      0.000000
      5.48790      8.10947      2.27976         0.000000     -0.011613      0.000000
      1.54592      2.34783      2.27976         0.000000      0.011613      0.000000
 -----------------------------------------------------------------------------------
    total drift:                                0.000164      0.000000      0.001184
```

Its 12 atoms have −184.0233 eV, or −15.33528 eV each, and its largest force is 0.027 eV/Å. Those leftover forces are taken off the slab's, and the work that they do is added back to its energy, so that only the face moves the atoms.

The slab's point 1:

```
       N       E                     dE             d eps       ncg     rms          rms(c)
DAV:   1    -0.732672189251E+03   -0.73267E+03   -0.13778E+01  3240   0.217E+01    0.445E+01
DAV:   2    -0.732703941672E+03   -0.31752E-01   -0.26818E+00  3390   0.604E+00    0.242E+01
DAV:   3    -0.732502663982E+03    0.20128E+00   -0.79461E-01  3885   0.502E+00    0.124E+01
DAV:   4    -0.732514679991E+03   -0.12016E-01   -0.11078E-01  3450   0.211E+00    0.485E+00
DAV:   5    -0.732498905934E+03    0.15774E-01   -0.35524E-02  3720   0.529E-01    0.534E+00
DAV:   6    -0.732385180646E+03    0.11373E+00   -0.23236E-01  3465   0.328E+00    0.807E-01
DAV:   7    -0.732378845256E+03    0.63354E-02   -0.67718E-02  3555   0.873E-01    0.251E+00
DAV:   8    -0.732368857606E+03    0.99876E-02   -0.85326E-03  4005   0.443E-01    0.475E+00
DAV:   9    -0.732358781627E+03    0.10076E-01   -0.94634E-03  3345   0.732E-01    0.296E+00
DAV:  10    -0.732355849774E+03    0.29319E-02   -0.59888E-03  3480   0.260E-01    0.108E+00
DAV:  11    -0.732354108276E+03    0.17415E-02   -0.10833E-03  3435   0.145E-01    0.584E-01
DAV:  12    -0.732351045838E+03    0.30624E-02   -0.35893E-03  3450   0.431E-01    0.189E+00
DAV:  13    -0.732350252071E+03    0.79377E-03   -0.18488E-03  3180   0.115E-01    0.175E+00
DAV:  14    -0.732349827229E+03    0.42484E-03   -0.52364E-03  3285   0.545E-01    0.210E+00
DAV:  15    -0.732351839038E+03   -0.20118E-02   -0.66943E-03  3585   0.405E-01    0.171E+00
DAV:  16    -0.732353625935E+03   -0.17869E-02   -0.33786E-03  3570   0.214E-01    0.730E-01
DAV:  17    -0.732354004711E+03   -0.37878E-03   -0.48083E-04  3390   0.731E-02    0.239E-01
DAV:  18    -0.732355001902E+03   -0.99719E-03   -0.23306E-04  3015   0.696E-02    0.322E-01
DAV:  19    -0.732356851706E+03   -0.18498E-02   -0.46638E-04  2835   0.606E-02    0.457E-01
DAV:  20    -0.732357548137E+03   -0.69643E-03   -0.17636E-04  3135   0.442E-02    0.103E-01
DAV:  21    -0.732357814010E+03   -0.26587E-03   -0.24019E-05  1965   0.317E-02    0.903E-02
DAV:  22    -0.732358395068E+03   -0.58106E-03   -0.16816E-04  2835   0.451E-02    0.345E-01
DAV:  23    -0.732358501592E+03   -0.10652E-03   -0.11193E-05  1845   0.252E-02    0.256E-01
DAV:  24    -0.732358734937E+03   -0.23334E-03   -0.47945E-05  2145   0.253E-02    0.576E-02
DAV:  25    -0.732358885868E+03   -0.15093E-03   -0.54166E-05  2400   0.241E-02    0.631E-02
DAV:  26    -0.732358905285E+03   -0.19417E-04   -0.93039E-06  1830   0.164E-02    0.315E-02
DAV:  27    -0.732358934907E+03   -0.29622E-04   -0.88608E-06  1605   0.220E-02    0.522E-02
DAV:  28    -0.732358943940E+03   -0.90336E-05   -0.16320E-05  1875   0.155E-02
   1 F= -.73235894E+03 E0= -.73235894E+03  d E =-.582134E-11

  FREE ENERGIE OF THE ION-ELECTRON SYSTEM (eV)
  ---------------------------------------------------
  free  energy   TOTEN  =      -732.35894394 eV

  energy  without entropy=     -732.35894394  energy(sigma->0) =     -732.35894394

 POSITION                                       TOTAL-FORCE (eV/Angst)
 -----------------------------------------------------------------------------------
      6.58577      3.85017      9.35588         0.002065     -0.049748     -0.010253
      2.57478      6.98193      9.29058        -0.033085     -0.002137      0.008262
      1.59916      3.70195     10.86364         0.012443     -0.050928     -0.001704
      5.56718      6.78088     11.16758         0.015497      0.021015      0.000201
      4.30629      3.62089     12.63181        -0.000084     -0.015198      0.015106
      0.44135      6.86339     12.72735         0.008533      0.021008     -0.003564
      7.24825      3.68983     14.56262         0.004238     -0.064708     -0.016731
      3.30627      6.76747     14.56262        -0.010611     -0.053000      0.141120
      2.02725      3.68983     16.32221         0.010611      0.053000     -0.141120
      5.96923      6.76747     16.32221        -0.004238      0.064708      0.016731
      4.89216      3.59391     18.15748        -0.008533     -0.021008      0.003564
      1.02722      6.83641     18.25302         0.000084      0.015198     -0.015106
      7.65031      3.67642     19.71725        -0.015497     -0.021015     -0.000201
      3.73435      6.75535     20.02119        -0.012443      0.050928      0.001704
      2.75874      3.47537     21.59425         0.033085      0.002137     -0.008262
      6.63171      6.60713     21.52895        -0.002065      0.049748      0.010253
      7.77052      9.66354      9.46251        -0.040603     -0.004787     -0.000229
      3.88747      0.82254      9.41337         0.080503      0.076681      0.016068
      5.83578      9.91237     13.62931         0.035413      0.010585      0.009145
      1.89380      0.54493     13.62931         0.042569      0.155706     -0.201358
      3.43972      9.91237     17.25552        -0.042569     -0.155706      0.201358
      7.38170      0.54493     17.25552        -0.035413     -0.010585     -0.009145
      1.44604      9.63476     21.47146        -0.080503     -0.076681     -0.016068
      5.44697      0.79376     21.42232         0.040603      0.004787      0.000229
      0.12983      5.99628     10.03948        -0.001729      0.004725      0.029668
      4.14652      4.80826      9.96928         0.004154      0.018074      0.017080
      5.83578      5.83096     13.62931         0.013500     -0.123537      0.094730
      1.89380      4.62634     13.62931        -0.114409     -0.008561     -0.142023
      3.43972      5.83096     17.25552         0.114409      0.008561      0.142023
      7.38170      4.62634     17.25552        -0.013500      0.123537     -0.094730
      1.18699      5.64904     20.91555        -0.004154     -0.018074     -0.017080
      5.20368      4.46102     20.84535         0.001729     -0.004725     -0.029668
      2.48473      9.15892      9.02376         0.024404     -0.032858     -0.005357
      2.97410      1.91478     11.65097         0.006649      0.017430     -0.030413
      6.98923      8.58697     11.70839         0.009863     -0.024809     -0.001434
      0.69577      1.97402     15.44242        -0.049507      0.010110     -0.048198
      4.63775      8.48328     15.44242         0.049507     -0.010110      0.048198
      6.22825      1.87033     19.17644        -0.009863      0.024809      0.001434
      2.35942      8.54252     19.23386        -0.006649     -0.017430      0.030413
      2.84879      1.29838     21.86107        -0.024404      0.032858      0.005357
      0.77602      2.44561      8.32165        -0.020992      0.011109      0.089161
      3.10851      8.09090     12.01110        -0.004100      0.006079     -0.032445
      6.85737      2.33882     11.80975         0.015200      0.000829     -0.005088
      0.69577      8.10947     15.44242        -0.025201     -0.019709      0.035717
      4.63775      2.34783     15.44242         0.025201      0.019709     -0.035717
      6.36012      8.11848     19.07508        -0.015200     -0.000829      0.005088
      2.22500      2.36640     18.87373         0.004100     -0.006079      0.032445
      4.55750      8.01169     22.56318         0.020992     -0.011109     -0.089161
 -----------------------------------------------------------------------------------
    total drift:                               -0.000192     -0.000006      0.002053
```

The slab's point 2, which is its lowest:

```
       N       E                     dE             d eps       ncg     rms          rms(c)
DAV:   1    -0.724379971849E+03   -0.72438E+03   -0.37807E+02  2835   0.972E+01    0.858E+00
DAV:   2    -0.731753650861E+03   -0.73737E+01   -0.71387E+01  2700   0.335E+01    0.143E+00
DAV:   3    -0.732420500564E+03   -0.66685E+00   -0.63031E+00  4095   0.759E+00    0.197E+00
DAV:   4    -0.732405368263E+03    0.15132E-01   -0.12600E-01  3660   0.162E+00    0.164E+00
DAV:   5    -0.732386571423E+03    0.18797E-01   -0.25324E-02  3870   0.730E-01    0.117E+00
DAV:   6    -0.732379964004E+03    0.66074E-02   -0.14920E-02  3660   0.513E-01    0.800E-01
DAV:   7    -0.732377981500E+03    0.19825E-02   -0.20768E-02  3315   0.699E-01    0.221E-01
DAV:   8    -0.732380260673E+03   -0.22792E-02   -0.12357E-02  3525   0.399E-01    0.268E-01
DAV:   9    -0.732379466025E+03    0.79465E-03   -0.22399E-03  3870   0.257E-01    0.202E-01
DAV:  10    -0.732379171799E+03    0.29423E-03   -0.52733E-04  3765   0.104E-01    0.146E-01
DAV:  11    -0.732379157597E+03    0.14202E-04   -0.68024E-05  2415   0.314E-02
   1 F= -.73237916E+03 E0= -.73237916E+03  d E =-.198673E-13

  FREE ENERGIE OF THE ION-ELECTRON SYSTEM (eV)
  ---------------------------------------------------
  free  energy   TOTEN  =      -732.37915760 eV

  energy  without entropy=     -732.37915760  energy(sigma->0) =     -732.37915760

 POSITION                                       TOTAL-FORCE (eV/Angst)
 -----------------------------------------------------------------------------------
      6.58013      3.82682      9.39578        -0.003584     -0.035009      0.042794
      2.56748      6.99643      9.31313        -0.012563      0.025863      0.022765
      1.61223      3.67591     10.88787         0.017035     -0.036101      0.035735
      5.57505      6.79347     11.17171         0.012337      0.020769      0.010534
      4.31741      3.61296     12.65594         0.012107     -0.006471      0.027271
      0.45434      6.86669     12.73373         0.015049      0.001982      0.010819
      7.24825      3.68983     14.56262         0.009367     -0.062479     -0.010366
      3.30627      6.76747     14.56262        -0.003559     -0.047915      0.135780
      2.02725      3.68983     16.32221         0.003559      0.047915     -0.135780
      5.96923      6.76747     16.32221        -0.009367      0.062479      0.010366
      4.87918      3.59061     18.15111        -0.015049     -0.001982     -0.010819
      1.01611      6.84434     18.22889        -0.012107      0.006471     -0.027271
      7.64243      3.66383     19.71312        -0.012337     -0.020769     -0.010534
      3.72129      6.78139     19.99696        -0.017035      0.036101     -0.035735
      2.76603      3.46087     21.57170         0.012563     -0.025863     -0.022765
      6.63736      6.63048     21.48905         0.003584      0.035009     -0.042794
      7.80401      9.62909      9.46232         0.012278     -0.012301      0.016908
      3.96303      0.84519      9.41947         0.015532      0.022606      0.008374
      5.83578      9.91237     13.62931         0.035234     -0.005051      0.013952
      1.89380      0.54493     13.62931         0.053677      0.172353     -0.215033
      3.43972      9.91237     17.25552        -0.053677     -0.172353      0.215033
      7.38170      0.54493     17.25552        -0.035234      0.005051     -0.013952
      1.37049      9.61211     21.46536        -0.015532     -0.022606     -0.008374
      5.41347      0.82821     21.42252        -0.012278      0.012301     -0.016908
      0.13469      5.98525     10.06411         0.001674     -0.001055      0.007123
      4.15208      4.81827      9.99447         0.001288      0.003630      0.005320
      5.83578      5.83096     13.62931         0.015063     -0.120304      0.103847
      1.89380      4.62634     13.62931        -0.101703     -0.017918     -0.128720
      3.43972      5.83096     17.25552         0.101703      0.017918      0.128720
      7.38170      4.62634     17.25552        -0.015063      0.120304     -0.103847
      1.18143      5.63903     20.89036        -0.001288     -0.003630     -0.005320
      5.19883      4.47205     20.82072        -0.001674      0.001055     -0.007123
      2.55037      9.17902      9.03171         0.166007      0.038613      0.024384
      3.01135      1.90600     11.65178         0.093467     -0.034334     -0.001352
      7.00675      8.58433     11.71782         0.046176      0.007250      0.019543
      0.69577      1.97402     15.44242        -0.045225      0.009523     -0.046513
      4.63775      8.48328     15.44242         0.045225     -0.009523      0.046513
      6.21073      1.87297     19.16702        -0.046176     -0.007250     -0.019543
      2.32217      8.55130     19.23305        -0.093467      0.034334      0.001352
      2.78315      1.27828     21.85312        -0.166007     -0.038613     -0.024384
      0.77776      2.42261      8.39568         0.003684     -0.009267      0.017737
      3.11042      8.10605     12.01229        -0.003006     -0.008067     -0.005126
      6.87166      2.32001     11.83601         0.001903      0.010740     -0.000279
      0.69577      8.10947     15.44242        -0.019899     -0.016330      0.033518
      4.63775      2.34783     15.44242         0.019899      0.016330     -0.033518
      6.34582      8.13729     19.04882        -0.001903     -0.010740      0.000279
      2.22309      2.35125     18.87254         0.003006      0.008067      0.005126
      4.55576      8.03469     22.48915        -0.003684      0.009267     -0.017737
 -----------------------------------------------------------------------------------
    total drift:                                0.000848      0.000049      0.001842
```

The slab's point 3:

```
       N       E                     dE             d eps       ncg     rms          rms(c)
DAV:   1    -0.688171453282E+03   -0.68817E+03   -0.34238E+03  3690   0.283E+02    0.205E+01
DAV:   2    -0.729428084363E+03   -0.41257E+02   -0.43215E+02  3030   0.778E+01    0.430E+00
DAV:   3    -0.732390602824E+03   -0.29625E+01   -0.28210E+01  4155   0.193E+01    0.436E+00
DAV:   4    -0.732439541486E+03   -0.48939E-01   -0.10451E+00  3660   0.413E+00    0.401E+00
DAV:   5    -0.732386503568E+03    0.53038E-01   -0.11508E-01  4035   0.173E+00    0.286E+00
DAV:   6    -0.732361775361E+03    0.24728E-01   -0.59643E-02  3810   0.124E+00    0.174E+00
DAV:   7    -0.732357121233E+03    0.46541E-02   -0.65520E-02  3540   0.145E+00    0.516E-01
DAV:   8    -0.732361094525E+03   -0.39733E-02   -0.25577E-02  3615   0.549E-01    0.544E-01
DAV:   9    -0.732359839120E+03    0.12554E-02   -0.81598E-03  3960   0.610E-01    0.298E-01
DAV:  10    -0.732360025327E+03   -0.18621E-03   -0.16855E-03  4050   0.160E-01    0.196E-01
DAV:  11    -0.732360022392E+03    0.29349E-05   -0.19919E-04  3840   0.797E-02    0.142E-01
DAV:  12    -0.732360057456E+03   -0.35064E-04   -0.17266E-04  3285   0.865E-02    0.916E-02
DAV:  13    -0.732360251935E+03   -0.19448E-03   -0.23650E-04  3240   0.897E-02    0.792E-02
DAV:  14    -0.732360296049E+03   -0.44114E-04   -0.99814E-05  3150   0.365E-02    0.559E-02
DAV:  15    -0.732360322752E+03   -0.26703E-04   -0.68107E-06  1620   0.169E-02    0.406E-02
DAV:  16    -0.732360575042E+03   -0.25229E-03   -0.63105E-05  2145   0.663E-02    0.674E-02
DAV:  17    -0.732360722622E+03   -0.14758E-03   -0.17536E-04  2865   0.513E-02    0.827E-02
DAV:  18    -0.732360769751E+03   -0.47129E-04   -0.25078E-05  1890   0.287E-02    0.684E-02
DAV:  19    -0.732360907701E+03   -0.13795E-03   -0.38815E-05  1830   0.403E-02    0.350E-02
DAV:  20    -0.732361083031E+03   -0.17533E-03   -0.10102E-04  2580   0.506E-02    0.282E-02
DAV:  21    -0.732361101325E+03   -0.18294E-04   -0.25789E-05  1995   0.274E-02    0.244E-02
DAV:  22    -0.732361133201E+03   -0.31876E-04   -0.79119E-06  1575   0.186E-02    0.271E-02
DAV:  23    -0.732361238254E+03   -0.10505E-03   -0.16858E-05  1620   0.267E-02    0.199E-02
DAV:  24    -0.732361274701E+03   -0.36447E-04   -0.13719E-05  1770   0.223E-02    0.248E-02
DAV:  25    -0.732361294447E+03   -0.19746E-04   -0.70448E-06  1740   0.194E-02    0.121E-02
DAV:  26    -0.732361314468E+03   -0.20021E-04   -0.10857E-05  1710   0.196E-02    0.293E-02
DAV:  27    -0.732361353041E+03   -0.38572E-04   -0.84035E-06  1500   0.170E-02    0.285E-02
DAV:  28    -0.732361395652E+03   -0.42612E-04   -0.61343E-06  1740   0.128E-02    0.331E-02
DAV:  29    -0.732361405317E+03   -0.96649E-05   -0.44510E-06  1665   0.190E-02
   1 F= -.73236141E+03 E0= -.73236141E+03  d E =-.882057E-17

  FREE ENERGIE OF THE ION-ELECTRON SYSTEM (eV)
  ---------------------------------------------------
  free  energy   TOTEN  =      -732.36140532 eV

  energy  without entropy=     -732.36140532  energy(sigma->0) =     -732.36140532
```

The whole job in r²SCAN+rVV10, with the crystal's run, took 34 minutes on a machine with 60 CPU cores. For each point the relaxation's driver returned the following. Its force is the largest on a free atom, after the crystal's are taken off.

| Point | Energy (eV) | Work added back (eV) | Largest force (eV/Å) | Surface energy (J/m²) | Expected further fall (J/m²) | Electronic cycles |
| --- | --- | --- | --- | --- | --- | --- |
| 1 | −732.3589 | 0.0153 | 0.105 | 0.3643 | 0.0019 | 28 |
| 2 | −732.3792 | 0.0161 | 0.173 | 0.3625 | 0.0091 | 11 |
| 3 | −732.3614 | 0.0204 | 0.081 | 0.3646 | 0.0018 | 29 |

At the lowest point, γ = (E_slab + W − N e_crystal)/2A = (−732.3792 + (0.0161) − 48 × (−15.33528))/(2 × 82.45) = 0.02262 eV/Å², or 0.362 J/m². The later steps didn't lower it. PET-MAD gave 0.376. The largest force on a held atom is 0.28 eV/Å. The relaxation was stopped before it finished, and a further step is expected to gain 0.009 J/m², so this is an upper bound.

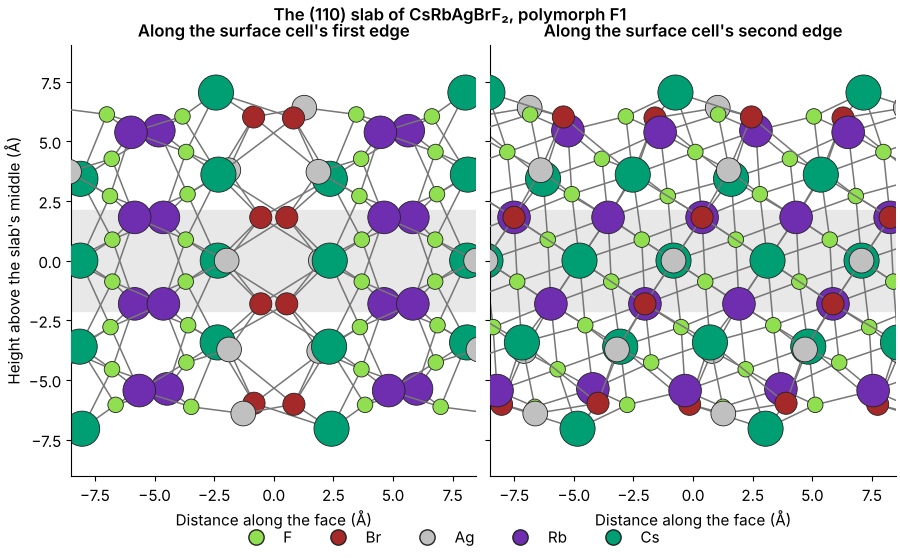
The (110) slab at its lowest point in DFT, seen edge on from two directions, with vacuum above and below. The grey band spans the atoms that were held where the crystal has them.

To test the thickness, the same cut is relaxed in PET-MAD with more repeats and a deeper skin of free atoms, in the cut's own symmetry. It returned:

| Atoms | Thickness (Å) | Energy (eV) | Crystal's energy per atom (eV) | γ (J/m²) |
| --- | --- | --- | --- | --- |
| 48 | 14.50 | −190.1631 | −4.042339 | 0.3760 |
| 60 | 18.13 | −238.7628 | −4.042339 | 0.3670 |
| 72 | 21.76 | −287.2833 | −4.042339 | 0.3658 |

Once relaxed it has Cs outermost. The atom that moved most is Ag 33, by 1.48 Å. The atoms are numbered in the order of VASP's output. In the table x and y lie in the face and z is the height above the slab's middle, all in Å. The move is from the atom's place in the crystal, and a positive outward move is away from the middle. Neighbours are counted out to the bonds' cutoffs.

| Atom | x | y | z | Move | Outward | Neighbours in the crystal, as cut and relaxed |
| --- | --- | --- | --- | --- | --- | --- |
| F 1 | 6.580 | 3.827 | −6.047 | 0.427 | −0.326 | 6, 4, 4 |
| F 2 | 2.567 | 6.996 | −6.129 | 0.456 | −0.243 | 6, 4, 4 |
| F 3 | 1.612 | 3.676 | −4.555 | 0.156 | +0.049 | 6, 6, 6 |
| F 4 | 5.575 | 6.793 | −4.271 | 0.269 | −0.235 | 6, 5, 5 |
| F 5 | 4.317 | 3.613 | −2.786 | 0.137 | +0.040 | 6, 6, 6 |
| F 6 | 0.454 | 6.867 | −2.709 | 0.110 | −0.038 | 6, 6, 6 |
| F 7 | 7.248 | 3.690 | −0.880 | held |  | 6, 6, 6 |
| F 8 | 3.306 | 6.767 | −0.880 | held |  | 6, 6, 6 |
| F 9 | 2.027 | 3.690 | 0.880 | held |  | 6, 6, 6 |
| F 10 | 5.969 | 6.767 | 0.880 | held |  | 6, 6, 6 |
| F 11 | 4.879 | 3.591 | 2.709 | 0.110 | −0.038 | 6, 6, 6 |
| F 12 | 1.016 | 6.844 | 2.786 | 0.137 | +0.040 | 6, 6, 6 |
| F 13 | 7.642 | 3.664 | 4.271 | 0.269 | −0.235 | 6, 5, 5 |
| F 14 | 3.721 | 6.781 | 4.555 | 0.156 | +0.049 | 6, 6, 6 |
| F 15 | 2.766 | 3.461 | 6.129 | 0.456 | −0.243 | 6, 4, 4 |
| F 16 | 6.637 | 6.630 | 6.047 | 0.427 | −0.326 | 6, 4, 4 |
| Br 17 | −0.080 | 9.629 | −5.980 | 0.745 | +0.541 | 6, 5, 5 |
| Br 18 | 3.963 | 0.845 | −6.023 | 0.733 | +0.584 | 6, 4, 5 |
| Br 19 | 5.836 | 9.912 | −1.813 | held |  | 6, 6, 6 |
| Br 20 | 1.894 | 0.545 | −1.813 | held |  | 6, 6, 6 |
| Br 21 | 3.440 | 9.912 | 1.813 | held |  | 6, 6, 6 |
| Br 22 | 7.382 | 0.545 | 1.813 | held |  | 6, 6, 6 |
| Br 23 | 1.370 | 9.612 | 6.023 | 0.733 | +0.584 | 6, 4, 5 |
| Br 24 | 5.413 | 0.828 | 5.980 | 0.745 | +0.541 | 6, 5, 5 |
| Rb 25 | 0.135 | 5.985 | −5.378 | 0.270 | −0.061 | 6, 5, 5 |
| Rb 26 | 4.152 | 4.818 | −5.448 | 0.236 | +0.009 | 6, 5, 5 |
| Rb 27 | 5.836 | 5.831 | −1.813 | held |  | 6, 6, 6 |
| Rb 28 | 1.894 | 4.626 | −1.813 | held |  | 6, 6, 6 |
| Rb 29 | 3.440 | 5.831 | 1.813 | held |  | 6, 6, 6 |
| Rb 30 | 7.382 | 4.626 | 1.813 | held |  | 6, 6, 6 |
| Rb 31 | 1.181 | 5.639 | 5.448 | 0.236 | +0.009 | 6, 5, 5 |
| Rb 32 | 5.199 | 4.472 | 5.378 | 0.270 | −0.061 | 6, 5, 5 |
| Ag 33 | 2.550 | 9.179 | −6.411 | 1.484 | −0.842 | 4, 2, 3 |
| Ag 34 | 3.011 | 1.906 | −3.791 | 0.195 | +0.164 | 4, 4, 4 |
| Ag 35 | 7.007 | 8.584 | −3.725 | 0.144 | +0.098 | 4, 4, 4 |
| Ag 36 | 0.696 | 1.974 | 0.000 | held |  | 4, 4, 4 |
| Ag 37 | 4.638 | 8.483 | 0.000 | held |  | 4, 4, 4 |
| Ag 38 | 6.211 | 1.873 | 3.725 | 0.144 | +0.098 | 4, 4, 4 |
| Ag 39 | 2.322 | 8.551 | 3.791 | 0.195 | +0.164 | 4, 4, 4 |
| Ag 40 | 2.783 | 1.278 | 6.411 | 1.484 | −0.842 | 4, 2, 3 |
| Cs 41 | 0.778 | 2.423 | −7.047 | 0.799 | −0.206 | 8, 4, 4 |
| Cs 42 | 3.110 | 8.106 | −3.430 | 0.197 | −0.196 | 8, 8, 8 |
| Cs 43 | 6.872 | 2.320 | −3.606 | 0.166 | −0.020 | 8, 8, 8 |
| Cs 44 | 0.696 | 8.109 | 0.000 | held |  | 8, 8, 8 |
| Cs 45 | 4.638 | 2.348 | 0.000 | held |  | 8, 8, 8 |
| Cs 46 | 6.346 | 8.137 | 3.606 | 0.166 | −0.020 | 8, 8, 8 |
| Cs 47 | 2.223 | 2.351 | 3.430 | 0.197 | −0.196 | 8, 8, 8 |
| Cs 48 | 4.556 | 8.035 | 7.047 | 0.799 | −0.206 | 8, 4, 4 |

These are the cut slab's bonds that have an atom within 2 Å of the outermost ones, with the same pairs of atoms after relaxing.

| Bond | Count | Mean and range as cut (Å) | Relaxed (Å) |
| --- | --- | --- | --- |
| Ag–Br | 6 | 2.601 (2.60) | 2.654 (2.61 to 2.70) |
| Ag–F | 2 | 2.343 (2.34) | 2.201 (2.20) |
| Cs–Br | 12 | 3.684 (3.62 to 3.75) | 3.983 (3.53 to 4.36) |
| Cs–F | 8 | 3.064 (3.06) | 2.866 (2.70 to 2.97) |
| Rb–F | 20 | 2.804 (2.73 to 2.85) | 2.794 (2.68 to 2.93) |

The surface stress f is the face's pull on the crystal along it. VASP printed these stresses for the slab's lowest point and then for the crystal, where a negative one is tension. x and y are those of the coordinates above, in which the surface cell's edges are (7.884, 0.000) and (0.000, 10.457) Å.

```
  Direction    XX          YY          ZZ          XY          YZ          ZX
  in kB      -2.47530    -3.44520    -0.97041    -0.52219    -0.03497    -0.23352

  Direction    XX          YY          ZZ          XY          YZ          ZX
  in kB      -2.14000    -2.15864    -2.28004     0.00000     0.00000     0.16424
```

With the slab's cell of 2546.3 Å³, and the 1195.9 Å³ that its atoms fill in the crystal, f = −0.01 (σ_slab V_slab − σ_crystal V_crystal)/2A in N/m. So f_xx = −0.01 × (−2.475 × 2546.3 − (−2.140) × 1195.9)/(2 × 82.45) = 0.23 N/m, and likewise f_yy = 0.38 and f_xy = 0.08. Its principal values are 0.19 and 0.41 N/m. A positive value means that the face would shrink, and each is the mean of the slab's two sides.

At point 1, one step from the lowest, the slab's stress was:

```
  Direction    XX          YY          ZZ          XY          YZ          ZX
  in kB      -2.38348    -3.59544    -1.52375    -0.40034    -0.04562    -0.29188
```

That step changes a principal value by at most 0.01 N/m.

The error bar of this face's principal stresses, in N/m, is 0.007 for the last step and 0.000 for the mesh, as tested on (001), which combine as √(0.007² + 0.000²) = 0.007. It leaves out the thickness and the held atoms.

### What the slabs give

| Face | DFT (J/m²) | PET-MAD (J/m²) | Ratio | 2γ in DFT (meV/Å²) |
| --- | --- | --- | --- | --- |
| (001) | 0.240 | 0.252 | 0.95 | 29.9 |
| (011) | 0.316 | 0.321 | 0.98 | 39.4 |
| (110) | 0.362 | 0.376 | 0.96 | 45.2 |

The errors of (001) in J/m² are 0.000 for further relaxation, 0.000 for the thickness and 0.000 for the mesh, which combine as √(0.000² + 0.000² + 0.000²) = 0.000 (rounded up to 0.01). The errors of (011) in J/m² are 0.000 for further relaxation, 0.003 for the thickness and 0.000 for the mesh, which combine as √(0.000² + 0.003² + 0.000²) = 0.003 (rounded up to 0.01). The errors of (110) in J/m² are 0.009 for further relaxation, 0.010 for the thickness and 0.000 for the mesh, which combine as √(0.009² + 0.010² + 0.000²) = 0.013. The mesh's was found on (001), and is taken for every face. The error bars cover further relaxation, the thickness and the mesh. They don't cover the functional's own error.

The least work that parts the crystal along (001) is that of making two faces, 2γ = 0.480 J/m². A real crack takes more.

### Result

Of the 3 faces calculated in r²SCAN+rVV10, the lowest is (001) at 0.24 ± 0.01 J/m², with Br outermost. Its cut breaks 4 Cs–Br bonds in each surface cell. Making two such faces takes 2γ = 0.48 J/m², or 30 meV/Å². Next come (011) at 0.32 ± 0.01 and (110) at 0.36 ± 0.01 J/m². PET-MAD gives 0.25, 0.32 and 0.38 for these. The error bars cover further relaxation, the thickness and the mesh. They don't cover the functional's own error. In PET-MAD the 12 faces run from 0.25 to 0.42 J/m².

By PET-MAD's energies the equilibrium crystal has the most area on (011) (31% of its area), (001) (26%) and (110) (15%), with a mean of 0.33 J/m².

### Limits

The faces are clean, in vacuum and at 0 K, and have the crystal's own composition. A rearrangement that one shake missed, a reconstruction in a larger cell, another termination or adsorbed molecules could lower them. The relaxation of (110) ended with forces of up to 0.17 eV/Å. Its next step was expected to gain 0.009 J/m², and later ones could gain more.

## Band edges against the vacuum of CsRbAgBrF₂, polymorph F1

### Set-up

The slabs are cut from S1, the ordering of polymorph F1 that stands for the most weight at 300 K, 97%. The slabs are those of the surface energies, with the same indices.

A crystal's levels have no zero of their own, so a slab ties them to the vacuum. A thin slab's own levels are moved by its faces and by confinement, so the crystal's edges are carried into it instead, by the potential at the cores of the atoms in its middle. The ionisation energy runs from the valence top to the vacuum, and the electron affinity from the conduction bottom. Both depend on the face, through its dipole.

### The crystal

In r²SCAN+rVV10 on a 5×4×3 mesh, VASP printed the potential at each atom's core, and the levels at the k-points of the two edges:

```
 average (electrostatic) potential at core
       1-118.8057       2-118.8057       3-118.8057       4-118.8057       5 -68.0589
       6 -68.0589       7 -58.0982       8 -58.0982       9 -95.9810      10 -95.9810
      11 -75.6734      12 -75.6734

 k-point     1 :       0.0000    0.0000    0.0000
  band No.  band energies     occupation 
     56       0.8582      2.00000
     57       1.0110      2.00000
     58       1.2790      2.00000
     59       4.2130      0.00000
     60       5.3883      0.00000
     61       6.8832      0.00000
```

The highest filled level is 1.279 eV and the lowest empty one 4.213, on the crystal's own zero. The band structure of this state, which has more k-points and is given with its DFT results, found its top 0.000 eV above the mesh's, so at 1.279 eV, and a gap of 2.933.

### The (001) face

The slab has 24 atoms in 2 repeats of the crystal, and as cut is 19.8 Å thick. No thicker one was run in DFT.

This is VASP's electrostatic energy of an electron, averaged over planes, on the slab's own zero. Each pair is a height above the slab's middle in Å and the energy in eV.

```
−17.60 4.393; −17.10 4.393; −16.60 4.393; −16.10 4.393; −15.60 4.393; −15.10 4.393; −14.60 4.393; −14.10 4.392; −13.60 4.392; −13.10 4.390; −12.60 4.386; −12.10 4.370; −11.60 4.297; −11.10 3.934; −10.60 2.067; −10.10 −1.202; −9.60 −2.127; −9.10 −2.502; −8.60 −7.159; −8.10 −7.394; −7.60 −2.478; −7.10 −1.602; −6.60 −3.567; −6.10 −1.471; −5.60 −2.308; −5.10 −2.381; −4.60 −2.041; −4.10 −1.870; −3.60 −3.687; −3.10 −0.885; −2.60 −5.257; −2.10 −8.004; −1.60 −4.275; −1.10 −1.576; −0.60 −1.866; −0.10 −2.302; 0.40 −1.846; 0.90 −1.806; 1.40 −2.271; 1.90 −7.133; 2.40 −7.072; 2.90 −2.316; 3.40 −2.030; 3.90 −3.390; 4.40 −1.586; 4.90 −2.319; 5.40 −2.376; 5.90 −1.969; 6.40 −2.084; 6.90 −3.434; 7.40 −0.875; 7.90 −5.583; 8.40 −8.169; 8.90 −4.233; 9.40 −2.066; 9.90 −1.753; 10.40 0.423; 10.90 3.548; 11.40 4.212; 11.90 4.353; 12.40 4.382; 12.90 4.389; 13.40 4.391; 13.90 4.392; 14.40 4.393; 14.90 4.393; 15.40 4.393; 15.90 4.393; 16.40 4.393; 16.90 4.393; 17.40 4.393
```

The vacuum level, read 1.5 Å from the cell's edge, is 4.393 eV. It changes by 0.000 eV over the next 0.7 Å inward.

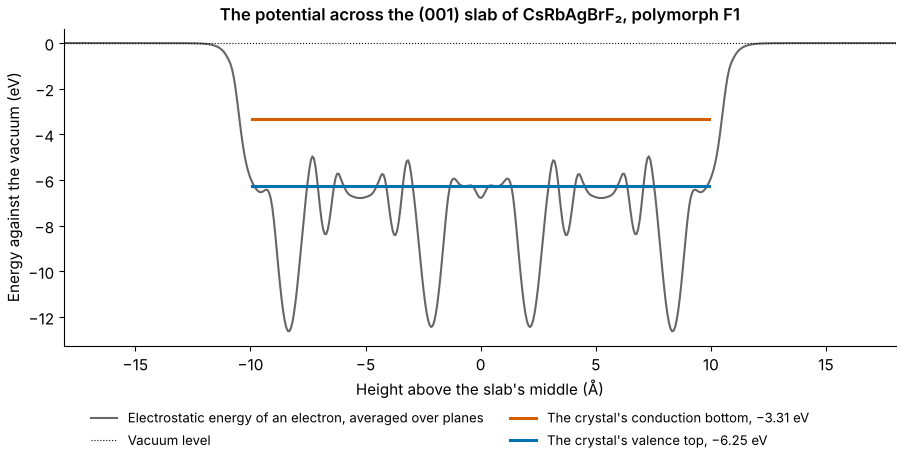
The potential across the (001) slab in r²SCAN+rVV10, with the crystal's band edges placed on it.

VASP printed the potential at each atom's core, and the levels at the k-points of the slab's highest filled one and its lowest empty one:

```
 average (electrostatic) potential at core
       1-121.9303       2-121.9303       3-121.9365       4-121.9365       5-121.9365
       6-121.9365       7-121.9303       8-121.9303       9 -70.8754      10 -71.1938
      11 -71.1938      12 -70.8754      13 -61.2737      14 -61.2027      15 -61.2027
      16 -61.2737      17 -98.9879      18 -99.1185      19 -99.1185      20 -98.9879
      21 -79.0909      22 -78.8113      23 -78.8113      24 -79.0909

 k-point     4 :       0.0000    0.3333    0.0000
  band No.  band energies     occupation 
    114      -1.9308      2.00000
    115      -1.6860      2.00000
    116      -1.6860      2.00000
    117       1.7963      0.00000
    118       2.0265      0.00000
    119       2.1008      0.00000

 k-point     1 :       0.0000    0.0000    0.0000
  band No.  band energies     occupation 
    114      -1.8656      2.00000
    115      -1.6897      2.00000
    116      -1.6895      2.00000
    117       1.1988      0.00000
    118       1.5840      0.00000
    119       1.7207      0.00000
```

The potential at each atom's core, in eV, is compared with that at the same site of the crystal. The atoms marked as inner give the shift between the two zeros, and the others show how far the face's influence reaches.

| Atom | Height (Å) | In the slab | In the crystal | Shift | Inner |
| --- | --- | --- | --- | --- | --- |
| Br 9 | −9.89 | −70.875 | −68.059 | −2.817 |  |
| Ag 17 | −8.48 | −98.988 | −95.981 | −3.007 |  |
| Cs 21 | −8.15 | −79.091 | −75.673 | −3.418 |  |
| F 1 | −6.77 | −121.930 | −118.806 | −3.125 |  |
| F 2 | −6.77 | −121.930 | −118.806 | −3.125 |  |
| Rb 13 | −5.84 | −61.274 | −58.098 | −3.175 |  |
| Rb 14 | −4.62 | −61.203 | −58.098 | −3.105 |  |
| F 3 | −3.69 | −121.936 | −118.806 | −3.131 | yes |
| F 4 | −3.69 | −121.936 | −118.806 | −3.131 | yes |
| Cs 22 | −2.35 | −78.811 | −75.673 | −3.138 | yes |
| Ag 18 | −1.97 | −99.118 | −95.981 | −3.138 | yes |
| Br 10 | −0.54 | −71.194 | −68.059 | −3.135 | yes |
| Br 11 | 0.54 | −71.194 | −68.059 | −3.135 | yes |
| Ag 19 | 1.97 | −99.118 | −95.981 | −3.138 | yes |
| Cs 23 | 2.35 | −78.811 | −75.673 | −3.138 | yes |
| F 5 | 3.69 | −121.936 | −118.806 | −3.131 | yes |
| F 6 | 3.69 | −121.936 | −118.806 | −3.131 | yes |
| Rb 15 | 4.62 | −61.203 | −58.098 | −3.105 |  |
| Rb 16 | 5.84 | −61.274 | −58.098 | −3.175 |  |
| F 7 | 6.77 | −121.930 | −118.806 | −3.125 |  |
| F 8 | 6.77 | −121.930 | −118.806 | −3.125 |  |
| Cs 24 | 8.15 | −79.091 | −75.673 | −3.418 |  |
| Ag 20 | 8.48 | −98.988 | −95.981 | −3.007 |  |
| Br 12 | 9.89 | −70.875 | −68.059 | −2.817 |  |

The 10 inner atoms' mean shift is −3.134 eV, with a scatter of 0.003.

So the crystal's valence top lies at 1.279 + (−3.134) = −1.855 eV on the slab's zero. The ionisation energy is 4.393 − (−1.855) = 6.248 eV. The electron affinity is that less the gap, 6.248 − 2.933 = 3.315 eV.

To test the mesh, the slab's starting geometry is run on 4×3×1 and on 6×4×1. The cores' potentials and the planar averages, on each in turn:

```
 average (electrostatic) potential at core
       1-121.9213       2-121.9213       3-121.9524       4-121.9524       5-121.9524
       6-121.9524       7-121.9213       8-121.9213       9 -70.8794      10 -71.2069
      11 -71.2069      12 -70.8794      13 -61.2641      14 -61.2264      15 -61.2264
      16 -61.2641      17 -98.9847      18 -99.1319      19 -99.1319      20 -98.9847
      21 -79.0847      22 -78.8250      23 -78.8250      24 -79.0847

−16.60 4.397; −15.10 4.399; −13.60 4.399; −12.10 4.381; −10.60 2.083; −9.10 −2.489; −7.60 −2.557; −6.10 −1.468; −4.60 −2.064; −3.10 −0.900; −1.60 −4.289; −0.10 −2.315; 1.40 −2.284; 2.90 −2.330; 4.40 −1.602; 5.90 −1.978; 7.40 −0.983; 8.90 −4.179; 10.40 0.440; 11.90 4.364; 13.40 4.399; 14.90 4.399; 16.40 4.397

 average (electrostatic) potential at core
       1-121.9070       2-121.9070       3-121.9350       4-121.9350       5-121.9350
       6-121.9350       7-121.9070       8-121.9070       9 -70.8726      10 -71.1905
      11 -71.1905      12 -70.8726      13 -61.2469      14 -61.2079      15 -61.2079
      16 -61.2469      17 -98.9731      18 -99.1135      19 -99.1135      20 -98.9731
      21 -79.0701      22 -78.8054      23 -78.8054      24 -79.0701

−16.60 4.373; −15.10 4.375; −13.60 4.381; −12.10 4.375; −10.60 2.090; −9.10 −2.478; −7.60 −2.547; −6.10 −1.457; −4.60 −2.051; −3.10 −0.887; −1.60 −4.276; −0.10 −2.302; 1.40 −2.271; 2.90 −2.318; 4.40 −1.589; 5.90 −1.967; 7.40 −0.972; 8.90 −4.168; 10.40 0.447; 11.90 4.360; 13.40 4.382; 14.90 4.375; 16.40 4.373
```

The vacuum level less the inner cores' mean is 4.397 − (−98.614) = 103.011 eV on the first, and 4.373 − (−98.596) = 102.969 on the second.

At each point of the relaxation the driver returned the mean vacuum level and the held cores' mean potential, in eV.

| Point | Vacuum | Cores | Difference |
| --- | --- | --- | --- |
| 1 | 4.397 | −98.614 | 103.011 |
| 2 | 4.393 | −98.599 | 102.992 |

For both energies the error in eV is 0.003 for the inner cores' scatter, 0.019 for the last step of the relaxation and 0.042 for the mesh, which combine as √(0.003² + 0.019² + 0.042²) = 0.046. The slab's highest filled level lies 0.17 eV above the crystal's valence top. Within the atoms' spheres it is 55% Ag d, 40% Br p and 3% F p, with 97% on the 25% of the atoms that lie within 2.5 Å of the outermost. The slab's lowest empty level lies 0.12 eV above the crystal's conduction bottom. Within the atoms' spheres it is 26% Ag s, 19% Cs s and 18% Br s, with 12% on the 25% of the atoms that lie within 2.5 Å of the outermost.

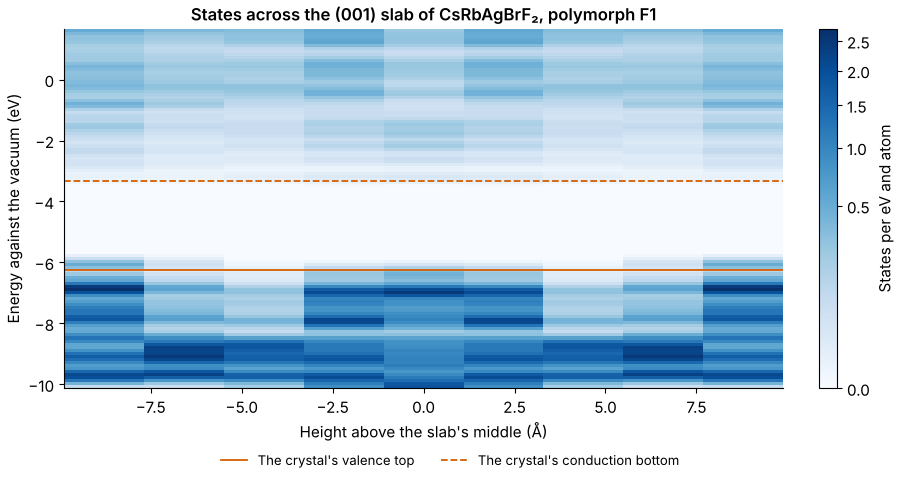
The density of states in slices across the (001) slab in r²SCAN+rVV10, counting only what lies within the atoms' spheres, with each atom shared between its two nearest slices. It comes from a 4×3×1 mesh with each level broadened by a Gaussian of 0.1 eV, so edges are blurred and a wide band can show false dips. The colour scale is stretched at its low end, so that faint states show.

These are the states per eV and atom near the edges, by slices of height in Å, for the upper half of the slab. Energies are in eV from the crystal's valence top.

| Energy | −1.1 to 1.1 | 1.1 to 3.3 | 3.3 to 5.5 | 5.5 to 7.7 | 7.7 to 9.9 |
| --- | --- | --- | --- | --- | --- |
| −2.43 | 0.855 | 1.197 | 1.821 | 1.816 | 0.573 |
| −2.23 | 0.622 | 0.635 | 0.657 | 0.890 | 1.285 |
| −2.03 | 0.226 | 0.275 | 0.081 | 0.195 | 0.534 |
| −1.83 | 0.643 | 1.288 | 0.241 | 0.208 | 0.671 |
| −1.63 | 1.061 | 2.189 | 0.425 | 0.645 | 1.810 |
| −1.43 | 0.858 | 1.002 | 0.169 | 0.390 | 1.216 |
| −1.23 | 0.686 | 0.796 | 0.157 | 0.308 | 1.139 |
| −1.03 | 0.855 | 1.089 | 0.219 | 0.276 | 0.673 |
| −0.83 | 1.835 | 1.517 | 0.206 | 0.203 | 0.894 |
| −0.63 | 2.082 | 1.738 | 0.285 | 0.614 | 2.729 |
| −0.43 | 0.550 | 0.418 | 0.060 | 0.264 | 1.211 |
| −0.23 | 0.389 | 0.244 | 0.013 | 0.091 | 0.477 |
| −0.03 | 0.358 | 0.203 | 0.010 | 0.016 | 0.117 |
| 0.17 | 0.034 | 0.018 | 0.002 | 0.056 | 0.510 |
| 0.37 | 0.000 | 0.000 | 0.000 | 0.007 | 0.068 |
| 0.57 | 0.000 | 0.000 | 0.000 | 0.000 | 0.000 |
| 0.77 | 0.000 | 0.000 | 0.000 | 0.000 | 0.000 |
| 0.97 | 0.000 | 0.000 | 0.000 | 0.000 | 0.000 |
| 1.57 | 0.000 | 0.000 | 0.000 | 0.000 | 0.000 |
| 1.77 | 0.000 | 0.000 | 0.000 | 0.000 | 0.000 |
| 1.97 | 0.000 | 0.000 | 0.000 | 0.000 | 0.000 |
| 2.17 | 0.000 | 0.000 | 0.000 | 0.000 | 0.000 |
| 2.37 | 0.000 | 0.000 | 0.000 | 0.000 | 0.000 |
| 2.57 | 0.000 | 0.000 | 0.000 | 0.000 | 0.000 |
| 2.77 | 0.000 | 0.000 | 0.000 | 0.000 | 0.000 |
| 2.97 | 0.019 | 0.014 | 0.006 | 0.002 | 0.003 |
| 3.17 | 0.014 | 0.011 | 0.004 | 0.002 | 0.003 |
| 3.37 | 0.005 | 0.003 | 0.004 | 0.008 | 0.024 |
| 3.57 | 0.056 | 0.037 | 0.016 | 0.017 | 0.043 |
| 3.77 | 0.042 | 0.027 | 0.013 | 0.017 | 0.048 |
| 3.97 | 0.124 | 0.073 | 0.032 | 0.035 | 0.099 |
| 4.17 | 0.160 | 0.094 | 0.038 | 0.018 | 0.039 |
| 4.37 | 0.187 | 0.118 | 0.056 | 0.038 | 0.086 |
| 4.57 | 0.220 | 0.142 | 0.070 | 0.068 | 0.168 |
| 4.77 | 0.244 | 0.177 | 0.079 | 0.086 | 0.222 |
| 4.97 | 0.100 | 0.091 | 0.043 | 0.064 | 0.131 |
| 5.17 | 0.071 | 0.081 | 0.048 | 0.048 | 0.078 |
| 5.37 | 0.049 | 0.079 | 0.086 | 0.183 | 0.364 |

### The (011) face

The slab has 36 atoms in 3 repeats of the crystal, and as cut is 16.4 Å thick. No thicker one was run in DFT.

This is VASP's electrostatic energy of an electron, averaged over planes, on the slab's own zero. Each pair is a height above the slab's middle in Å and the energy in eV.

```
−15.90 2.739; −15.40 2.739; −14.90 2.739; −14.40 2.740; −13.90 2.740; −13.40 2.740; −12.90 2.740; −12.40 2.741; −11.90 2.741; −11.40 2.741; −10.90 2.741; −10.40 2.738; −9.90 2.724; −9.40 2.636; −8.90 2.128; −8.40 0.575; −7.90 −1.004; −7.40 −2.878; −6.90 −2.626; −6.40 −3.843; −5.90 −2.306; −5.40 −1.201; −4.90 −4.118; −4.40 −2.928; −3.90 −1.975; −3.40 −2.284; −2.90 −3.280; −2.40 −2.677; −1.90 −1.832; −1.40 −1.988; −0.90 −4.160; −0.40 −2.702; 0.10 −1.700; 0.60 −3.886; 1.10 −3.246; 1.60 −1.790; 2.10 −2.119; 2.60 −3.158; 3.10 −2.848; 3.60 −2.028; 4.10 −2.017; 4.60 −3.958; 5.10 −2.881; 5.60 −1.138; 6.10 −3.383; 6.60 −3.269; 7.10 −2.767; 7.60 −2.249; 8.10 −0.325; 8.60 1.257; 9.10 2.436; 9.60 2.690; 10.10 2.733; 10.60 2.740; 11.10 2.741; 11.60 2.741; 12.10 2.741; 12.60 2.741; 13.10 2.740; 13.60 2.740; 14.10 2.740; 14.60 2.740; 15.10 2.739; 15.60 2.739; 16.10 2.739
```

The vacuum level, read 1.5 Å from the cell's edge, is 2.739 eV. It changes by 0.001 eV over the next 0.7 Å inward.

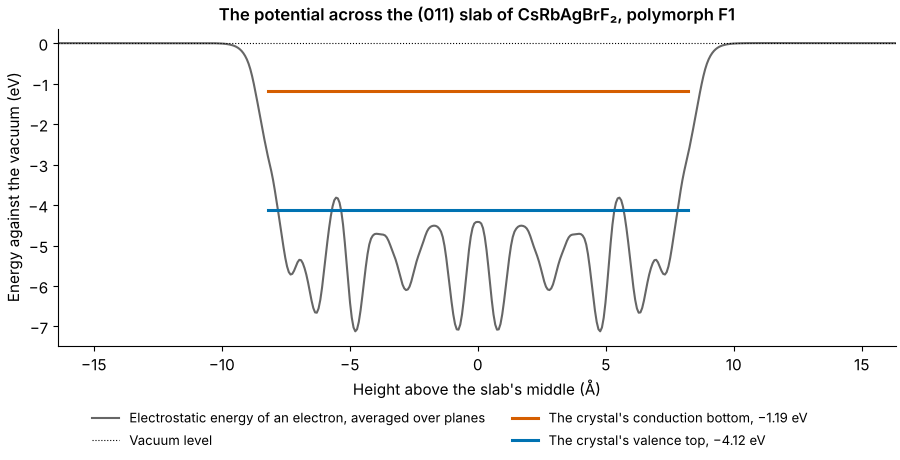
The potential across the (011) slab in r²SCAN+rVV10, with the crystal's band edges placed on it.

VASP printed the potential at each atom's core, and the levels at the k-points of the slab's highest filled one and its lowest empty one:

```
 average (electrostatic) potential at core
       1-121.6790       2-121.0307       3-121.6522       4-121.1851       5-121.4435
       6-121.4250       7-121.4250       8-121.4435       9-121.1851      10-121.6522
      11-121.0307      12-121.6791      13 -70.7254      14 -70.9729      15 -70.7693
      16 -70.7695      17 -70.9728      18 -70.7254      19 -61.2461      20 -60.3889
      21 -60.7347      22 -60.7347      23 -60.3889      24 -61.2461      25 -98.4143
      26 -98.9120      27 -98.6675      28 -98.6674      29 -98.9120      30 -98.4143
      31 -79.1412      32 -78.2436      33 -78.4267      34 -78.4267      35 -78.2435
      36 -79.1412

 k-point     1 :       0.0000    0.0000    0.0000
  band No.  band energies     occupation 
    172      -1.4941      2.00000
    173      -1.4828      2.00000
    174      -1.4605      2.00000
    175       1.5359      0.00000
    176       1.7703      0.00000
    177       2.2598      0.00000
```

The potential at each atom's core, in eV, is compared with that at the same site of the crystal. The atoms marked as inner give the shift between the two zeros, and the others show how far the face's influence reaches.

| Atom | Height (Å) | In the slab | In the crystal | Shift | Inner |
| --- | --- | --- | --- | --- | --- |
| Cs 31 | −7.93 | −79.141 | −75.673 | −3.468 |  |
| F 1 | −7.48 | −121.679 | −118.806 | −2.873 |  |
| Br 13 | −6.81 | −70.725 | −68.059 | −2.666 |  |
| Rb 19 | −6.67 | −61.246 | −58.098 | −3.148 |  |
| F 2 | −6.13 | −121.031 | −118.806 | −2.225 |  |
| Ag 25 | −6.01 | −98.414 | −95.981 | −2.433 |  |
| Ag 26 | −5.14 | −98.912 | −95.981 | −2.931 |  |
| F 3 | −4.83 | −121.652 | −118.806 | −2.846 |  |
| Rb 20 | −4.50 | −60.389 | −58.098 | −2.291 |  |
| Br 14 | −4.42 | −70.973 | −68.059 | −2.914 |  |
| F 4 | −3.65 | −121.185 | −118.806 | −2.379 |  |
| Cs 32 | −2.93 | −78.244 | −75.673 | −2.570 | yes |
| Cs 33 | −2.64 | −78.427 | −75.673 | −2.753 | yes |
| F 5 | −1.92 | −121.444 | −118.806 | −2.638 | yes |
| Br 15 | −1.10 | −70.769 | −68.059 | −2.710 | yes |
| Rb 21 | −1.07 | −60.735 | −58.098 | −2.636 | yes |
| F 6 | −0.78 | −121.425 | −118.806 | −2.619 | yes |
| Ag 27 | −0.34 | −98.668 | −95.981 | −2.687 | yes |
| Ag 28 | 0.34 | −98.667 | −95.981 | −2.686 | yes |
| F 7 | 0.78 | −121.425 | −118.806 | −2.619 | yes |
| Rb 22 | 1.07 | −60.735 | −58.098 | −2.636 | yes |
| Br 16 | 1.10 | −70.769 | −68.059 | −2.711 | yes |
| F 8 | 1.92 | −121.444 | −118.806 | −2.638 | yes |
| Cs 34 | 2.64 | −78.427 | −75.673 | −2.753 | yes |
| Cs 35 | 2.93 | −78.243 | −75.673 | −2.570 | yes |
| F 9 | 3.65 | −121.185 | −118.806 | −2.379 |  |
| Br 17 | 4.42 | −70.973 | −68.059 | −2.914 |  |
| Rb 23 | 4.50 | −60.389 | −58.098 | −2.291 |  |
| F 10 | 4.83 | −121.652 | −118.806 | −2.846 |  |
| Ag 29 | 5.14 | −98.912 | −95.981 | −2.931 |  |
| Ag 30 | 6.01 | −98.414 | −95.981 | −2.433 |  |
| F 11 | 6.13 | −121.031 | −118.806 | −2.225 |  |
| Rb 24 | 6.67 | −61.246 | −58.098 | −3.148 |  |
| Br 18 | 6.81 | −70.725 | −68.059 | −2.666 |  |
| F 12 | 7.48 | −121.679 | −118.806 | −2.873 |  |
| Cs 36 | 7.93 | −79.141 | −75.673 | −3.468 |  |

The 14 inner atoms' mean shift is −2.659 eV, with a scatter of 0.057.

So the crystal's valence top lies at 1.279 + (−2.659) = −1.380 eV on the slab's zero. The ionisation energy is 2.739 − (−1.380) = 4.119 eV. The electron affinity is that less the gap, 4.119 − 2.933 = 1.186 eV.

At each point of the relaxation the driver returned the mean vacuum level and the held cores' mean potential, in eV.

| Point | Vacuum | Cores | Difference |
| --- | --- | --- | --- |
| 1 | 2.695 | −89.944 | 92.639 |
| 2 | 2.739 | −89.959 | 92.698 |

For both energies the error in eV is 0.057 for the inner cores' scatter, 0.059 for the last step of the relaxation and 0.042 for the mesh, which combine as √(0.057² + 0.059² + 0.042²) = 0.092, with the mesh's taken from (001). The slab's highest filled level lies 0.08 eV below the crystal's valence top. Within the atoms' spheres it is 56% Ag d, 38% Br p and 5% F p, with 26% on the 33% of the atoms that lie within 2.5 Å of the outermost. The slab's lowest empty level lies 0.02 eV below the crystal's conduction bottom. Within the atoms' spheres it is 26% Ag s, 20% Cs s and 18% Br s, with 28% on the 33% of the atoms that lie within 2.5 Å of the outermost.

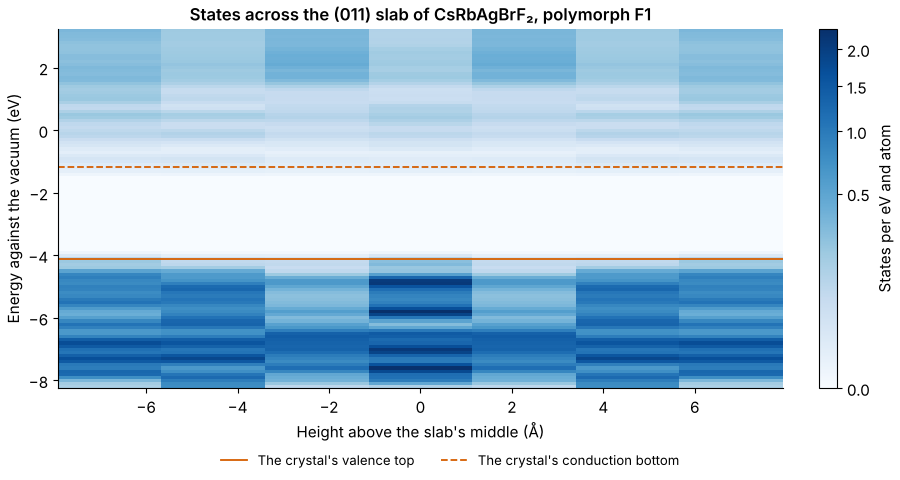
The density of states in slices across the (011) slab in r²SCAN+rVV10, counting only what lies within the atoms' spheres, with each atom shared between its two nearest slices. It comes from a 4×2×1 mesh with each level broadened by a Gaussian of 0.1 eV, so edges are blurred and a wide band can show false dips. The colour scale is stretched at its low end, so that faint states show.

These are the states per eV and atom near the edges, by slices of height in Å, for the upper half of the slab. Energies are in eV from the crystal's valence top.

| Energy | −1.1 to 1.1 | 1.1 to 3.4 | 3.4 to 5.7 | 5.7 to 7.9 |
| --- | --- | --- | --- | --- |
| −2.48 | 1.404 | 1.456 | 0.973 | 0.894 |
| −2.28 | 1.018 | 0.951 | 0.707 | 0.634 |
| −2.08 | 0.298 | 0.538 | 1.325 | 1.101 |
| −1.88 | 1.049 | 0.309 | 1.113 | 0.558 |
| −1.68 | 2.320 | 0.571 | 0.791 | 0.448 |
| −1.48 | 1.121 | 0.331 | 0.835 | 0.870 |
| −1.28 | 0.831 | 0.280 | 1.082 | 1.016 |
| −1.08 | 0.981 | 0.290 | 1.056 | 0.778 |
| −0.88 | 1.608 | 0.494 | 1.216 | 0.916 |
| −0.68 | 2.065 | 0.622 | 0.686 | 0.828 |
| −0.48 | 0.556 | 0.203 | 0.614 | 0.857 |
| −0.28 | 0.219 | 0.066 | 0.184 | 0.202 |
| −0.08 | 0.272 | 0.076 | 0.086 | 0.207 |
| 0.12 | 0.022 | 0.006 | 0.007 | 0.017 |
| 0.32 | 0.000 | 0.000 | 0.000 | 0.000 |
| 0.52 | 0.000 | 0.000 | 0.000 | 0.000 |
| 0.72 | 0.000 | 0.000 | 0.000 | 0.000 |
| 0.92 | 0.000 | 0.000 | 0.000 | 0.000 |
| 1.52 | 0.000 | 0.000 | 0.000 | 0.000 |
| 1.72 | 0.000 | 0.000 | 0.000 | 0.000 |
| 1.92 | 0.000 | 0.000 | 0.000 | 0.000 |
| 2.12 | 0.000 | 0.000 | 0.000 | 0.000 |
| 2.32 | 0.000 | 0.000 | 0.000 | 0.000 |
| 2.52 | 0.000 | 0.000 | 0.000 | 0.000 |
| 2.72 | 0.001 | 0.001 | 0.002 | 0.001 |
| 2.92 | 0.011 | 0.009 | 0.012 | 0.010 |
| 3.12 | 0.012 | 0.013 | 0.028 | 0.025 |
| 3.32 | 0.007 | 0.008 | 0.020 | 0.017 |
| 3.52 | 0.017 | 0.011 | 0.008 | 0.013 |
| 3.72 | 0.033 | 0.023 | 0.031 | 0.037 |
| 3.92 | 0.090 | 0.068 | 0.114 | 0.097 |
| 4.12 | 0.075 | 0.058 | 0.099 | 0.094 |
| 4.32 | 0.106 | 0.070 | 0.060 | 0.090 |
| 4.52 | 0.175 | 0.119 | 0.154 | 0.191 |
| 4.72 | 0.132 | 0.090 | 0.104 | 0.145 |
| 4.92 | 0.119 | 0.080 | 0.040 | 0.089 |
| 5.12 | 0.056 | 0.071 | 0.093 | 0.215 |
| 5.32 | 0.055 | 0.072 | 0.068 | 0.184 |

### The (110) face

The slab has 48 atoms in 4 repeats of the crystal, and as cut is 14.5 Å thick. No thicker one was run in DFT.

This is VASP's electrostatic energy of an electron, averaged over planes, on the slab's own zero. Each pair is a height above the slab's middle in Å and the energy in eV.

```
−14.94 2.681; −14.44 2.682; −13.94 2.683; −13.44 2.684; −12.94 2.686; −12.44 2.689; −11.94 2.692; −11.44 2.695; −10.94 2.700; −10.44 2.704; −9.94 2.708; −9.44 2.711; −8.94 2.701; −8.44 2.624; −7.94 2.163; −7.44 0.951; −6.94 −0.602; −6.44 −3.835; −5.94 −5.137; −5.44 −2.252; −4.94 −0.210; −4.44 −1.948; −3.94 −4.332; −3.44 −4.340; −2.94 −2.879; −2.44 −2.409; −1.94 −3.425; −1.44 −2.851; −0.94 −2.270; −0.44 −3.660; 0.06 −4.999; 0.56 −3.279; 1.06 −2.217; 1.56 −3.170; 2.06 −3.225; 2.56 −2.348; 3.06 −3.089; 3.56 −4.650; 4.06 −3.937; 4.56 −1.298; 5.06 −0.311; 5.56 −2.971; 6.06 −5.357; 6.56 −2.939; 7.06 −0.193; 7.56 1.257; 8.06 2.344; 8.56 2.655; 9.06 2.706; 9.56 2.711; 10.06 2.707; 10.56 2.703; 11.06 2.699; 11.56 2.695; 12.06 2.691; 12.56 2.688; 13.06 2.686; 13.56 2.684; 14.06 2.683; 14.56 2.682; 15.06 2.681
```

The vacuum level, read 1.5 Å from the cell's edge, is 2.683 eV. It changes by 0.002 eV over the next 0.7 Å inward.

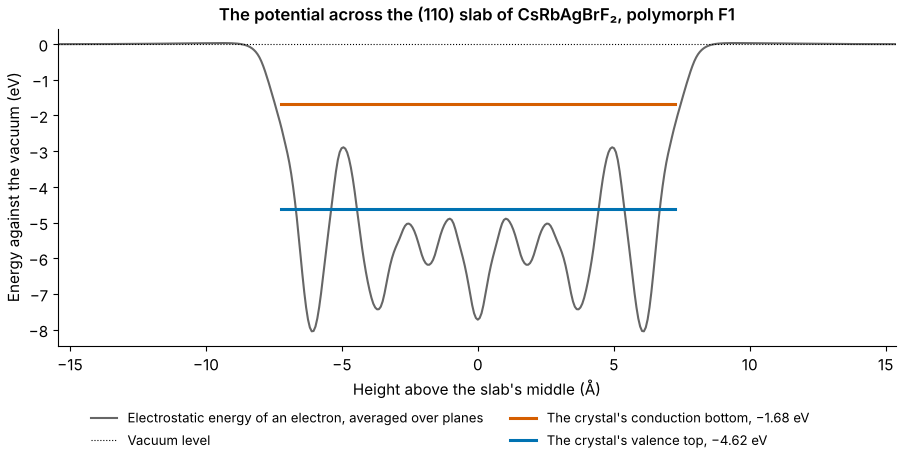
The potential across the (110) slab in r²SCAN+rVV10, with the crystal's band edges placed on it.

VASP printed the potential at each atom's core, and the levels at the k-points of the slab's highest filled one and its lowest empty one:

```
 average (electrostatic) potential at core
       1-121.1436       2-121.7613       3-121.8731       4-121.5807       5-121.8993
       6-121.8399       7-121.9888       8-122.0946       9-122.0946      10-121.9888
      11-121.8399      12-121.8993      13-121.5806      14-121.8730      15-121.7613
      16-121.1436      17 -71.0570      18 -71.3046      19 -71.3048      20 -71.3197
      21 -71.3198      22 -71.3049      23 -71.3045      24 -71.0570      25 -61.0944
      26 -61.1806      27 -61.1431      28 -61.3110      29 -61.3110      30 -61.1431
      31 -61.1806      32 -61.0943      33 -99.4779      34 -99.1962      35 -99.0704
      36 -99.2542      37 -99.2541      38 -99.0704      39 -99.1962      40 -99.4779
      41 -79.4056      42 -78.6769      43 -78.7656      44 -78.8492      45 -78.8492
      46 -78.7656      47 -78.6769      48 -79.4056

 k-point     1 :       0.0000    0.0000    0.0000
  band No.  band energies     occupation 
    230      -2.3315      2.00000
    231      -2.1400      2.00000
    232      -2.0834      2.00000
    233       1.0402      0.00000
    234       1.3597      0.00000
    235       1.9408      0.00000
```

The potential at each atom's core, in eV, is compared with that at the same site of the crystal. The atoms marked as inner give the shift between the two zeros, and the others show how far the face's influence reaches.

| Atom | Height (Å) | In the slab | In the crystal | Shift | Inner |
| --- | --- | --- | --- | --- | --- |
| Cs 41 | −7.05 | −79.406 | −75.673 | −3.732 |  |
| Ag 33 | −6.41 | −99.478 | −95.981 | −3.497 |  |
| F 2 | −6.13 | −121.761 | −118.806 | −2.956 |  |
| F 1 | −6.05 | −121.144 | −118.806 | −2.338 |  |
| Br 18 | −6.02 | −71.305 | −68.059 | −3.246 |  |
| Br 17 | −5.98 | −71.057 | −68.059 | −2.998 |  |
| Rb 26 | −5.45 | −61.181 | −58.098 | −3.082 |  |
| Rb 25 | −5.38 | −61.094 | −58.098 | −2.996 |  |
| F 3 | −4.55 | −121.873 | −118.806 | −3.067 |  |
| F 4 | −4.27 | −121.581 | −118.806 | −2.775 |  |
| Ag 34 | −3.79 | −99.196 | −95.981 | −3.215 |  |
| Ag 35 | −3.72 | −99.070 | −95.981 | −3.089 |  |
| Cs 43 | −3.61 | −78.766 | −75.673 | −3.092 |  |
| Cs 42 | −3.43 | −78.677 | −75.673 | −3.004 |  |
| F 5 | −2.79 | −121.899 | −118.806 | −3.094 |  |
| F 6 | −2.71 | −121.840 | −118.806 | −3.034 |  |
| Br 19 | −1.81 | −71.305 | −68.059 | −3.246 | yes |
| Rb 27 | −1.81 | −61.143 | −58.098 | −3.045 | yes |
| Br 20 | −1.81 | −71.320 | −68.059 | −3.261 | yes |
| Rb 28 | −1.81 | −61.311 | −58.098 | −3.213 | yes |
| F 7 | −0.88 | −121.989 | −118.806 | −3.183 | yes |
| F 8 | −0.88 | −122.095 | −118.806 | −3.289 | yes |
| Ag 36 | 0.00 | −99.254 | −95.981 | −3.273 | yes |
| Cs 44 | 0.00 | −78.849 | −75.673 | −3.176 | yes |
| Ag 37 | 0.00 | −99.254 | −95.981 | −3.273 | yes |
| Cs 45 | 0.00 | −78.849 | −75.673 | −3.176 | yes |
| F 9 | 0.88 | −122.095 | −118.806 | −3.289 | yes |
| F 10 | 0.88 | −121.989 | −118.806 | −3.183 | yes |
| Br 21 | 1.81 | −71.320 | −68.059 | −3.261 | yes |
| Br 22 | 1.81 | −71.305 | −68.059 | −3.246 | yes |
| Rb 29 | 1.81 | −61.311 | −58.098 | −3.213 | yes |
| Rb 30 | 1.81 | −61.143 | −58.098 | −3.045 | yes |
| F 11 | 2.71 | −121.840 | −118.806 | −3.034 |  |
| F 12 | 2.79 | −121.899 | −118.806 | −3.094 |  |
| Cs 47 | 3.43 | −78.677 | −75.673 | −3.004 |  |
| Cs 46 | 3.61 | −78.766 | −75.673 | −3.092 |  |
| Ag 38 | 3.72 | −99.070 | −95.981 | −3.089 |  |
| Ag 39 | 3.79 | −99.196 | −95.981 | −3.215 |  |
| F 13 | 4.27 | −121.581 | −118.806 | −2.775 |  |
| F 14 | 4.55 | −121.873 | −118.806 | −3.067 |  |
| Rb 32 | 5.38 | −61.094 | −58.098 | −2.996 |  |
| Rb 31 | 5.45 | −61.181 | −58.098 | −3.082 |  |
| Br 24 | 5.98 | −71.057 | −68.059 | −2.998 |  |
| Br 23 | 6.02 | −71.305 | −68.059 | −3.246 |  |
| F 16 | 6.05 | −121.144 | −118.806 | −2.338 |  |
| F 15 | 6.13 | −121.761 | −118.806 | −2.956 |  |
| Ag 40 | 6.41 | −99.478 | −95.981 | −3.497 |  |
| Cs 48 | 7.05 | −79.406 | −75.673 | −3.732 |  |

The 16 inner atoms' mean shift is −3.211 eV, with a scatter of 0.074.

So the crystal's valence top lies at 1.279 + (−3.211) = −1.932 eV on the slab's zero. The ionisation energy is 2.683 − (−1.932) = 4.615 eV. The electron affinity is that less the gap, 4.615 − 2.933 = 1.682 eV.

At each point of the relaxation the driver returned the mean vacuum level and the held cores' mean potential, in eV.

| Point | Vacuum | Cores | Difference |
| --- | --- | --- | --- |
| 1 | 2.673 | −85.888 | 88.561 |
| 2 | 2.683 | −85.908 | 88.591 |
| 3 | 2.709 | −85.904 | 88.613 |

For both energies the error in eV is 0.074 for the inner cores' scatter, 0.030 for the last step of the relaxation and 0.042 for the mesh, which combine as √(0.074² + 0.030² + 0.042²) = 0.090, with the mesh's taken from (001). The slab's highest filled level lies 0.15 eV below the crystal's valence top. Within the atoms' spheres it is 53% Ag d, 36% Br p and 9% F p, with 62% on the 38% of the atoms that lie within 2.5 Å of the outermost. The slab's lowest empty level lies 0.04 eV above the crystal's conduction bottom. Within the atoms' spheres it is 27% Ag s, 18% Br s and 16% Cs s, with 38% on the 38% of the atoms that lie within 2.5 Å of the outermost.

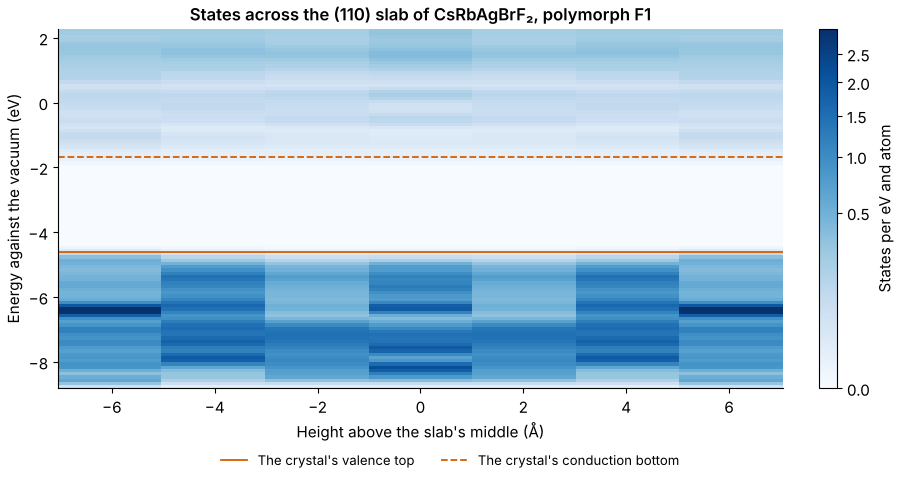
The density of states in slices across the (110) slab in r²SCAN+rVV10, counting only what lies within the atoms' spheres, with each atom shared between its two nearest slices. It comes from a 3×2×1 mesh with each level broadened by a Gaussian of 0.1 eV, so edges are blurred and a wide band can show false dips. The colour scale is stretched at its low end, so that faint states show.

These are the states per eV and atom near the edges, by slices of height in Å, for the upper half of the slab. Energies are in eV from the crystal's valence top.

| Energy | −1.0 to 1.0 | 1.0 to 3.0 | 3.0 to 5.0 | 5.0 to 7.0 |
| --- | --- | --- | --- | --- |
| −2.35 | 1.072 | 1.332 | 1.555 | 1.189 |
| −2.15 | 0.531 | 0.691 | 1.254 | 0.722 |
| −1.95 | 0.525 | 0.330 | 0.886 | 1.807 |
| −1.75 | 1.925 | 0.479 | 1.460 | 2.999 |
| −1.55 | 1.078 | 0.434 | 1.422 | 0.973 |
| −1.35 | 0.819 | 0.435 | 0.936 | 0.474 |
| −1.15 | 1.176 | 0.467 | 0.921 | 0.500 |
| −0.95 | 1.136 | 0.556 | 1.188 | 0.573 |
| −0.75 | 1.165 | 0.761 | 1.443 | 0.471 |
| −0.55 | 0.786 | 0.498 | 0.938 | 0.392 |
| −0.35 | 0.495 | 0.301 | 0.477 | 0.484 |
| −0.15 | 0.086 | 0.074 | 0.141 | 0.360 |
| 0.05 | 0.004 | 0.004 | 0.007 | 0.018 |
| 0.25 | 0.000 | 0.000 | 0.000 | 0.000 |
| 0.45 | 0.000 | 0.000 | 0.000 | 0.000 |
| 0.65 | 0.000 | 0.000 | 0.000 | 0.000 |
| 0.85 | 0.000 | 0.000 | 0.000 | 0.000 |
| 1.45 | 0.000 | 0.000 | 0.000 | 0.000 |
| 1.65 | 0.000 | 0.000 | 0.000 | 0.000 |
| 1.85 | 0.000 | 0.000 | 0.000 | 0.000 |
| 2.05 | 0.000 | 0.000 | 0.000 | 0.000 |
| 2.25 | 0.000 | 0.000 | 0.000 | 0.000 |
| 2.45 | 0.000 | 0.000 | 0.000 | 0.000 |
| 2.65 | 0.000 | 0.000 | 0.000 | 0.000 |
| 2.85 | 0.004 | 0.004 | 0.004 | 0.005 |
| 3.05 | 0.009 | 0.007 | 0.008 | 0.010 |
| 3.25 | 0.015 | 0.016 | 0.021 | 0.036 |
| 3.45 | 0.024 | 0.029 | 0.038 | 0.075 |
| 3.65 | 0.016 | 0.025 | 0.037 | 0.092 |
| 3.85 | 0.033 | 0.025 | 0.017 | 0.041 |
| 4.05 | 0.125 | 0.092 | 0.063 | 0.073 |
| 4.25 | 0.095 | 0.080 | 0.068 | 0.054 |
| 4.45 | 0.050 | 0.083 | 0.106 | 0.081 |
| 4.65 | 0.087 | 0.092 | 0.101 | 0.102 |
| 4.85 | 0.198 | 0.135 | 0.116 | 0.125 |
| 5.05 | 0.092 | 0.064 | 0.058 | 0.062 |
| 5.25 | 0.060 | 0.054 | 0.076 | 0.106 |

### The hybrid's correction

A semilocal functional usually puts a crystal's filled levels too high and its gap too narrow. The effect of the hybrid HSE06 is found on a thin slab of 12 atoms cut on (001) and relaxed in PET-MAD, and on the crystal. Each is run in both functionals at one geometry, cutoff (500 eV) and mesh, so that those errors cancel. The slab gives the move of the valence top against the vacuum, and the crystal the change of the gap.

The thin slab in r²SCAN+rVV10, with its cycles, its levels at the two edges and its planar average:

```
       N       E                     dE             d eps       ncg     rms          rms(c)
DAV:   1    -0.183199732104E+03   -0.18320E+03   -0.28445E+00  1230   0.984E+00    0.272E+01
DAV:   2    -0.183175116243E+03    0.24616E-01   -0.19763E-01  1305   0.268E+00    0.135E+01
DAV:   3    -0.183160214306E+03    0.14902E-01   -0.16322E-01  1515   0.197E+00    0.707E+00
DAV:   4    -0.183162417128E+03   -0.22028E-02   -0.21865E-02  1350   0.111E+00    0.138E+00
DAV:   5    -0.183166058120E+03   -0.36410E-02   -0.43989E-02  1530   0.827E-01    0.179E+01
DAV:   6    -0.183157039541E+03    0.90186E-02   -0.31538E-02  1650   0.935E-01    0.617E+00
DAV:   7    -0.183156977371E+03    0.62171E-04   -0.41743E-03  1425   0.244E-01    0.400E+00
DAV:   8    -0.183156795615E+03    0.18176E-03   -0.61174E-03  1770   0.208E-01    0.164E+00
DAV:   9    -0.183156933847E+03   -0.13823E-03   -0.40109E-04  1110   0.987E-02    0.127E+00
DAV:  10    -0.183156903730E+03    0.30117E-04   -0.11421E-04  1380   0.480E-02    0.500E-01
DAV:  11    -0.183156928476E+03   -0.24746E-04   -0.87154E-05  1350   0.432E-02    0.468E-02
DAV:  12    -0.183156989749E+03   -0.61273E-04   -0.22420E-05  1110   0.273E-02    0.802E-02
DAV:  13    -0.183157115325E+03   -0.12558E-03   -0.50337E-05   975   0.438E-02    0.141E-01
DAV:  14    -0.183157223807E+03   -0.10848E-03   -0.89661E-05   990   0.419E-02    0.125E-01
DAV:  15    -0.183157244295E+03   -0.20489E-04   -0.18219E-05   915   0.241E-02    0.106E-01
DAV:  16    -0.183157249042E+03   -0.47466E-05   -0.82834E-06   870   0.174E-02    0.642E-02
DAV:  17    -0.183157222906E+03    0.26135E-04   -0.85304E-06   870   0.178E-02    0.799E-03
DAV:  18    -0.183157235521E+03   -0.12615E-04   -0.39314E-06   825   0.139E-02    0.214E-02
DAV:  19    -0.183157246814E+03   -0.11293E-04   -0.40471E-06   735   0.150E-02    0.374E-02
DAV:  20    -0.183157297728E+03   -0.50914E-04   -0.25366E-06   810   0.126E-02    0.253E-02
DAV:  21    -0.183157333888E+03   -0.36159E-04   -0.12854E-06   735   0.914E-03    0.522E-03
DAV:  22    -0.183157307990E+03    0.25898E-04   -0.85577E-07   735   0.769E-03    0.119E-03
DAV:  23    -0.183157346894E+03   -0.38904E-04   -0.14027E-06   690   0.829E-03    0.162E-02
DAV:  24    -0.183157354197E+03   -0.73033E-05   -0.73030E-07   810   0.663E-03    0.187E-02
DAV:  25    -0.183157382639E+03   -0.28442E-04   -0.59619E-07   690   0.613E-03    0.847E-03
DAV:  26    -0.183157407847E+03   -0.25208E-04   -0.69792E-07   660   0.672E-03    0.464E-03
DAV:  27    -0.183157411444E+03   -0.35966E-05   -0.31857E-07   780   0.527E-03
   1 F= -.18315741E+03 E0= -.18315741E+03  d E =-.406230E-21

 k-point     1 :       0.0000    0.0000    0.0000
  band No.  band energies     occupation 
     56      -3.3776      2.00000
     57      -2.9602      2.00000
     58      -2.9453      2.00000
     59       0.1819      0.00000
     60       0.5415      0.00000
     61       2.2409      0.00000

−12.37 3.116; −11.87 3.116; −11.37 3.116; −10.87 3.116; −10.37 3.116; −9.87 3.116; −9.37 3.116; −8.87 3.116; −8.37 3.116; −7.87 3.116; −7.37 3.112; −6.87 3.097; −6.37 3.023; −5.87 2.656; −5.37 0.760; −4.87 −2.488; −4.37 −3.402; −3.87 −3.808; −3.37 −8.410; −2.87 −8.569; −2.37 −3.748; −1.87 −2.925; −1.37 −4.821; −0.87 −2.747; −0.37 −3.577; 0.13 −3.648; 0.63 −3.322; 1.13 −3.048; 1.63 −4.974; 2.13 −2.000; 2.63 −6.334; 3.13 −9.414; 3.63 −6.003; 4.13 −3.323; 4.63 −3.117; 5.13 −1.188; 5.63 2.156; 6.13 2.910; 6.63 3.075; 7.13 3.108; 7.63 3.115; 8.13 3.116; 8.63 3.116; 9.13 3.116; 9.63 3.116; 10.13 3.116; 10.63 3.116; 11.13 3.116; 11.63 3.116; 12.13 3.116
```

The crystal in r²SCAN+rVV10:

```
       N       E                     dE             d eps       ncg     rms          rms(c)
DAV:   1    -0.184021810811E+03   -0.18402E+03   -0.27408E+00  2355   0.109E+01    0.269E+01
DAV:   2    -0.183996075482E+03    0.25735E-01   -0.26425E-01  2760   0.280E+00    0.574E+00
DAV:   3    -0.183994872214E+03    0.12033E-02   -0.27446E-02  2970   0.948E-01    0.368E+00
DAV:   4    -0.183992918299E+03    0.19539E-02   -0.10108E-02  2955   0.100E+00    0.157E-01
DAV:   5    -0.183992840568E+03    0.77730E-04   -0.15267E-03  2925   0.376E-01    0.313E-01
DAV:   6    -0.183992878438E+03   -0.37869E-04   -0.36737E-04  3120   0.132E-01    0.149E-01
DAV:   7    -0.183992874820E+03    0.36174E-05   -0.96742E-05  3090   0.138E-01    0.607E-02
DAV:   8    -0.183992859746E+03    0.15074E-04   -0.25540E-05  2445   0.281E-02    0.146E-02
DAV:   9    -0.183992861636E+03   -0.18900E-05   -0.33861E-06  1590   0.235E-02
   1 F= -.18399286E+03 E0= -.18399286E+03  d E =-.851850E-24

 k-point     1 :       0.0000    0.0000    0.0000
  band No.  band energies     occupation 
     56       0.8585      2.00000
     57       1.0117      2.00000
     58       1.2796      2.00000
     59       4.2126      0.00000
     60       5.3880      0.00000
     61       6.8837      0.00000
```

The thin slab in HSE06, with its cycles, its levels at the two edges and its planar average:

```
       N       E                     dE             d eps       ncg     rms          rms(c)
DAV:   1    -0.505431981504E+02   -0.50543E+02   -0.25384E+00  1400   0.983E+00    0.172E+01
DAV:   2    -0.505668792261E+02   -0.23681E-01   -0.23398E-01  1280   0.272E+00    0.154E+01
DAV:   3    -0.508981760386E+02   -0.33130E+00   -0.26221E+00  1320   0.119E+01    0.186E+01
DAV:   4    -0.504994177708E+02    0.39876E+00   -0.80021E-01  1360   0.776E+00    0.291E+00
DAV:   5    -0.505822338740E+02   -0.82816E-01   -0.44890E-02  1420   0.214E+00    0.293E+00
DAV:   6    -0.505444473657E+02    0.37787E-01   -0.76617E-01  1340   0.706E+00    0.128E+00
DAV:   7    -0.505378027429E+02    0.66446E-02   -0.29197E-02  1380   0.140E+00    0.143E+00
DAV:   8    -0.505481892238E+02   -0.10386E-01   -0.86886E-03  1580   0.765E-01    0.174E+00
DAV:   9    -0.505262831407E+02    0.21906E-01   -0.85980E-02  1420   0.236E+00    0.892E-01
DAV:  10    -0.505306268035E+02   -0.43437E-02   -0.16306E-02  1480   0.619E-01    0.947E-01
DAV:  11    -0.505347289936E+02   -0.41022E-02   -0.10509E-02  1440   0.714E-01    0.114E+00
DAV:  12    -0.505322211128E+02    0.25079E-02   -0.91585E-04  1360   0.317E-01    0.820E-01
DAV:  13    -0.505293702966E+02    0.28508E-02   -0.25111E-02  1420   0.123E+00    0.188E-01
DAV:  14    -0.505311033020E+02   -0.17330E-02   -0.56448E-03  1500   0.391E-01    0.255E-01
DAV:  15    -0.505313018409E+02   -0.19854E-03   -0.41302E-04  1560   0.104E-01    0.292E-01
DAV:  16    -0.505305873062E+02    0.71453E-03   -0.33904E-04  1340   0.158E-01    0.229E-01
DAV:  17    -0.505302974205E+02    0.28989E-03   -0.44275E-04  1360   0.165E-01    0.194E-01
DAV:  18    -0.505300539355E+02    0.24348E-03   -0.48248E-04  1440   0.152E-01    0.130E-01
DAV:  19    -0.505299894110E+02    0.64525E-04   -0.25165E-04  1260   0.103E-01    0.820E-02
DAV:  20    -0.505299608825E+02    0.28528E-04   -0.48433E-04  1320   0.161E-01    0.118E-02
DAV:  21    -0.505299863256E+02   -0.25443E-04   -0.60188E-05  1560   0.356E-02    0.228E-02
DAV:  22    -0.505299903208E+02   -0.39951E-05   -0.40247E-06  1180   0.108E-02    0.262E-02
DAV:  23    -0.505299899551E+02    0.36565E-06   -0.25336E-07   840   0.336E-03
   1 F= -.50529990E+02 E0= -.50529990E+02  d E =-.745784E-16

 k-point     1 :       0.0000    0.0000    0.0000
  band No.  band energies     occupation 
     56      -4.0919      2.00000
     57      -3.5920      2.00000
     58      -3.5792      2.00000
     59       0.4239      0.00000
     60       0.7640      0.00000
     61       2.4718      0.00000

−12.37 3.116; −11.87 3.116; −11.37 3.116; −10.87 3.116; −10.37 3.116; −9.87 3.116; −9.37 3.116; −8.87 3.116; −8.37 3.116; −7.87 3.116; −7.37 3.113; −6.87 3.098; −6.37 3.022; −5.87 2.652; −5.37 0.751; −4.87 −2.507; −4.37 −3.421; −3.87 −3.813; −3.37 −8.401; −2.87 −8.565; −2.37 −3.736; −1.87 −2.907; −1.37 −4.802; −0.87 −2.735; −0.37 −3.587; 0.13 −3.669; 0.63 −3.319; 1.13 −3.031; 1.63 −4.957; 2.13 −1.983; 2.63 −6.328; 3.13 −9.407; 3.63 −6.000; 4.13 −3.336; 4.63 −3.137; 5.13 −1.201; 5.63 2.150; 6.13 2.908; 6.63 3.075; 7.13 3.109; 7.63 3.115; 8.13 3.116; 8.63 3.116; 9.13 3.116; 9.63 3.116; 10.13 3.116; 10.63 3.116; 11.13 3.116; 11.63 3.116; 12.13 3.116
```

The crystal in HSE06:

```
       N       E                     dE             d eps       ncg     rms          rms(c)
DAV:   1    -0.508014510155E+02   -0.50801E+02   -0.26642E+00  2200   0.111E+01    0.168E+01
DAV:   2    -0.508334187899E+02   -0.31968E-01   -0.32407E-01  2440   0.430E+00    0.150E+01
DAV:   3    -0.512237382395E+02   -0.39032E+00   -0.31930E+00  2670   0.153E+01    0.180E+01
DAV:   4    -0.507722285327E+02    0.45151E+00   -0.82983E-01  2600   0.921E+00    0.243E+00
DAV:   5    -0.509738630316E+02   -0.20163E+00   -0.18668E-01  2230   0.527E+00    0.451E+00
DAV:   6    -0.507677333590E+02    0.20613E+00   -0.11573E+00  2530   0.105E+01    0.135E+00
DAV:   7    -0.508003592172E+02   -0.32626E-01   -0.92934E-02  2280   0.162E+00    0.172E+00
DAV:   8    -0.508138002634E+02   -0.13441E-01   -0.35229E-02  2700   0.147E+00    0.186E+00
DAV:   9    -0.507957152149E+02    0.18085E-01   -0.25977E-02  2430   0.163E+00    0.862E-01
DAV:  10    -0.507951047900E+02    0.61042E-03   -0.14187E-02  2660   0.749E-01    0.347E-01
DAV:  11    -0.507955058015E+02   -0.40101E-03   -0.17205E-03  2930   0.254E-01    0.434E-01
DAV:  12    -0.507953907664E+02    0.11504E-03   -0.98141E-04  2610   0.253E-01    0.413E-01
DAV:  13    -0.507959985486E+02   -0.60778E-03   -0.42087E-03  2530   0.544E-01    0.392E-01
DAV:  14    -0.507960092088E+02   -0.10660E-04   -0.40476E-04  2230   0.109E-01    0.392E-01
DAV:  15    -0.507960032293E+02    0.59795E-05   -0.32953E-05  2620   0.347E-02    0.386E-01
DAV:  16    -0.507959921403E+02    0.11089E-04   -0.17363E-06  1400   0.125E-02    0.384E-01
DAV:  17    -0.507954186142E+02    0.57353E-03   -0.97489E-04  2540   0.304E-01    0.294E-01
DAV:  18    -0.507953733103E+02    0.45304E-04   -0.81761E-04  2730   0.218E-01    0.175E-01
DAV:  19    -0.507954028207E+02   -0.29510E-04   -0.52967E-05  2460   0.402E-02    0.157E-01
DAV:  20    -0.507954033658E+02   -0.54513E-06   -0.16415E-05  2200   0.337E-02    0.157E-01
DAV:  21    -0.507954143987E+02   -0.11033E-04   -0.59730E-05  2260   0.866E-02    0.152E-01
DAV:  22    -0.507954284927E+02   -0.14094E-04   -0.44754E-05  2510   0.498E-02    0.117E-01
DAV:  23    -0.507954059857E+02    0.22507E-04   -0.17799E-05  2120   0.520E-02    0.670E-02
DAV:  24    -0.507954175513E+02   -0.11566E-04   -0.43034E-06  1640   0.263E-02    0.508E-02
DAV:  25    -0.507954210648E+02   -0.35136E-05   -0.33563E-06  1500   0.150E-02    0.388E-02
DAV:  26    -0.507954009914E+02    0.20073E-04   -0.20929E-05  2090   0.557E-02    0.258E-02
DAV:  27    -0.507953993022E+02    0.16892E-05   -0.13591E-05  2090   0.223E-02    0.182E-02
DAV:  28    -0.507953984937E+02    0.80855E-06   -0.27620E-06  1290   0.160E-02
   1 F= -.50795398E+02 E0= -.50795398E+02  d E =-.787798E-35

 k-point     1 :       0.0000    0.0000    0.0000
  band No.  band energies     occupation 
     56       0.1368      2.00000
     57       0.3436      2.00000
     58       0.6562      2.00000
     59       4.5296      0.00000
     60       5.7850      0.00000
     61       7.2473      0.00000
```

| eV | r²SCAN+rVV10 | HSE06 |
| --- | --- | --- |
| Slab (4×3×1): vacuum level | 3.116 | 3.116 |
| Slab: highest filled level | −2.945 | −3.579 |
| Slab: their difference | 6.061 | 6.695 |
| Crystal (4×3×2): highest filled level | 1.280 | 0.656 |
| Crystal: lowest empty level | 4.213 | 4.530 |
| Crystal: gap on that mesh | 2.933 | 3.874 |

HSE06 changes the ionisation energy by 6.695 − 6.061 = +0.634 eV, and the gap by +0.941 eV, to 3.87. The electron affinity therefore changes by −0.307 eV. These changes are applied to every face, which assumes that the thin slab's levels respond as the crystal's do. As a test, the thin slab's own gap goes from 3.127 to 4.003 eV, a change that differs from the crystal's by 0.065 eV. That is taken as the error of the shift, though it tests the gap and not the valence top alone.

### The alignment

| Face | Ionisation energy, r²SCAN+rVV10 (eV) | Electron affinity (eV) | Ionisation energy, shifted by HSE06 (eV) | Electron affinity (eV) |
| --- | --- | --- | --- | --- |
| (001) | 6.25 | 3.31 | 6.88 | 3.01 |
| (011) | 4.12 | 1.19 | 4.75 | 0.88 |
| (110) | 4.62 | 1.68 | 5.25 | 1.38 |

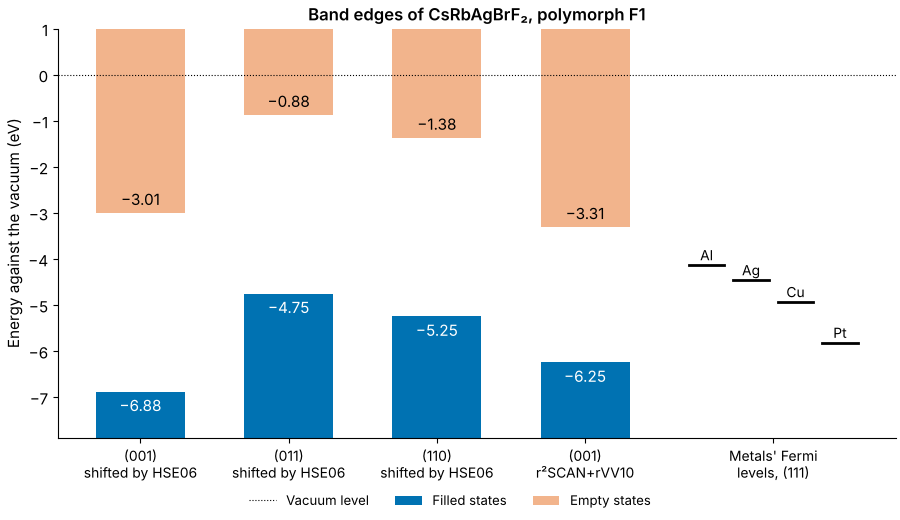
The band edges against the vacuum, face by face, beside the Fermi levels of metals as calculated in r²SCAN+rVV10.

In r²SCAN+rVV10 the (001) slab has a filled level 0.17 eV above the valence top, with 97% of it on the outer 25% of the atoms.

By the Schottky–Mott rule a metal of work function Φ has a barrier of Φ less the affinity for electrons, and of the ionisation energy less Φ for holes. A negative barrier means that carriers spill in. Real interfaces have states of their own, which draw the barriers toward a common value. The metals' work functions come from (111) slabs, calculated in r²SCAN+rVV10 by the same method. For each, the Fermi level and the planar average were:

```
Al, 9 layers, 20×20×1 mesh

 E-fermi :   4.0038     XC(G=0):  -7.6679     alpha+bet : -9.9940

−14.64 8.146; −13.14 8.146; −11.64 8.032; −10.14 3.371; −8.64 −3.695; −7.14 −11.490; −5.64 3.044; −4.14 −6.661; −2.64 −9.401; −1.14 3.188; 0.36 −9.142; 1.86 −6.858; 3.36 3.047; 4.86 −11.383; 6.36 −4.547; 7.86 2.814; 9.36 −13.411; 10.86 7.278; 12.36 8.130; 13.86 8.147; 15.36 8.145
```

So Al has 8.146 − (4.004) = 4.14 eV.

```
Ag, 9 layers, 20×20×1 mesh

 E-fermi :   3.0705     XC(G=0):  -8.9833     alpha+bet : -6.3007

−15.12 7.538; −13.62 7.537; −12.12 7.489; −10.62 5.384; −9.12 −10.134; −7.62 −4.396; −6.12 2.654; −4.62 −13.264; −3.12 0.235; −1.62 −0.237; −0.12 −13.071; 1.38 2.918; 2.88 −5.026; 4.38 −9.917; 5.88 3.656; 7.38 −9.875; 8.88 −4.741; 10.38 3.585; 11.88 7.450; 13.38 7.536; 14.88 7.538
```

So Ag has 7.538 − (3.070) = 4.47 eV.

```
Cu, 10 layers, 22×22×1 mesh

 E-fermi :   1.7365     XC(G=0):  -9.4817     alpha+bet : -7.3724

−14.81 6.679; −13.31 6.674; −11.81 6.627; −10.31 4.255; −8.81 −5.879; −7.31 −8.695; −5.81 −1.137; −4.31 0.255; −2.81 −7.567; −1.31 −7.301; 0.19 0.661; 1.69 −1.623; 3.19 −9.003; 4.69 −5.147; 6.19 1.355; 7.69 −3.765; 9.19 −9.046; 10.69 5.743; 12.19 6.656; 13.69 6.675; 15.19 6.680
```

So Cu has 6.679 − (1.736) = 4.94 eV.

```
Pt, 9 layers, 20×20×1 mesh

 E-fermi :   4.3449     XC(G=0): -10.1580     alpha+bet : -9.2344

−14.69 10.172; −13.19 10.170; −11.69 10.127; −10.19 6.765; −8.69 −10.223; −7.19 −10.721; −5.69 3.965; −4.19 −12.144; −2.69 −10.215; −1.19 3.995; 0.31 −12.902; 1.81 −9.117; 3.31 3.831; 4.81 −13.684; 6.31 −8.427; 7.81 4.113; 9.31 −14.334; 10.81 9.616; 12.31 10.164; 13.81 10.171; 15.31 10.172
```

So Pt has 10.172 − (4.345) = 5.83 eV.

The barriers are those on (001) in the HSE06-shifted levels, whose ionisation energy is 6.88 eV and affinity 3.01 eV. Another face's differ as its edges do.

| Metal | Φ on (111) (eV) | Barrier for electrons (eV) | Barrier for holes (eV) |
| --- | --- | --- | --- |
| Al | 4.14 | 1.13 | 2.74 |
| Ag | 4.47 | 1.46 | 2.41 |
| Cu | 4.94 | 1.94 | 1.94 |
| Pt | 5.83 | 2.82 | 1.05 |

### Wall times

VASP, r²SCAN+rVV10: the crystal of 12 atoms on a 5×4×3 mesh took 2 minutes on a machine with 16 CPU cores. VASP, HSE06 and r²SCAN+rVV10 together: the crystal of 12 atoms on a 4×3×2 mesh took 20 minutes on a machine with 60 CPU cores. VASP, HSE06 and r²SCAN+rVV10 together: the thin slab of 12 atoms on a 4×3×1 mesh took 12 minutes on a machine with 60 CPU cores.

### Result

On (001), the lowest of the faces that give band edges in DFT, the ionisation energy is 6.88 ± 0.08 eV and the electron affinity 3.01 ± 0.08 eV in the HSE06-shifted levels, with a gap of 3.87 eV. The error in eV is 0.003 for the inner cores' scatter, 0.019 for the last step of the relaxation, 0.042 for the mesh and 0.065 for the hybrid's shift, which combine as √(0.003² + 0.019² + 0.042² + 0.065²) = 0.080, and leaves out the functional's own. In r²SCAN+rVV10 they are 6.25 and 3.31 eV, which shows how much the functional matters. In the HSE06-shifted levels they are 4.75 and 0.88 eV on (011) and 5.25 and 1.38 eV on (110).

By the Schottky–Mott rule, which ignores the interface's own states, the barrier for electrons from Al is 1.13 eV, and that for holes from Pt is 1.05 eV. Water's redox levels weren't simulated, so nothing is claimed about splitting it.

### Limits

The faces are clean and in vacuum. Water, adsorbates or another termination add dipoles, which would move these levels. Spin–orbit coupling is left out, and would move an edge that lies on a heavy element.

## Dopants and hydrogen in polymorph F1 of CsRbAgBrF₂

### The set-up

A dopant is useful if it takes a site as an ion of another charge, and leaves its spare electron or hole in a band. For each of the crystal's ions, the ion of one charge more or less that is nearest to it in tabulated radius, from a list of common dopants, was tried where one was near enough. Hydrogen, which gets into most crystals, was put between the sites.

The supercell of 60 atoms, the settings of VASP's r²SCAN+rVV10, the formation energy and the crystal's chemical potentials are those of the native point defects. There the perfect cell's energy was −903.0530 eV, and HSE06's band edges gave E_v = −0.726 eV and a gap of 3.85 eV.

### The dopants' chemical potentials

Each dopant is as rich as it can be without forming its pure element, or one of a few of its binaries with the crystal's elements. Unlike the crystal's own competing phases, these keep their calculated energies. Its other compounds weren't calculated, and any that form first would raise its formation energy, so these values favour dissolving it. The transition levels don't depend on that. A substitute was tried ionised and neutral, and with one more carrier if the neutral one kept its first, since two carriers together can be cheaper than one.

VASP's last line for each pure dopant is this, with the cell that it's for.

```
Se3     1 F= -.42476266E+02 E0= -.42476266E+02  d E =-.316101E-14
Sr1     1 F= -.14837438E+02 E0= -.14833116E+02  d E =-.864406E-02
O2      1 F= -.11352063E+02 E0= -.11352063E+02  d E =-.307837E-23  mag=     2.0000
Ba2     1 F= -.52395586E+02 E0= -.52390781E+02  d E =-.961062E-02
H2      1 F= -.68199768E+01 E0= -.68199768E+01  d E =-.303716E-40
```

So for each atom they have −14.1588 eV for Se, −14.8331 eV for Sr, −5.6760 eV for O, −26.1954 eV for Ba and −3.4100 eV for H.

For the binaries it printed these.

```
Cs8Se4      1 F= -.26892141E+03 E0= -.26892141E+03  d E =-.374433E-32
Cs4Se6      1 F= -.19330991E+03 E0= -.19330991E+03  d E =-.581647E-25
Rb2Se1      1 F= -.45157300E+02 E0= -.45157300E+02  d E =-.524681E-31
Rb6Se6      1 F= -.17979719E+03 E0= -.17979719E+03  d E =-.270723E-11
Rb4Se6      1 F= -.14903521E+03 E0= -.14903521E+03  d E =-.200541E-23
Ag8Se4      1 F= -.22637625E+03 E0= -.22637622E+03  d E =-.480099E-04
Sr4Br8      1 F= -.19278414E+03 E0= -.19278414E+03  d E =-.789140E-20
Sr1F2       1 F= -.33296970E+02 E0= -.33296970E+02  d E =-.144334E-23
Cs2O1       1 F= -.58441024E+02 E0= -.58441024E+02  d E =-.371408E-34
Cs6O2       1 F= -.16618934E+03 E0= -.16618066E+03  d E =-.173493E-01
Cs2O2       1 F= -.65501887E+02 E0= -.65501887E+02  d E =-.125351E-22
Rb2O1       1 F= -.36248537E+02 E0= -.36248537E+02  d E =-.176848E-19
Rb2O2       1 F= -.43331926E+02 E0= -.43331926E+02  d E =-.720282E-27
Rb1O2       1 F= -.27951430E+02 E0= -.27944868E+02  d E =-.131232E-01  mag=     1.0000
O2Ag4       1 F= -.96500126E+02 E0= -.96500126E+02  d E =-.935247E-18
O2Ag6       1 F= -.13889612E+03 E0= -.13889276E+03  d E =-.672092E-02
Ag2O2       1 F= -.54335470E+02 E0= -.54331093E+02  d E =-.875395E-02
Br8Ba4      1 F= -.23961317E+03 E0= -.23961317E+03  d E =-.397753E-20
F2Ba1       1 F= -.44336642E+02 E0= -.44336642E+02  d E =-.361614E-43
Cs1H1       1 F= -.28556103E+02 E0= -.28556103E+02  d E =-.917701E-28
Rb1H1       1 F= -.17584816E+02 E0= -.17584816E+02  d E =-.484431E-33
H2Br2       1 F= -.34010258E+02 E0= -.34010258E+02  d E =-.188644E-11
F2H2        1 F= -.19069991E+02 E0= -.19069991E+02  d E =-.144227E-22
```

A binary D_m X_n with a formation energy ΔH from the pure elements allows at most Δμ(D) = (ΔH − n Δμ(X))/m.

| Binary | ΔH (eV for its formula) | Most Δμ of the dopant, F-rich (eV) | Most Δμ of the dopant, F-poor (eV) |
|---|---|---|---|
| Cs₂Se | −3.94 | 3.14 | 2.66 |
| Cs₂Se₃ | −5.05 | 0.68 | 0.52 |
| Rb₂Se | −3.72 | 3.23 | 2.75 |
| RbSe | −2.17 | 1.31 | 1.07 |
| Rb₂Se₃ | −4.77 | 0.73 | 0.57 |
| Ag₂Se | −0.36 | 0.15 | −0.33 |
| SrBr₂ | −7.24 | −6.08 | −5.60 |
| SrF₂ | −12.75 | −8.32 | −7.84 |
| Cs₂O | −3.64 | 3.45 | 2.97 |
| Cs₃O | −3.72 | 6.90 | 6.18 |
| CsO | −2.51 | 1.03 | 0.79 |
| Rb₂O | −3.30 | 3.66 | 3.18 |
| RbO | −2.35 | 1.13 | 0.89 |
| RbO₂ | −2.95 | 0.26 | 0.14 |
| Ag₂O | −0.50 | 0.01 | −0.47 |
| Ag₃O | −0.66 | 0.11 | −0.61 |
| AgO | −0.45 | −0.20 | −0.44 |
| BaBr₂ | −7.58 | −6.43 | −5.95 |
| BaF₂ | −12.43 | −7.99 | −7.51 |
| CsH | −0.58 | 2.96 | 2.72 |
| RbH | −0.54 | 2.94 | 2.70 |
| HBr | −0.53 | 0.05 | 0.29 |
| HF | −3.27 | −1.05 | −0.81 |

The lowest limit counts, and the pure element's is 0.

| Dopant | Δμ, F-rich (eV) | Δμ, F-poor (eV) |
|---|---|---|
| Se | 0.00, by Se | −0.33, by Ag₂Se |
| Sr | −8.32, by SrF₂ | −7.84, by SrF₂ |
| O | −0.20, by AgO | −0.61, by Ag₃O |
| Ba | −7.99, by BaF₂ | −7.51, by BaF₂ |
| H | −1.05, by HF | −0.81, by HF |

### Choosing each dopant's site

Each was first relaxed on every distinct site, neutral, in the potential PET-MAD, which returned these energies in eV. A star marks a relaxation that hadn't ended. An element's distinct sites are numbered, and so are the voids between the atoms, the widest first.

| Dopant | Sites |
|---|---|
| Se-on-Br substitute | Br1 −237.381 |
| Sr-on-Ag substitute | Ag1 −239.528 |
| O-on-F substitute | F1 −236.418 |
| Ba-on-Rb substitute | Rb1 −240.434 |
| H interstitial | void 1 −237.702; void 2 −238.996; void 3 −239.018; void 4 −239.026; void 5 −239.092; void 6 −237.698; void 7 −239.994 |

Together these 11 relaxations took 31 s of wall time on 60 CPU cores.

### The dopants, one by one

Each cell's orbitals, correction and error bar are found as for the native defects.

#### The Se-on-Br substitute, on site Br1

##### Charge +1, with two parallel spins

VASP printed this energy after each step of the relaxation, in eV, and then these last iterations.

```
   1 F= -.90233884E+03 E0= -.90233883E+03  d E =-.635196E-05  mag=     2.0000
   1 F= -.90244499E+03 E0= -.90244499E+03  d E =-.902445E+03  mag=     2.0000
   2 F= -.90246406E+03 E0= -.90246406E+03  d E =-.902464E+03  mag=     2.0000
   3 F= -.90247668E+03 E0= -.90247668E+03  d E =-.902477E+03  mag=     2.0000
   4 F= -.90248377E+03 E0= -.90248377E+03  d E =-.902484E+03  mag=     2.0000
   5 F= -.90248803E+03 E0= -.90248803E+03  d E =-.902488E+03  mag=     2.0000
   1 F= -.90249000E+03 E0= -.90249000E+03  d E =-.445704E-15  mag=     2.0000

       N       E                     dE             d eps       ncg     rms          rms(c)
DAV:   1    -0.902489999635E+03   -0.90249E+03   -0.36206E-05   600   0.137E-02    0.801E-03
DAV:   2    -0.902489999379E+03    0.25574E-06   -0.40518E-06   600   0.467E-03    0.649E-03
DAV:   3    -0.902489999238E+03    0.14136E-06   -0.75128E-07   600   0.297E-03    0.561E-03
DAV:   4    -0.902489999018E+03    0.22028E-06   -0.77207E-07   600   0.484E-03
   1 F= -.90249000E+03 E0= -.90249000E+03  d E =-.445704E-15  mag=     2.0000

  free  energy   TOTEN  =      -902.48999902 eV
  energy  without entropy=     -902.48999902  energy(sigma->0) =     -902.48999902
```

It has 2 holes more than the nominal charges would give. It started from the neutral state's atoms. In 7 steps F fell by 0.15 eV, E0 ended at −902.4900 eV, and the largest force ended at 0.038 eV/Å. The cell's moment was held at 2.00 μB. The relaxation and the second sampling of k took 9 min of wall time on 60 CPU cores.

Its atoms are F 1 to 20, Se 21, Br 22 to 30, Rb 31 to 40, Ag 41 to 50 and Cs 51 to 60. These are the relaxed atoms nearest to the defect, and any others that moved far or hold much spin, with the moments that VASP found in their spheres.

| Atom | From the defect (Å) | Offset x, y, z (Å) | Moved (Å) | Moment (μB) |
|---|---|---|---|---|
| Se21 (the defect's) | 0.00 | 0.00 0.00 0.00 | 0.40 | 0.63 |
| Ag48 | 2.42 | −1.62 0.06 −1.80 | 0.57 | 0.21 |
| Ag42 | 2.43 | 1.60 0.06 −1.82 | 0.56 | 0.21 |
| Cs54 | 3.54 | 2.26 0.08 2.72 | 0.26 | 0.00 |
| Cs60 | 3.54 | −2.28 0.07 2.71 | 0.24 | 0.00 |
| Ag41 | 3.62 | −0.04 −3.00 2.03 | 0.23 | 0.04 |
| Br22 | 3.86 | 2.17 −3.12 0.68 | 0.10 | 0.03 |
| Ag43 | 3.90 | 0.00 3.28 2.11 | 0.08 | 0.02 |
| Br28 | 3.94 | −2.23 −3.18 0.66 | 0.06 | 0.03 |
| Br30 | 3.95 | −2.15 3.24 0.67 | 0.12 | 0.03 |
| Cs59 | 4.01 | −0.02 −3.33 −2.22 | 0.11 | 0.00 |
| Br24 | 4.01 | 2.17 3.29 0.69 | 0.06 | 0.03 |
| Br25 | 4.06 | 4.01 0.08 −0.61 | 0.38 | 0.07 |
| Br27 | 4.09 | −4.05 0.05 −0.60 | 0.37 | 0.07 |

These pairs are much closer than any of their kind in the perfect crystal: Ag–Ag at 3.22 Å.

VASP's levels round the last filled one were these, in eV.

```
 spin component 1
 k-point     1 :       0.2300    0.2700   -0.2500
  band No.  band energies     occupation
    235      -0.6653      1.00000
    236      -0.6123      1.00000
    237      -0.5571      1.00000
    238      -0.5279      1.00000
    239      -0.3729      1.00000
    240      -0.3349      1.00000
    241       3.2921      0.00000
    242       3.9660      0.00000
    243       4.0380      0.00000
    244       4.0969      0.00000
    245       4.2629      0.00000
    246       4.4952      0.00000
 spin component 2
 k-point     1 :       0.2300    0.2700   -0.2500
  band No.  band energies     occupation
    233      -0.6806      1.00000
    234      -0.6624      1.00000
    235      -0.5628      1.00000
    236      -0.4989      1.00000
    237      -0.3632      1.00000
    238      -0.3381      1.00000
    239      -0.0222      0.00000
    240       0.2450      0.00000
    241       3.3241      0.00000
    242       3.9991      0.00000
    243       4.0851      0.00000
    244       4.1700      0.00000
```

The mean potential at the atoms differs from the perfect cell's so that +0.029 eV is added to each, and the perfect cell's highest filled level, −0.271 eV, is taken away. The shares are from VASP's projections on the atoms.

| Spin | Band | Level (eV) | Filling | Atoms spanned | Largest shares |
|---|---|---|---|---|---|
| up | 240 | −0.03 | 1.00 | 9.2 | Ag49 21%, Ag43 16%, Ag45 12% |
| up | 241 | 3.59 | 0.00 | 33 | Ag50 5%, Ag41 5%, Ag45 5% |
| down | 238 | −0.04 | 1.00 | 8.7 | Ag49 21%, Ag43 18%, Ag45 11% |
| down | 239 | 0.28 | 0.00 | 6.8 | Se21 24%, Ag42 19%, Ag48 19% |
| down | 240 | 0.55 | 0.00 | 3.6 | Se21 49%, Ag42 12%, Ag48 12% |

VASP's potentials at the atoms were these, in eV.

```
       1 -81.5372       2 -81.6216       3 -81.8314       4 -81.8697       5 -81.5740
       6 -81.6353       7 -81.5543       8 -81.5313       9 -81.5899      10 -81.5157
      11 -81.5442      12 -81.5739      13 -81.6546      14 -81.6085      15 -81.8195
      16 -81.8748      17 -81.6045      18 -81.6606      19 -81.5773      20 -81.5870
      21 -62.6123      22 -69.5373      23 -69.5123      24 -69.5467      25 -69.5720
      26 -69.4653      27 -69.5493      28 -69.5654      29 -69.5051      30 -69.5166
      31 -15.8254      32 -15.8348      33 -15.6709      34 -15.6986      35 -15.7254
      36 -15.7480      37 -15.7315      38 -15.7833      39 -15.7287      40 -15.7932
      41 -81.7006      42 -82.9439      43 -81.6009      44 -81.6968      45 -81.6077
      46 -81.7035      47 -81.6777      48 -82.9288      49 -81.5580      50 -81.6034
      51 -55.1670      52 -55.1359      53 -55.0958      54 -55.1732      55 -55.1104
      56 -55.1763      57 -55.0762      58 -55.1848      59 -55.1469      60 -55.1479
```

The point-charge model gives +0.261 eV for the images. Beyond 5.45 Å the 38 far atoms' potentials differ from the model's by +0.037 V, with a scatter of 0.060 V. So E_corr = 0.261 − (+1)(0.037) = +0.223 eV.

E_defect − E_perfect = −902.4900 − (−903.0530) = 0.563 eV.

With the second sampling of k the same atoms gave this.

```
   1 F= -.90254743E+03 E0= -.90254743E+03  d E =-.712972E-21  mag=     2.0000
```

There the difference is −902.5474 − (−903.0437) = 0.496 eV. The error bar is √(0.067² + 0.060² + 0.001²), which is rounded to 0.09 eV.

Against the pure elements, with E_F = 0, E_f = 0.563 + (0.223) + (−13.063) − (−14.159) + (+1)(−0.726) = 1.16 ± 0.09 eV. It becomes 1.16 + (−0.58) − (0.00) = 0.58 eV when F-rich and 1.16 + (−0.82) − (−0.33) = 0.67 eV when F-poor.

##### Charge +1, another start

VASP printed this energy after each step of the relaxation, in eV, and then these last iterations.

```
   1 F= -.90201602E+03 E0= -.90200491E+03  d E =-.222218E-01
   1 F= -.90210010E+03 E0= -.90208889E+03  d E =-.902100E+03
   2 F= -.90211634E+03 E0= -.90210517E+03  d E =-.902116E+03
   3 F= -.90213193E+03 E0= -.90212090E+03  d E =-.902132E+03
   4 F= -.90214319E+03 E0= -.90213255E+03  d E =-.902143E+03
   5 F= -.90215530E+03 E0= -.90214571E+03  d E =-.902155E+03
   6 F= -.90217572E+03 E0= -.90216929E+03  d E =-.902176E+03
   7 F= -.90211816E+03 E0= -.90211579E+03  d E =-.902118E+03
   8 F= -.90220052E+03 E0= -.90219580E+03  d E =-.902201E+03
   9 F= -.90223072E+03 E0= -.90222825E+03  d E =-.902231E+03
  10 F= -.90210207E+03 E0= -.90210170E+03  d E =-.902102E+03
  11 F= -.90224721E+03 E0= -.90224538E+03  d E =-.902247E+03
  12 F= -.90225505E+03 E0= -.90225348E+03  d E =-.902255E+03
  13 F= -.90225852E+03 E0= -.90225712E+03  d E =-.902259E+03
  14 F= -.90226152E+03 E0= -.90226029E+03  d E =-.902262E+03
  15 F= -.90226254E+03 E0= -.90226166E+03  d E =-.902263E+03
  16 F= -.90226427E+03 E0= -.90226343E+03  d E =-.902264E+03
  17 F= -.90226494E+03 E0= -.90226403E+03  d E =-.902265E+03
  18 F= -.90226397E+03 E0= -.90226297E+03  d E =-.902264E+03
   1 F= -.90226557E+03 E0= -.90226462E+03  d E =-.189349E-02

       N       E                     dE             d eps       ncg     rms          rms(c)
...
DAV:   5    -0.902267577318E+03   -0.50871E-03   -0.60914E-02   536   0.538E-01    0.384E-01
DAV:   6    -0.902266530123E+03    0.10472E-02   -0.76406E-03   528   0.244E-01    0.205E-01
DAV:   7    -0.902266012325E+03    0.51780E-03   -0.35845E-03   488   0.160E-01    0.116E-01
DAV:   8    -0.902265772143E+03    0.24018E-03   -0.42900E-04   336   0.878E-02    0.752E-02
DAV:   9    -0.902265616249E+03    0.15589E-03   -0.13410E-03   488   0.146E-01    0.615E-02
DAV:  10    -0.902265570625E+03    0.45625E-04   -0.50082E-04   392   0.678E-02
   1 F= -.90226557E+03 E0= -.90226462E+03  d E =-.189349E-02

  free  energy   TOTEN  =      -902.26557062 eV
  energy  without entropy=     -902.26367713  energy(sigma->0) =     -902.26462388
```

It has 2 holes more than the nominal charges would give. It started from the neutral state's atoms. In 20 steps F fell by 0.25 eV, E0 ended at −902.2646 eV, and the largest force ended at 0.048 eV/Å. Its electrons are even in number, and this run had no unpaired spins. The relaxation and the second sampling of k took 32 min of wall time on 16 CPU cores.

Its atoms are F 1 to 20, Se 21, Br 22 to 30, Rb 31 to 40, Ag 41 to 50 and Cs 51 to 60. These are the relaxed atoms nearest to the defect, and any others that moved far.

| Atom | From the defect (Å) | Offset x, y, z (Å) | Moved (Å) |
|---|---|---|---|
| Se21 (the defect's) | 0.00 | 0.00 0.00 0.00 | 0.77 |
| Ag48 | 2.48 | −1.56 0.41 −1.88 | 0.63 |
| Ag42 | 2.48 | 1.53 0.41 −1.91 | 0.65 |
| Ag41 | 2.71 | −0.01 −2.23 1.54 | 0.66 |
| Cs60 | 3.49 | −2.31 0.62 2.54 | 0.26 |
| Cs54 | 3.50 | 2.33 0.64 2.54 | 0.27 |
| Br22 | 3.65 | 2.29 −2.79 0.53 | 0.13 |
| Br28 | 3.70 | −2.28 −2.88 0.49 | 0.17 |
| F6 | 3.71 | 0.02 −1.07 3.55 | 0.13 |
| Cs59 | 3.81 | −0.01 −2.91 −2.45 | 0.19 |
| Br25 | 4.16 | 4.05 0.58 −0.76 | 0.37 |
| Br27 | 4.19 | −4.09 0.52 −0.73 | 0.31 |
| F15 | 4.29 | −2.01 −1.00 −3.65 | 0.18 |
| F3 | 4.31 | 2.00 −1.00 −3.68 | 0.19 |
| F16 | 4.48 | −1.96 2.03 −3.48 | 0.30 |
| Rb31 | 4.98 | −0.02 0.64 −4.93 | 0.33 |
| F1 | 5.08 | 0.00 −4.02 3.11 | 0.64 |

These pairs are much closer than any of their kind in the perfect crystal: Ag–Ag at 3.10 Å.

VASP's levels round the last filled one were these, in eV.

```
 k-point     1 :       0.2300    0.2700   -0.2500
  band No.  band energies     occupation
    234      -0.6216      2.00000
    235      -0.6000      2.00000
    236      -0.5507      2.00000
    237      -0.4692      2.00000
    238      -0.3886      2.00000
    239      -0.0919      1.97400
    240      -0.0289      0.02600
    241       3.2769      0.00000
    242       3.9267      0.00000
    243       4.0238      0.00000
    244       4.1479      0.00000
    245       4.3394      0.00000
```

The mean potential at the atoms differs from the perfect cell's so that +0.046 eV is added to each, and the perfect cell's highest filled level, −0.271 eV, is taken away. The shares are from VASP's projections on the atoms.

| Band | Level (eV) | Filling | Atoms spanned | Largest shares |
|---|---|---|---|---|
| 239 | 0.22 | 0.99 | 7.3 | Se21 25%, Ag48 17%, Ag42 17% |
| 240 | 0.29 | 0.01 | 7.9 | Se21 26%, Ag41 16%, Ag42 10% |

VASP's potentials at the atoms were these, in eV.

```
       1 -81.6517       2 -81.6882       3 -81.6875       4 -81.7984       5 -81.5345
       6 -81.6513       7 -81.5368       8 -81.4921       9 -81.6256      10 -81.5304
      11 -81.4812      12 -81.5128      13 -81.6743      14 -81.6951      15 -81.6718
      16 -81.8038      17 -81.6379      18 -81.7657      19 -81.5850      20 -81.5796
      21 -62.1389      22 -69.7925      23 -69.5144      24 -69.5798      25 -69.3422
      26 -69.5928      27 -69.3057      28 -69.8424      29 -69.4635      30 -69.5348
      31 -16.0182      32 -15.9733      33 -15.6697      34 -15.7237      35 -15.7078
      36 -15.7237      37 -15.7521      38 -15.9272      39 -15.7575      40 -15.7816
      41 -82.8662      42 -82.4807      43 -81.6375      44 -81.6080      45 -81.8384
      46 -81.5878      47 -81.8513      48 -82.4478      49 -81.6610      50 -81.5964
      51 -55.0879      52 -55.1461      53 -55.1135      54 -55.1443      55 -55.1289
      56 -55.1987      57 -55.0960      58 -55.1977      59 -55.0982      60 -55.1102
```

The point-charge model gives +0.261 eV for the images. Beyond 5.45 Å the 37 far atoms' potentials differ from the model's by +0.066 V, with a scatter of 0.094 V. So E_corr = 0.261 − (+1)(0.066) = +0.195 eV.

E_defect − E_perfect = −902.2646 − (−903.0530) = 0.788 eV.

With the second sampling of k the same atoms gave this.

```
   1 F= -.90226246E+03 E0= -.90225248E+03  d E =-.199481E-01
```

There the difference is −902.2525 − (−903.0437) = 0.791 eV. The error bar is √(0.003² + 0.094² + 0.003²), which is rounded to 0.10 eV.

Against the pure elements, with E_F = 0, E_f = 0.788 + (0.195) + (−13.063) − (−14.159) + (+1)(−0.726) = 1.35 ± 0.10 eV. It becomes 1.35 + (−0.58) − (0.00) = 0.78 eV when F-rich and 1.35 + (−0.82) − (−0.33) = 0.87 eV when F-poor. The first start shown for this charge has a formation energy lower by 0.197 eV, and that one counts.

##### Charge 0

VASP printed this energy after each step of the relaxation, in eV, and then these last iterations.

```
   1 F= -.90226879E+03 E0= -.90226879E+03  d E =-.497566E-17  mag=     1.0000
   1 F= -.90240532E+03 E0= -.90240532E+03  d E =-.902405E+03  mag=     1.0000
   2 F= -.90242885E+03 E0= -.90242885E+03  d E =-.902429E+03  mag=     1.0000
   3 F= -.90243874E+03 E0= -.90243874E+03  d E =-.902439E+03  mag=     1.0000
   4 F= -.90244217E+03 E0= -.90244217E+03  d E =-.902442E+03  mag=     1.0000
   5 F= -.90244443E+03 E0= -.90244443E+03  d E =-.902444E+03  mag=     1.0000
   6 F= -.90244559E+03 E0= -.90244559E+03  d E =-.902446E+03  mag=     1.0000
   1 F= -.90244578E+03 E0= -.90244578E+03  d E =-.797880E-24  mag=     1.0000

       N       E                     dE             d eps       ncg     rms          rms(c)
DAV:   1    -0.902445782936E+03   -0.90245E+03   -0.45247E-05   600   0.167E-02    0.899E-03
DAV:   2    -0.902445782688E+03    0.24730E-06   -0.51508E-06   600   0.551E-03    0.613E-03
DAV:   3    -0.902445782701E+03   -0.12747E-07   -0.76890E-07   600   0.276E-03    0.534E-03
DAV:   4    -0.902445782329E+03    0.37186E-06   -0.11215E-06   600   0.657E-03
   1 F= -.90244578E+03 E0= -.90244578E+03  d E =-.797880E-24  mag=     1.0000

  free  energy   TOTEN  =      -902.44578233 eV
  energy  without entropy=     -902.44578233  energy(sigma->0) =     -902.44578233
```

It has 1 hole more than the nominal charges would give. It started from PET-MAD's structure, with the bonds round one or two ions bent to hold the extra charge, slightly shaken. In 8 steps F fell by 0.18 eV, E0 ended at −902.4458 eV, and the largest force ended at 0.049 eV/Å. The cell's moment is 1.00 μB. The relaxation and the second sampling of k took 12 min of wall time on 60 CPU cores.

Its atoms are F 1 to 20, Se 21, Br 22 to 30, Rb 31 to 40, Ag 41 to 50 and Cs 51 to 60. These are the relaxed atoms nearest to the defect, and any others that moved far or hold much spin, with the moments that VASP found in their spheres.

| Atom | From the defect (Å) | Offset x, y, z (Å) | Moved (Å) | Moment (μB) |
|---|---|---|---|---|
| Se21 (the defect's) | 0.00 | 0.00 0.00 0.00 | 0.26 | 0.44 |
| Ag42 | 2.45 | 1.79 0.02 −1.68 | 0.37 | 0.08 |
| Ag48 | 2.45 | −1.81 0.02 −1.65 | 0.38 | 0.08 |
| Cs54 | 3.52 | 2.24 0.02 2.72 | 0.12 | 0.00 |
| Cs60 | 3.53 | −2.26 0.02 2.71 | 0.10 | 0.00 |
| Ag41 | 3.83 | −0.02 −3.13 2.20 | 0.14 | 0.01 |
| Cs59 | 3.90 | −0.02 −3.30 −2.07 | 0.03 | 0.00 |
| Cs51 | 3.93 | 0.00 3.34 −2.07 | 0.04 | 0.00 |
| Ag43 | 3.93 | −0.01 3.24 2.23 | 0.07 | 0.01 |
| Br22 | 4.01 | 2.17 −3.26 0.83 | 0.02 | 0.01 |
| Br28 | 4.03 | −2.20 −3.28 0.82 | 0.01 | 0.01 |
| Br24 | 4.04 | 2.16 3.31 0.83 | 0.01 | 0.01 |
| Br30 | 4.04 | −2.18 3.30 0.82 | 0.01 | 0.01 |
| Br25 | 4.23 | 4.21 0.02 −0.38 | 0.17 | 0.00 |

These pairs are much closer than any of their kind in the perfect crystal: Ag–Ag at 3.60 Å.

VASP's levels round the last filled one were these, in eV.

```
 spin component 1
 k-point     1 :       0.2300    0.2700   -0.2500
  band No.  band energies     occupation
    235      -0.4950      1.00000
    236      -0.4736      1.00000
    237      -0.3861      1.00000
    238      -0.3526      1.00000
    239      -0.2852      1.00000
    240       0.0554      1.00000
    241       3.3252      0.00000
    242       4.0086      0.00000
    243       4.0838      0.00000
    244       4.2523      0.00000
    245       4.3610      0.00000
    246       4.5161      0.00000
 spin component 2
 k-point     1 :       0.2300    0.2700   -0.2500
  band No.  band energies     occupation
    234      -0.5702      1.00000
    235      -0.4558      1.00000
    236      -0.3783      1.00000
    237      -0.3477      1.00000
    238      -0.2265      1.00000
    239       0.1494      1.00000
    240       0.7295      0.00000
    241       3.3336      0.00000
    242       4.0190      0.00000
    243       4.0896      0.00000
    244       4.2762      0.00000
    245       4.3890      0.00000
```

The mean potential at the atoms differs from the perfect cell's so that +0.013 eV is added to each, and the perfect cell's highest filled level, −0.271 eV, is taken away. The shares are from VASP's projections on the atoms.

| Spin | Band | Level (eV) | Filling | Atoms spanned | Largest shares |
|---|---|---|---|---|---|
| up | 240 | 0.34 | 1.00 | 6.2 | Ag42 22%, Se21 22%, Ag48 22% |
| up | 241 | 3.61 | 0.00 | 33 | Ag45 6%, Ag47 5%, Ag49 5% |
| down | 239 | 0.43 | 1.00 | 5.8 | Ag42 23%, Se21 23%, Ag48 23% |
| down | 240 | 1.01 | 0.00 | 2.9 | Se21 55%, Ag42 14%, Ag48 14% |

E_defect − E_perfect = −902.4458 − (−903.0530) = 0.607 eV.

With the second sampling of k the same atoms gave this.

```
   1 F= -.90243239E+03 E0= -.90243239E+03  d E =-.368770E-14  mag=     1.0000
```

There the difference is −902.4324 − (−903.0437) = 0.611 eV. The error bar is √(0.004² + 0.001²), which is rounded to 0.01 eV.

Against the pure elements, with E_F = 0, E_f = 0.607 + (−13.063) − (−14.159) = 1.70 ± 0.01 eV. It becomes 1.70 + (−0.58) − (0.00) = 1.12 eV when F-rich and 1.70 + (−0.82) − (−0.33) = 1.21 eV when F-poor.

##### Charge −1

VASP printed this energy after each step of the relaxation, in eV, and then these last iterations.

```
   1 F= -.90118719E+03 E0= -.90118719E+03  d E =-.250593E-21
   1 F= -.90149521E+03 E0= -.90149521E+03  d E =-.901495E+03
   2 F= -.90155559E+03 E0= -.90155559E+03  d E =-.901556E+03
   3 F= -.90158632E+03 E0= -.90158632E+03  d E =-.901586E+03
   4 F= -.90159793E+03 E0= -.90159793E+03  d E =-.901598E+03
   5 F= -.90160362E+03 E0= -.90160362E+03  d E =-.901604E+03
   6 F= -.90160988E+03 E0= -.90160988E+03  d E =-.901610E+03
   7 F= -.90161472E+03 E0= -.90161472E+03  d E =-.901615E+03
   8 F= -.90161926E+03 E0= -.90161926E+03  d E =-.901619E+03
   9 F= -.90162518E+03 E0= -.90162518E+03  d E =-.901625E+03
  10 F= -.90165026E+03 E0= -.90165026E+03  d E =-.901650E+03
  11 F= -.90168509E+03 E0= -.90168509E+03  d E =-.901685E+03
  12 F= -.90164791E+03 E0= -.90164791E+03  d E =-.901648E+03
  13 F= -.90176749E+03 E0= -.90176749E+03  d E =-.901767E+03
  14 F= -.90184927E+03 E0= -.90184927E+03  d E =-.901849E+03
  15 F= -.90190504E+03 E0= -.90190504E+03  d E =-.901905E+03
  16 F= -.90192484E+03 E0= -.90192484E+03  d E =-.901925E+03
  17 F= -.90199759E+03 E0= -.90199759E+03  d E =-.901998E+03
  18 F= -.90201811E+03 E0= -.90201811E+03  d E =-.902018E+03
  19 F= -.90204384E+03 E0= -.90204384E+03  d E =-.902044E+03
  20 F= -.90206641E+03 E0= -.90206641E+03  d E =-.902066E+03
  21 F= -.90207639E+03 E0= -.90207639E+03  d E =-.902076E+03
  22 F= -.90208859E+03 E0= -.90208859E+03  d E =-.902089E+03
  23 F= -.90209579E+03 E0= -.90209579E+03  d E =-.902096E+03
  24 F= -.90209854E+03 E0= -.90209854E+03  d E =-.902099E+03
   1 F= -.90210008E+03 E0= -.90210008E+03  d E =-.235739E-15

       N       E                     dE             d eps       ncg     rms          rms(c)
...
DAV:   4    -0.902101403831E+03   -0.91839E-03   -0.11217E-01   536   0.819E-01    0.377E-01
DAV:   5    -0.902100989487E+03    0.41434E-03   -0.99714E-03   528   0.252E-01    0.260E-01
DAV:   6    -0.902100487625E+03    0.50186E-03   -0.51025E-03   520   0.227E-01    0.118E-01
DAV:   7    -0.902100211480E+03    0.27615E-03   -0.77659E-04   520   0.963E-02    0.800E-02
DAV:   8    -0.902100074190E+03    0.13729E-03   -0.13897E-03   560   0.143E-01    0.398E-02
DAV:   9    -0.902100081707E+03   -0.75167E-05   -0.37886E-04   376   0.526E-02
   1 F= -.90210008E+03 E0= -.90210008E+03  d E =-.235739E-15

  free  energy   TOTEN  =      -902.10008171 eV
  energy  without entropy=     -902.10008171  energy(sigma->0) =     -902.10008171
```

At this charge every ion could keep its nominal one. It started from the perfect crystal's positions, slightly shaken. In 26 steps F fell by 0.91 eV, E0 ended at −902.1001 eV, and the largest force ended at 0.027 eV/Å. Its electrons are even in number, and this run had no unpaired spins. The relaxation and the second sampling of k took 24 min of wall time on 16 CPU cores.

Its atoms are F 1 to 20, Se 21, Br 22 to 30, Rb 31 to 40, Ag 41 to 50 and Cs 51 to 60. These are the relaxed atoms nearest to the defect, and any others that moved far.

| Atom | From the defect (Å) | Offset x, y, z (Å) | Moved (Å) |
|---|---|---|---|
| Se21 (the defect's) | 0.00 | 0.00 0.00 0.00 | 0.24 |
| Ag48 | 2.50 | −1.98 0.07 −1.52 | 0.23 |
| Ag42 | 2.50 | 1.96 0.02 −1.55 | 0.23 |
| Ag43 | 2.60 | −0.01 2.12 1.50 | 1.42 |
| Ag41 | 2.61 | 0.00 −2.11 1.54 | 1.34 |
| Cs60 | 3.64 | −2.44 0.02 2.70 | 0.27 |
| Cs54 | 3.65 | 2.41 0.04 2.73 | 0.25 |
| Cs59 | 3.83 | 0.03 −3.24 −2.05 | 0.03 |
| Cs51 | 3.90 | 0.00 3.31 −2.05 | 0.02 |
| F6 | 4.15 | −0.01 −1.59 3.83 | 0.15 |
| F5 | 4.15 | −0.01 1.65 3.81 | 0.17 |
| Br28 | 4.22 | −2.17 −3.51 0.90 | 0.27 |
| Br22 | 4.23 | 2.20 −3.49 0.94 | 0.26 |
| F15 | 4.25 | −2.22 −1.56 −3.27 | 0.10 |

VASP's levels round the last filled one were these, in eV.

```
 k-point     1 :       0.2300    0.2700   -0.2500
  band No.  band energies     occupation
    235      -0.5429      2.00000
    236      -0.4658      2.00000
    237      -0.3817      2.00000
    238       0.0741      2.00000
    239       0.3083      2.00000
    240       0.3901      2.00000
    241       3.2540      0.00000
    242       4.0010      0.00000
    243       4.0421      0.00000
    244       4.2051      0.00000
    245       4.3298      0.00000
    246       4.5064      0.00000
```

The mean potential at the atoms differs from the perfect cell's so that +0.005 eV is added to each, and the perfect cell's highest filled level, −0.271 eV, is taken away. The shares are from VASP's projections on the atoms.

| Band | Level (eV) | Filling | Atoms spanned | Largest shares |
|---|---|---|---|---|
| 238 | 0.35 | 1.00 | 6.8 | Se21 24%, Ag48 17%, Ag42 16% |
| 239 | 0.58 | 1.00 | 6.4 | Se21 23%, Ag42 21%, Ag48 21% |
| 240 | 0.67 | 1.00 | 6.6 | Se21 26%, Ag41 18%, Ag43 18% |
| 241 | 3.53 | 0.00 | 32.3 | Ag41 5%, Ag45 5%, Ag49 5% |

VASP's potentials at the atoms were these, in eV.

```
       1 -80.8977       2 -81.6844       3 -81.5848       4 -81.5662       5 -81.6209
       6 -81.6473       7 -81.7177       8 -81.7113       9 -81.6646      10 -80.8854
      11 -81.6554      12 -81.7133      13 -81.7373      14 -81.8305      15 -81.6126
      16 -81.5984      17 -81.8459      18 -81.7383      19 -81.7811      20 -81.7701
      21 -60.8301      22 -69.3806      23 -69.5431      24 -69.4208      25 -69.4764
      26 -69.6358      27 -69.4583      28 -69.4262      29 -69.5407      30 -69.3768
      31 -15.6886      32 -15.8270      33 -15.9001      34 -15.7771      35 -15.6716
      36 -15.8505      37 -15.8739      38 -15.7877      39 -15.9304      40 -15.8097
      41 -81.6972      42 -81.5699      43 -81.6953      44 -81.7019      45 -81.7408
      46 -81.6669      47 -81.7148      48 -81.5357      49 -81.7256      50 -81.7254
      51 -55.2848      52 -55.0597      53 -55.2672      54 -55.3364      55 -55.2852
      56 -55.2216      57 -55.3180      58 -55.2280      59 -55.3015      60 -55.3472
```

The point-charge model gives +0.261 eV for the images. Beyond 5.45 Å the 38 far atoms' potentials differ from the model's by −0.073 V, with a scatter of 0.203 V. So E_corr = 0.261 − (−1)(−0.073) = +0.188 eV.

E_defect − E_perfect = −902.1001 − (−903.0530) = 0.953 eV.

With the second sampling of k the same atoms gave this.

```
   1 F= -.90209471E+03 E0= -.90209471E+03  d E =-.621859E-12
```

There the difference is −902.0947 − (−903.0437) = 0.949 eV. The error bar is √(0.004² + 0.203² + 0.001²), which is rounded to 0.20 eV.

Against the pure elements, with E_F = 0, E_f = 0.953 + (0.188) + (−13.063) − (−14.159) + (−1)(−0.726) = 2.96 ± 0.20 eV. It becomes 2.96 + (−0.58) − (0.00) = 2.38 eV when F-rich and 2.96 + (−0.82) − (−0.33) = 2.47 eV when F-poor.

##### Its transition levels

Its lowest states cross where E_F = (1.70 − (1.16))/1 = 0.55 eV, from +1 to 0 and E_F = (2.96 − (1.70))/1 = 1.26 eV, from 0 to −1.

#### The Sr-on-Ag substitute, on site Ag1

##### Charge +1

VASP printed this energy after each step of the relaxation, in eV, and then these last iterations.

```
   1 F= -.90159271E+03 E0= -.90159271E+03  d E =-.394032E-18
   1 F= -.90236342E+03 E0= -.90236342E+03  d E =-.902363E+03
   2 F= -.90250872E+03 E0= -.90250872E+03  d E =-.902509E+03
   3 F= -.90257206E+03 E0= -.90257206E+03  d E =-.902572E+03
   4 F= -.90259534E+03 E0= -.90259534E+03  d E =-.902595E+03
   5 F= -.90260957E+03 E0= -.90260957E+03  d E =-.902610E+03
   6 F= -.90261528E+03 E0= -.90261528E+03  d E =-.902615E+03
   1 F= -.90261689E+03 E0= -.90261689E+03  d E =-.574362E-11

       N       E                     dE             d eps       ncg     rms          rms(c)
...
DAV:   6    -0.902618500065E+03    0.12394E-02   -0.20332E-02   536   0.433E-01    0.233E-01
DAV:   7    -0.902617763373E+03    0.73669E-03   -0.24790E-03   544   0.166E-01    0.172E-01
DAV:   8    -0.902617260988E+03    0.50239E-03   -0.10478E-02   608   0.377E-01    0.121E-01
DAV:   9    -0.902617182307E+03    0.78681E-04   -0.17917E-03   536   0.109E-01    0.126E-01
DAV:  10    -0.902616926942E+03    0.25537E-03   -0.10824E-03   448   0.102E-01    0.431E-02
DAV:  11    -0.902616891313E+03    0.35629E-04   -0.46064E-04   408   0.582E-02
   1 F= -.90261689E+03 E0= -.90261689E+03  d E =-.574362E-11

  free  energy   TOTEN  =      -902.61689131 eV
  energy  without entropy=     -902.61689131  energy(sigma->0) =     -902.61689131
```

At this charge every ion could keep its nominal one. It started from the perfect crystal's positions, slightly shaken. In 8 steps F fell by 1.02 eV, E0 ended at −902.6169 eV, and the largest force ended at 0.026 eV/Å. Its electrons are even in number, and this run had no unpaired spins. The relaxation and the second sampling of k took 12 min of wall time on 16 CPU cores.

Its atoms are F 1 to 20, Br 21 to 30, Rb 31 to 40, Sr 41, Ag 42 to 50 and Cs 51 to 60. These are the relaxed atoms nearest to the defect, and any others that moved far.

| Atom | From the defect (Å) | Offset x, y, z (Å) | Moved (Å) |
|---|---|---|---|
| Sr41 (the defect's) | 0.00 | 0.00 0.00 0.00 | 0.22 |
| F1 | 2.30 | −0.03 −1.54 1.71 | 0.23 |
| F6 | 2.31 | −0.01 1.54 1.72 | 0.23 |
| Br28 | 2.85 | −2.46 0.03 −1.43 | 0.38 |
| Br22 | 2.86 | 2.48 0.07 −1.41 | 0.38 |
| Br29 | 3.57 | 0.02 −2.92 −2.06 | 0.41 |
| Br21 | 3.63 | 0.01 2.99 −2.07 | 0.37 |
| Rb32 | 3.70 | 2.20 −0.02 2.97 | 0.09 |
| Rb38 | 3.75 | −2.22 0.03 3.02 | 0.15 |
| Cs58 | 4.16 | −2.31 −3.41 0.61 | 0.19 |
| Cs60 | 4.16 | −2.30 3.41 0.62 | 0.17 |
| Cs52 | 4.16 | 2.31 −3.40 0.66 | 0.19 |
| Cs54 | 4.17 | 2.29 3.42 0.65 | 0.17 |
| Cs59 | 4.26 | 0.02 0.03 −4.26 | 0.19 |

VASP's levels round the last filled one were these, in eV.

```
 k-point     1 :       0.2300    0.2700   -0.2500
  band No.  band energies     occupation
    234      -0.6066      2.00000
    235      -0.5429      2.00000
    236      -0.5086      2.00000
    237      -0.3010      2.00000
    238      -0.2665      2.00000
    239      -0.1977      2.00000
    240       3.3247      0.00000
    241       4.0071      0.00000
    242       4.0508      0.00000
    243       4.1942      0.00000
    244       4.3191      0.00000
    245       4.5021      0.00000
```

The mean potential at the atoms differs from the perfect cell's so that −0.023 eV is added to each, and the perfect cell's highest filled level, −0.271 eV, is taken away. The shares are from VASP's projections on the atoms.

| Band | Level (eV) | Filling | Atoms spanned | Largest shares |
|---|---|---|---|---|
| 239 | 0.05 | 1.00 | 13.8 | Ag44 15%, Ag48 10%, Ag50 9% |
| 240 | 3.57 | 0.00 | 32.4 | Ag42 6%, Ag50 6%, Ag48 6% |

VASP's potentials at the atoms were these, in eV.

```
       1 -82.3944       2 -81.6011       3 -81.5312       4 -81.6396       5 -81.5865
       6 -82.3588       7 -81.5909       8 -81.5260       9 -81.7765      10 -81.5867
      11 -81.5711      12 -81.5028      13 -81.7751      14 -81.7383      15 -81.5453
      16 -81.6273      17 -81.6101      18 -81.7558      19 -81.6260      20 -81.5553
      21 -69.6505      22 -69.4228      23 -69.3027      24 -69.3759      25 -69.2303
      26 -69.3853      27 -69.2815      28 -69.4276      29 -69.6672      30 -69.4326
      31 -15.7863      32 -16.0734      33 -15.7976      34 -15.7511      35 -15.6845
      36 -15.7342      37 -15.6953      38 -16.0749      39 -15.6582      40 -15.7344
      41 -44.1962      42 -81.4974      43 -81.5262      44 -81.4260      45 -81.6551
      46 -81.4862      47 -81.6311      48 -81.4978      49 -81.5094      50 -81.5004
      51 -55.0866      52 -55.2440      53 -55.0068      54 -55.2756      55 -55.0481
      56 -55.1529      57 -55.1021      58 -55.2782      59 -55.1012      60 -55.2227
```

The point-charge model gives +0.261 eV for the images. Beyond 5.45 Å the 32 far atoms' potentials differ from the model's by −0.020 V, with a scatter of 0.060 V. So E_corr = 0.261 − (+1)(−0.020) = +0.281 eV.

E_defect − E_perfect = −902.6169 − (−903.0530) = 0.436 eV.

With the second sampling of k the same atoms gave this.

```
   1 F= -.90260580E+03 E0= -.90260580E+03  d E =-.758615E-27
```

There the difference is −902.6058 − (−903.0437) = 0.438 eV. The error bar is √(0.002² + 0.060² + 0.001²), which is rounded to 0.06 eV.

Against the pure elements, with E_F = 0, E_f = 0.436 + (0.281) + (−21.035) − (−14.833) + (+1)(−0.726) = −6.21 ± 0.06 eV. It becomes −6.21 + (−0.26) − (−8.32) = 1.85 eV when F-rich and −6.21 + (−0.02) − (−7.84) = 1.61 eV when F-poor.

##### Charge 0

VASP printed this energy after each step of the relaxation, in eV, and then these last iterations.

```
   1 F= -.89908821E+03 E0= -.89908786E+03  d E =-.694605E-03  mag=     0.9823
   1 F= -.89923140E+03 E0= -.89923106E+03  d E =-.899231E+03  mag=     0.9824
   2 F= -.89930268E+03 E0= -.89930236E+03  d E =-.899303E+03  mag=     0.9834
   3 F= -.89932637E+03 E0= -.89932609E+03  d E =-.899326E+03  mag=     0.9860
   4 F= -.89933992E+03 E0= -.89933967E+03  d E =-.899340E+03  mag=     0.9874
   5 F= -.89934754E+03 E0= -.89934739E+03  d E =-.899348E+03  mag=     0.9925
   6 F= -.89935155E+03 E0= -.89935138E+03  d E =-.899352E+03  mag=     0.9920
   7 F= -.89935332E+03 E0= -.89935316E+03  d E =-.899353E+03  mag=     0.9925
   8 F= -.89935496E+03 E0= -.89935483E+03  d E =-.899355E+03  mag=     0.9939
   9 F= -.89935657E+03 E0= -.89935646E+03  d E =-.899357E+03  mag=     0.9953
  10 F= -.89935900E+03 E0= -.89935893E+03  d E =-.899359E+03  mag=     0.9969
  11 F= -.89936599E+03 E0= -.89936599E+03  d E =-.899366E+03  mag=     1.0000
  12 F= -.89938462E+03 E0= -.89938462E+03  d E =-.899385E+03  mag=     1.0000
  13 F= -.89931932E+03 E0= -.89931932E+03  d E =-.899319E+03  mag=     1.0000
  14 F= -.89941038E+03 E0= -.89941038E+03  d E =-.899410E+03  mag=     1.0000
  15 F= -.89942594E+03 E0= -.89942594E+03  d E =-.899426E+03  mag=     1.0000
  16 F= -.89948523E+03 E0= -.89948523E+03  d E =-.899485E+03  mag=     1.0000
  17 F= -.89952544E+03 E0= -.89952544E+03  d E =-.899525E+03  mag=     1.0000
  18 F= -.89954216E+03 E0= -.89954216E+03  d E =-.899542E+03  mag=     1.0000
  19 F= -.89958849E+03 E0= -.89958849E+03  d E =-.899588E+03  mag=     1.0000
  20 F= -.89960014E+03 E0= -.89960014E+03  d E =-.899600E+03  mag=     1.0000
  21 F= -.89960974E+03 E0= -.89960974E+03  d E =-.899610E+03  mag=     1.0000
  22 F= -.89961369E+03 E0= -.89961369E+03  d E =-.899614E+03  mag=     1.0000
  23 F= -.89961625E+03 E0= -.89961625E+03  d E =-.899616E+03  mag=     1.0000
  24 F= -.89961898E+03 E0= -.89961898E+03  d E =-.899619E+03  mag=     1.0000
   1 F= -.89962051E+03 E0= -.89962051E+03  d E =-.840381E-40  mag=     1.0000

       N       E                     dE             d eps       ncg     rms          rms(c)
DAV:   1    -0.899620507653E+03   -0.89962E+03   -0.25285E-04   780   0.326E-02    0.126E-02
DAV:   2    -0.899620507936E+03   -0.28276E-06   -0.14551E-05   600   0.847E-03    0.103E-02
DAV:   3    -0.899620508384E+03   -0.44803E-06   -0.37769E-06   600   0.375E-03    0.987E-03
DAV:   4    -0.899620507876E+03    0.50738E-06   -0.49630E-06   600   0.117E-02
   1 F= -.89962051E+03 E0= -.89962051E+03  d E =-.840381E-40  mag=     1.0000

  free  energy   TOTEN  =      -899.62050788 eV
  energy  without entropy=     -899.62050788  energy(sigma->0) =     -899.62050788
```

It has 1 electron more than the nominal charges would give. It started from PET-MAD's structure, with the bonds round one or two ions bent to hold the extra charge, slightly shaken. In 26 steps F fell by 0.53 eV, E0 ended at −899.6205 eV, and the largest force ended at 0.023 eV/Å. The cell's moment is 1.00 μB. The relaxation and the second sampling of k took 21 min of wall time on 60 CPU cores.

Its atoms are F 1 to 20, Br 21 to 30, Rb 31 to 40, Sr 41, Ag 42 to 50 and Cs 51 to 60. These are the relaxed atoms nearest to the defect, and any others that moved far or hold much spin, with the moments that VASP found in their spheres.

| Atom | From the defect (Å) | Offset x, y, z (Å) | Moved (Å) | Moment (μB) |
|---|---|---|---|---|
| Sr41 (the defect's) | 0.00 | 0.00 0.00 0.00 | 0.16 | 0.01 |
| F1 | 2.30 | 0.03 −1.69 1.55 | 0.27 | 0.00 |
| F6 | 2.32 | 0.05 1.38 1.87 | 0.13 | 0.00 |
| Br22 | 2.89 | 2.45 −0.50 −1.43 | 0.47 | 0.00 |
| Br28 | 2.90 | −2.42 −0.59 −1.48 | 0.59 | 0.00 |
| Br21 | 2.95 | 0.02 2.56 −1.48 | 1.10 | 0.09 |
| Rb38 | 3.63 | −2.18 −0.05 2.90 | 0.16 | 0.00 |
| Rb32 | 3.65 | 2.31 −0.09 2.83 | 0.10 | 0.00 |
| Cs60 | 4.13 | −2.31 3.33 0.79 | 0.38 | 0.00 |
| Br29 | 4.13 | 0.01 −3.39 −2.36 | 0.05 | 0.00 |
| Cs54 | 4.22 | 2.45 3.36 0.72 | 0.36 | 0.00 |
| Cs58 | 4.25 | −2.23 −3.59 0.43 | 0.24 | 0.00 |
| Cs59 | 4.27 | 0.03 −0.06 −4.27 | 0.09 | 0.01 |
| Ag47 | 4.29 | −4.29 0.02 0.19 | 0.16 | 0.00 |
| Ag48 | 5.20 | −1.37 3.28 −3.79 | 0.75 | 0.16 |
| Ag42 | 5.24 | 1.47 3.27 −3.82 | 0.77 | 0.16 |
| Br27 | 5.62 | −3.92 3.12 −2.54 | 0.41 | 0.00 |
| Br25 | 5.66 | 3.98 3.05 −2.61 | 0.50 | 0.00 |

These pairs are much closer than any of their kind in the perfect crystal: Ag–Ag at 2.84 Å.

VASP's levels round the last filled one were these, in eV.

```
 spin component 1
 k-point     1 :       0.2300    0.2700   -0.2500
  band No.  band energies     occupation
    235      -0.6167      1.00000
    236      -0.5177      1.00000
    237      -0.4508      1.00000
    238      -0.3677      1.00000
    239      -0.1838      1.00000
    240       2.4594      1.00000
    241       3.3740      0.00000
    242       3.8882      0.00000
    243       4.0771      0.00000
    244       4.1730      0.00000
    245       4.3714      0.00000
    246       4.5387      0.00000
 spin component 2
 k-point     1 :       0.2300    0.2700   -0.2500
  band No.  band energies     occupation
    234      -0.6605      1.00000
    235      -0.5857      1.00000
    236      -0.5116      1.00000
    237      -0.4298      1.00000
    238      -0.3394      1.00000
    239      -0.1147      1.00000
    240       3.0188      0.00000
    241       3.4883      0.00000
    242       3.8983      0.00000
    243       4.0891      0.00000
    244       4.1838      0.00000
    245       4.4014      0.00000
```

The mean potential at the atoms differs from the perfect cell's so that −0.025 eV is added to each, and the perfect cell's highest filled level, −0.271 eV, is taken away. The shares are from VASP's projections on the atoms.

| Spin | Band | Level (eV) | Filling | Atoms spanned | Largest shares |
|---|---|---|---|---|---|
| up | 240 | 2.71 | 1.00 | 5.4 | Ag42 28%, Ag48 28%, Br21 14% |
| up | 241 | 3.62 | 0.00 | 28 | Ag47 8%, Ag45 8%, Ag49 6% |
| down | 239 | 0.13 | 1.00 | 5 | Ag42 30%, Ag48 30%, Br21 10% |
| down | 240 | 3.27 | 0.00 | 9 | Ag48 22%, Ag42 21%, Br21 10% |

E_defect − E_perfect = −899.6205 − (−903.0530) = 3.433 eV.

With the second sampling of k the same atoms gave this.

```
   1 F= -.89959808E+03 E0= -.89959808E+03  d E =-.105336E-22  mag=     1.0000
```

There the difference is −899.5981 − (−903.0437) = 3.446 eV. The error bar is √(0.013² + 0.001²), which is rounded to 0.02 eV.

Against the pure elements, with E_F = 0, E_f = 3.433 + (−21.035) − (−14.833) = −2.77 ± 0.02 eV. It becomes −2.77 + (−0.26) − (−8.32) = 5.29 eV when F-rich and −2.77 + (−0.02) − (−7.84) = 5.05 eV when F-poor.

##### Charge −1

VASP printed this energy after each step of the relaxation, in eV, and then these last iterations.

```
   1 F= -.89658585E+03 E0= -.89658585E+03  d E =-.221459E-45
   1 F= -.89669186E+03 E0= -.89669186E+03  d E =-.896692E+03
   2 F= -.89678557E+03 E0= -.89678557E+03  d E =-.896786E+03
   3 F= -.89681658E+03 E0= -.89681658E+03  d E =-.896817E+03
   4 F= -.89684975E+03 E0= -.89684975E+03  d E =-.896850E+03
   5 F= -.89686081E+03 E0= -.89686081E+03  d E =-.896861E+03
   6 F= -.89687125E+03 E0= -.89687125E+03  d E =-.896871E+03
   7 F= -.89687739E+03 E0= -.89687739E+03  d E =-.896877E+03
   8 F= -.89688083E+03 E0= -.89688083E+03  d E =-.896881E+03
   9 F= -.89688553E+03 E0= -.89688553E+03  d E =-.896886E+03
  10 F= -.89688889E+03 E0= -.89688889E+03  d E =-.896889E+03
  11 F= -.89689262E+03 E0= -.89689262E+03  d E =-.896893E+03
  12 F= -.89689843E+03 E0= -.89689843E+03  d E =-.896898E+03
  13 F= -.89690322E+03 E0= -.89690322E+03  d E =-.896903E+03
  14 F= -.89690804E+03 E0= -.89690804E+03  d E =-.896908E+03
  15 F= -.89689860E+03 E0= -.89689860E+03  d E =-.896899E+03
  16 F= -.89691237E+03 E0= -.89691237E+03  d E =-.896912E+03
  17 F= -.89691376E+03 E0= -.89691376E+03  d E =-.896914E+03
  18 F= -.89691507E+03 E0= -.89691507E+03  d E =-.896915E+03
   1 F= -.89691651E+03 E0= -.89691651E+03  d E =-.640176E-48

       N       E                     dE             d eps       ncg     rms          rms(c)
...
DAV:   4    -0.896917573378E+03   -0.41262E-02   -0.11351E-01   544   0.737E-01    0.465E-01
DAV:   5    -0.896917013328E+03    0.56005E-03   -0.82758E-03   568   0.246E-01    0.309E-01
DAV:   6    -0.896916887286E+03    0.12604E-03   -0.67109E-03   520   0.230E-01    0.143E-01
DAV:   7    -0.896916577530E+03    0.30976E-03   -0.11338E-03   552   0.122E-01    0.764E-02
DAV:   8    -0.896916516497E+03    0.61033E-04   -0.15512E-03   432   0.124E-01    0.450E-02
DAV:   9    -0.896916505215E+03    0.11282E-04   -0.18457E-04   296   0.394E-02
   1 F= -.89691651E+03 E0= -.89691651E+03  d E =-.640176E-48

  free  energy   TOTEN  =      -896.91650521 eV
  energy  without entropy=     -896.91650521  energy(sigma->0) =     -896.91650521
```

It has 2 electrons more than the nominal charges would give. It started from the neutral state's atoms. In 20 steps F fell by 0.33 eV, E0 ended at −896.9165 eV, and the largest force ended at 0.022 eV/Å. Its electrons are even in number, and this run had no unpaired spins. The relaxation and the second sampling of k took 33 min of wall time on 16 CPU cores.

Its atoms are F 1 to 20, Br 21 to 30, Rb 31 to 40, Sr 41, Ag 42 to 50 and Cs 51 to 60. These are the relaxed atoms nearest to the defect, and any others that moved far.

| Atom | From the defect (Å) | Offset x, y, z (Å) | Moved (Å) |
|---|---|---|---|
| Sr41 (the defect's) | 0.00 | 0.00 0.00 0.00 | 0.23 |
| F1 | 2.28 | 0.07 −1.62 1.60 | 0.26 |
| F6 | 2.37 | 0.03 1.48 1.85 | 0.39 |
| Br21 | 2.82 | 0.06 2.46 −1.38 | 1.56 |
| Br22 | 2.92 | 2.39 −0.42 −1.61 | 0.70 |
| Br28 | 2.92 | −2.47 −0.38 −1.51 | 0.68 |
| Rb32 | 3.57 | 2.35 0.21 2.68 | 0.18 |
| Rb38 | 3.58 | −2.32 0.34 2.70 | 0.21 |
| Br29 | 3.99 | −0.06 −3.12 −2.48 | 0.10 |
| Cs58 | 4.04 | −2.23 −3.34 0.39 | 0.29 |
| Cs52 | 4.10 | 2.31 −3.36 0.40 | 0.33 |
| Ag45 | 4.34 | 4.34 0.20 −0.04 | 0.03 |
| Cs60 | 4.34 | −2.36 3.60 0.56 | 0.30 |
| Cs59 | 4.38 | −0.03 0.46 −4.35 | 0.24 |
| Cs54 | 4.44 | 2.42 3.67 0.57 | 0.36 |
| Ag46 | 5.37 | −2.39 −3.05 −3.72 | 0.31 |
| Ag48 | 5.56 | −1.30 4.11 −3.51 | 1.13 |
| Ag42 | 5.58 | 1.35 4.08 −3.57 | 1.08 |
| Br25 | 5.80 | 3.92 3.31 −2.71 | 0.52 |
| Cs51 | 5.82 | 0.03 0.45 5.80 | 0.39 |
| Br27 | 5.89 | −3.95 3.45 −2.68 | 0.42 |

These pairs are much closer than any of their kind in the perfect crystal: Ag–Ag at 2.65 Å.

VASP's levels round the last filled one were these, in eV.

```
 k-point     1 :       0.2300    0.2700   -0.2500
  band No.  band energies     occupation
    235      -0.5834      2.00000
    236      -0.5114      2.00000
    237      -0.4692      2.00000
    238      -0.3964      2.00000
    239       0.0290      2.00000
    240       2.3274      2.00000
    241       3.2961      0.00000
    242       3.7810      0.00000
    243       3.9975      0.00000
    244       4.0727      0.00000
    245       4.2624      0.00000
    246       4.4545      0.00000
```

The mean potential at the atoms differs from the perfect cell's so that −0.030 eV is added to each, and the perfect cell's highest filled level, −0.271 eV, is taken away. The shares are from VASP's projections on the atoms.

| Band | Level (eV) | Filling | Atoms spanned | Largest shares |
|---|---|---|---|---|
| 239 | 0.27 | 1.00 | 3.7 | Ag42 38%, Ag48 33%, Br21 7% |
| 240 | 2.57 | 1.00 | 5.1 | Ag48 30%, Ag42 29%, Br21 11% |
| 241 | 3.54 | 0.00 | 27 | Ag45 8%, Ag47 7%, Ag50 6% |

VASP's potentials at the atoms were these, in eV.

```
       1 -82.3398       2 -81.7443       3 -80.8014       4 -80.9893       5 -81.9603
       6 -82.1989       7 -81.5765       8 -81.6358       9 -81.7732      10 -81.7612
      11 -81.5446      12 -81.5498      13 -81.8102      14 -82.1678      15 -80.7798
      16 -80.9726      17 -81.8727      18 -82.1639      19 -81.6776      20 -81.7073
      21 -68.5254      22 -69.5523      23 -69.5011      24 -69.5722      25 -69.0945
      26 -69.6853      27 -69.2070      28 -69.5503      29 -69.6643      30 -69.6372
      31 -15.2802      32 -15.9572      33 -16.0676      34 -15.9880      35 -15.6248
      36 -15.7406      37 -15.5964      38 -15.9640      39 -15.8545      40 -15.8509
      41 -43.9781      42 -80.7285      43 -81.7684      44 -81.6407      45 -81.9621
      46 -81.5606      47 -81.9445      48 -80.7282      49 -81.8368      50 -81.6996
      51 -54.8893      52 -55.3903      53 -55.1261      54 -55.3358      55 -54.9295
      56 -55.3708      57 -55.1504      58 -55.4755      59 -55.0311      60 -55.4311
```

The point-charge model gives +0.261 eV for the images. Beyond 5.45 Å the 32 far atoms' potentials differ from the model's by −0.216 V, with a scatter of 0.318 V. So E_corr = 0.261 − (−1)(−0.216) = +0.045 eV.

E_defect − E_perfect = −896.9165 − (−903.0530) = 6.136 eV.

With the second sampling of k the same atoms gave this.

```
   1 F= -.89687957E+03 E0= -.89687957E+03  d E =-.210769E-45
```

There the difference is −896.8796 − (−903.0437) = 6.164 eV. The error bar is √(0.028² + 0.318² + 0.001²), which is rounded to 0.32 eV.

Against the pure elements, with E_F = 0, E_f = 6.136 + (0.045) + (−21.035) − (−14.833) + (−1)(−0.726) = 0.71 ± 0.32 eV. It becomes 0.71 + (−0.26) − (−8.32) = 8.76 eV when F-rich and 0.71 + (−0.02) − (−7.84) = 8.52 eV when F-poor.

##### Charge −1, another start, with two parallel spins

VASP printed this energy after each step of the relaxation, in eV, and then these last iterations.

```
   1 F= -.89625093E+03 E0= -.89625093E+03  d E =-.275094E-37  mag=     2.0000
   1 F= -.89630354E+03 E0= -.89630354E+03  d E =-.896304E+03  mag=     2.0000
   2 F= -.89632537E+03 E0= -.89632537E+03  d E =-.896325E+03  mag=     2.0000
   3 F= -.89634570E+03 E0= -.89634570E+03  d E =-.896346E+03  mag=     2.0000
   4 F= -.89643998E+03 E0= -.89643998E+03  d E =-.896440E+03  mag=     2.0000
   5 F= -.89649808E+03 E0= -.89649808E+03  d E =-.896498E+03  mag=     2.0000
   6 F= -.89658934E+03 E0= -.89658934E+03  d E =-.896589E+03  mag=     2.0000
   7 F= -.89667283E+03 E0= -.89667283E+03  d E =-.896673E+03  mag=     2.0000
   8 F= -.89670432E+03 E0= -.89670432E+03  d E =-.896704E+03  mag=     2.0000
   9 F= -.89672287E+03 E0= -.89672287E+03  d E =-.896723E+03  mag=     2.0000
  10 F= -.89673038E+03 E0= -.89673038E+03  d E =-.896730E+03  mag=     2.0000
  11 F= -.89673377E+03 E0= -.89673377E+03  d E =-.896734E+03  mag=     2.0000
  12 F= -.89673557E+03 E0= -.89673557E+03  d E =-.896736E+03  mag=     2.0000
  13 F= -.89673677E+03 E0= -.89673677E+03  d E =-.896737E+03  mag=     2.0000
  14 F= -.89673745E+03 E0= -.89673745E+03  d E =-.896737E+03  mag=     2.0000
   1 F= -.89673781E+03 E0= -.89673781E+03  d E =-.106455E-27  mag=     2.0000

       N       E                     dE             d eps       ncg     rms          rms(c)
DAV:   1    -0.896737810239E+03   -0.89674E+03   -0.10542E-04   660   0.168E-02    0.893E-03
DAV:   2    -0.896737810556E+03   -0.31756E-06   -0.84660E-06   600   0.556E-03    0.801E-03
DAV:   3    -0.896737810650E+03   -0.93714E-07   -0.27478E-06   600   0.270E-03    0.763E-03
DAV:   4    -0.896737809973E+03    0.67745E-06   -0.61899E-06   600   0.954E-03
   1 F= -.89673781E+03 E0= -.89673781E+03  d E =-.106455E-27  mag=     2.0000

  free  energy   TOTEN  =      -896.73780997 eV
  energy  without entropy=     -896.73780997  energy(sigma->0) =     -896.73780997
```

It has 2 electrons more than the nominal charges would give. It started from the neutral state's atoms. In 16 steps F fell by 0.49 eV, E0 ended at −896.7378 eV, and the largest force ended at 0.020 eV/Å. The cell's moment was held at 2.00 μB. The relaxation and the second sampling of k took 14 min of wall time on 60 CPU cores.

Its atoms are F 1 to 20, Br 21 to 30, Rb 31 to 40, Sr 41, Ag 42 to 50 and Cs 51 to 60. These are the relaxed atoms nearest to the defect, and any others that moved far or hold much spin, with the moments that VASP found in their spheres.

| Atom | From the defect (Å) | Offset x, y, z (Å) | Moved (Å) | Moment (μB) |
|---|---|---|---|---|
| Sr41 (the defect's) | 0.00 | 0.00 0.00 0.00 | 0.54 | 0.04 |
| F1 | 2.33 | 0.34 −1.78 1.48 | 0.40 | 0.00 |
| F6 | 2.34 | 0.35 1.25 1.95 | 0.13 | 0.00 |
| Br28 | 2.94 | −1.77 −1.15 −2.06 | 1.14 | 0.05 |
| Br22 | 2.99 | 2.52 −0.67 −1.47 | 0.41 | 0.00 |
| Br21 | 3.01 | 0.30 2.67 −1.36 | 1.04 | 0.10 |
| Ag47 | 3.38 | −3.38 −0.03 0.08 | 0.63 | 0.24 |
| Rb38 | 3.60 | −1.90 −0.21 3.05 | 0.30 | 0.05 |
| Rb32 | 3.78 | 2.56 −0.28 2.78 | 0.05 | 0.00 |
| Cs60 | 3.88 | −1.99 3.18 1.01 | 0.57 | 0.02 |
| Cs58 | 4.18 | −1.92 −3.69 0.40 | 0.22 | 0.00 |
| Cs54 | 4.33 | 2.84 3.19 0.74 | 0.39 | 0.00 |
| Cs59 | 4.56 | 0.44 −0.27 −4.53 | 0.37 | 0.01 |
| Cs52 | 4.59 | 2.66 −3.71 0.45 | 0.15 | 0.00 |
| Br29 | 4.67 | 0.42 −4.01 −2.37 | 0.40 | 0.01 |
| F18 | 4.81 | −4.05 1.44 2.15 | 0.36 | 0.03 |
| Ag48 | 4.91 | −0.99 2.93 −3.81 | 0.77 | 0.16 |
| Rb31 | 5.07 | 0.36 −3.48 3.68 | 0.38 | 0.05 |
| Ag42 | 5.18 | 1.82 2.95 −3.85 | 0.77 | 0.17 |
| Br27 | 5.20 | −3.54 2.85 −2.53 | 0.45 | 0.01 |
| Br25 | 5.74 | 4.28 2.78 −2.63 | 0.58 | 0.01 |
| Br24 | 5.96 | −5.84 −0.28 −1.12 | 0.31 | 0.01 |

These pairs are much closer than any of their kind in the perfect crystal: Ag–Ag at 2.81 Å.

VASP's levels round the last filled one were these, in eV.

```
 spin component 1
 k-point     1 :       0.2300    0.2700   -0.2500
  band No.  band energies     occupation
    236      -0.5936      1.00000
    237      -0.4850      1.00000
    238      -0.3036      1.00000
    239      -0.1705      1.00000
    240       2.1379      1.00000
    241       2.3557      1.00000
    242       3.4345      0.00000
    243       3.9431      0.00000
    244       4.1012      0.00000
    245       4.2592      0.00000
    246       4.4515      0.00000
    247       4.6332      0.00000
 spin component 2
 k-point     1 :       0.2300    0.2700   -0.2500
  band No.  band energies     occupation
    234      -0.7156      1.00000
    235      -0.6312      1.00000
    236      -0.5305      1.00000
    237      -0.4294      1.00000
    238      -0.2376      1.00000
    239      -0.1158      1.00000
    240       2.8702      0.00000
    241       3.1838      0.00000
    242       3.5754      0.00000
    243       3.9730      0.00000
    244       4.1318      0.00000
    245       4.3130      0.00000
```

The mean potential at the atoms differs from the perfect cell's so that −0.028 eV is added to each, and the perfect cell's highest filled level, −0.271 eV, is taken away. The shares are from VASP's projections on the atoms.

| Spin | Band | Level (eV) | Filling | Atoms spanned | Largest shares |
|---|---|---|---|---|---|
| up | 240 | 2.38 | 1.00 | 5.4 | Ag47 40%, Br28 10%, Rb38 7% |
| up | 241 | 2.60 | 1.00 | 6.5 | Ag42 26%, Ag48 24%, Br21 13% |
| up | 242 | 3.68 | 0.00 | 18.8 | Ag45 14%, Ag49 10%, Ag50 8% |
| down | 239 | 0.13 | 1.00 | 7.4 | Ag46 28%, Ag42 15%, Br28 10% |
| down | 240 | 3.11 | 0.00 | 12.6 | Ag48 17%, Ag42 16%, Ag47 11% |
| down | 241 | 3.43 | 0.00 | 8.9 | Ag47 25%, Ag42 14%, Ag48 12% |

VASP's potentials at the atoms were these, in eV.

```
       1 -82.2086       2 -81.8093       3 -81.3314       4 -81.3700       5 -81.7127
       6 -82.1894       7 -81.6889       8 -81.6420       9 -81.7594      10 -81.6267
      11 -81.4965      12 -81.4539      13 -81.3088      14 -82.0166      15 -81.3120
      16 -81.4775      17 -81.7853      18 -81.3484      19 -81.5520      20 -81.8384
      21 -69.0281      22 -69.5551      23 -69.5932      24 -69.3717      25 -69.0788
      26 -69.6869      27 -69.2220      28 -69.0852      29 -69.3593      30 -69.5976
      31 -15.7409      32 -16.0641      33 -15.8463      34 -15.7572      35 -15.6938
      36 -15.7581      37 -15.7857      38 -15.8090      39 -15.7658      40 -15.9626
      41 -43.8124      42 -81.2373      43 -81.6944      44 -81.7266      45 -81.8966
      46 -81.4322      47 -81.3374      48 -81.2658      49 -81.8208      50 -81.6885
      51 -55.2041      52 -55.3634      53 -55.1970      54 -55.2541      55 -55.0693
      56 -55.2927      57 -55.1928      58 -55.4113      59 -55.0736      60 -55.1944
```

The point-charge model gives +0.261 eV for the images. Beyond 5.45 Å the 33 far atoms' potentials differ from the model's by −0.121 V, with a scatter of 0.164 V. So E_corr = 0.261 − (−1)(−0.121) = +0.140 eV.

E_defect − E_perfect = −896.7378 − (−903.0530) = 6.315 eV.

With the second sampling of k the same atoms gave this.

```
   1 F= -.89671183E+03 E0= -.89671183E+03  d E =-.330195E-30  mag=     2.0000
```

There the difference is −896.7118 − (−903.0437) = 6.332 eV. The error bar is √(0.017² + 0.164² + 0.001²), which is rounded to 0.17 eV.

Against the pure elements, with E_F = 0, E_f = 6.315 + (0.140) + (−21.035) − (−14.833) + (−1)(−0.726) = 0.98 ± 0.17 eV. It becomes 0.98 + (−0.26) − (−8.32) = 9.04 eV when F-rich and 0.98 + (−0.02) − (−7.84) = 8.80 eV when F-poor. The first start shown for this charge has a formation energy lower by 0.273 eV, and that one counts.

##### Its transition levels

Its lowest states cross where E_F = (−2.77 − (−6.21))/1 = 3.44 eV, from +1 to 0 and E_F = (0.71 − (−2.77))/1 = 3.48 eV, from 0 to −1.

#### The O-on-F substitute, on site F1

##### Charge +1

VASP printed this energy after each step of the relaxation, in eV, and then these last iterations.

```
   1 F= -.90137651E+03 E0= -.90136753E+03  d E =-.179424E-01
   1 F= -.90145390E+03 E0= -.90144497E+03  d E =-.901454E+03
   2 F= -.90147421E+03 E0= -.90146496E+03  d E =-.901474E+03
   3 F= -.90147954E+03 E0= -.90147009E+03  d E =-.901480E+03
   4 F= -.90148547E+03 E0= -.90147587E+03  d E =-.901485E+03
   5 F= -.90149153E+03 E0= -.90148832E+03  d E =-.901492E+03
   6 F= -.90152145E+03 E0= -.90151549E+03  d E =-.901521E+03
   7 F= -.90155339E+03 E0= -.90155096E+03  d E =-.901553E+03
   8 F= -.90149895E+03 E0= -.90149894E+03  d E =-.901499E+03
   9 F= -.90158473E+03 E0= -.90158454E+03  d E =-.901585E+03
  10 F= -.90159187E+03 E0= -.90159170E+03  d E =-.901592E+03
  11 F= -.90159570E+03 E0= -.90159554E+03  d E =-.901596E+03
  12 F= -.90159743E+03 E0= -.90159725E+03  d E =-.901597E+03
  13 F= -.90159773E+03 E0= -.90159743E+03  d E =-.901598E+03
  14 F= -.90159834E+03 E0= -.90159807E+03  d E =-.901598E+03
   1 F= -.90159890E+03 E0= -.90159868E+03  d E =-.441700E-03

       N       E                     dE             d eps       ncg     rms          rms(c)
...
DAV:   8    -0.901604510825E+03   -0.43735E-02   -0.14924E-02   528   0.279E-01    0.921E-01
DAV:   9    -0.901600045030E+03    0.44658E-02   -0.12419E-02   512   0.238E-01    0.401E-01
DAV:  10    -0.901600092599E+03   -0.47569E-04   -0.19176E-03   472   0.148E-01    0.490E-01
DAV:  11    -0.901599391678E+03    0.70092E-03   -0.10842E-03   360   0.725E-02    0.338E-01
DAV:  12    -0.901598940963E+03    0.45071E-03   -0.16594E-03   304   0.788E-02    0.124E-01
DAV:  13    -0.901598901818E+03    0.39145E-04   -0.62127E-04   328   0.711E-02
   1 F= -.90159890E+03 E0= -.90159868E+03  d E =-.441700E-03

  free  energy   TOTEN  =      -901.59890182 eV
  energy  without entropy=     -901.59846012  energy(sigma->0) =     -901.59868097
```

It has 2 holes more than the nominal charges would give. It started from the neutral state's atoms. In 16 steps F fell by 0.22 eV, E0 ended at −901.5987 eV, and the largest force ended at 0.017 eV/Å. Its electrons are even in number, and this run had no unpaired spins. The relaxation and the second sampling of k took 22 min of wall time on 16 CPU cores.

Its atoms are O 1, F 2 to 20, Br 21 to 30, Rb 31 to 40, Ag 41 to 50 and Cs 51 to 60. These are the relaxed atoms nearest to the defect, and any others that moved far.

| Atom | From the defect (Å) | Offset x, y, z (Å) | Moved (Å) |
|---|---|---|---|
| O1 (the defect's) | 0.00 | 0.00 0.00 0.00 | 0.21 |
| Ag41 | 1.95 | −0.45 1.21 −1.46 | 0.47 |
| Rb32 | 2.82 | 2.06 1.56 1.12 | 0.04 |
| Rb31 | 2.82 | −0.12 −1.69 2.26 | 0.10 |
| F6 | 3.03 | −0.29 3.02 0.02 | 0.24 |
| Cs52 | 3.03 | 2.10 −1.86 −1.15 | 0.12 |
| Rb38 | 3.11 | −2.37 1.56 1.26 | 0.18 |
| Cs58 | 3.24 | −2.36 −1.89 −1.15 | 0.15 |
| F2 | 3.47 | −0.16 −3.46 0.15 | 0.04 |
| Br22 | 3.58 | 1.81 1.47 −2.72 | 0.35 |
| F4 | 3.88 | 2.06 −0.13 3.29 | 0.02 |
| F16 | 4.07 | −2.30 −0.15 3.35 | 0.06 |
| F9 | 4.24 | 4.24 −0.07 0.12 | 0.03 |
| Br28 | 4.28 | −2.20 1.94 −3.11 | 0.43 |

VASP's levels round the last filled one were these, in eV.

```
 k-point     1 :       0.2300    0.2700   -0.2500
  band No.  band energies     occupation
    234      -0.6087      2.00000
    235      -0.5532      2.00000
    236      -0.5244      2.00000
    237      -0.4754      2.00000
    238      -0.3944      2.00000
    239      -0.3431      1.99497
    240      -0.2637      0.00503
    241       3.2722      0.00000
    242       3.9408      0.00000
    243       4.0439      0.00000
    244       4.1076      0.00000
    245       4.3288      0.00000
```

The mean potential at the atoms differs from the perfect cell's so that +0.042 eV is added to each, and the perfect cell's highest filled level, −0.271 eV, is taken away. The shares are from VASP's projections on the atoms.

| Band | Level (eV) | Filling | Atoms spanned | Largest shares |
|---|---|---|---|---|
| 239 | −0.03 | 1.00 | 10.5 | Ag44 19%, Ag48 16%, Br27 10% |
| 240 | 0.05 | 0.00 | 6.3 | Ag41 28%, O1 26%, Br22 8% |

VASP's potentials at the atoms were these, in eV.

```
       1 -77.2551       2 -81.5746       3 -81.6417       4 -81.6282       5 -81.5888
       6 -81.7896       7 -81.6093       8 -81.5595       9 -81.6141      10 -81.5439
      11 -81.6378      12 -81.5873      13 -81.7948      14 -81.6209      15 -81.5697
      16 -81.5806      17 -81.5875      18 -81.5730      19 -81.6678      20 -81.6130
      21 -69.5194      22 -70.0846      23 -69.5046      24 -69.5257      25 -69.6253
      26 -69.6200      27 -69.4568      28 -70.1789      29 -69.5922      30 -69.4591
      31 -15.8009      32 -15.5918      33 -15.8299      34 -15.6882      35 -15.7046
      36 -15.6891      37 -15.8009      38 -15.7359      39 -15.7671      40 -15.7487
      41 -83.6754      42 -81.7259      43 -81.6074      44 -81.6205      45 -81.9623
      46 -81.7138      47 -82.0558      48 -81.5940      49 -81.6275      50 -81.6597
      51 -55.1290      52 -54.9154      53 -55.1938      54 -55.1732      55 -55.1705
      56 -55.0638      57 -55.1365      58 -55.1548      59 -55.1675      60 -55.0275
```

The point-charge model gives +0.261 eV for the images. Beyond 5.45 Å the 30 far atoms' potentials differ from the model's by +0.065 V, with a scatter of 0.091 V. So E_corr = 0.261 − (+1)(0.065) = +0.196 eV.

E_defect − E_perfect = −901.5987 − (−903.0530) = 1.454 eV.

With the second sampling of k the same atoms gave this.

```
   1 F= -.90170263E+03 E0= -.90170263E+03  d E =-.282136E-09
```

There the difference is −901.7026 − (−903.0437) = 1.341 eV. The error bar is √(0.113² + 0.091² + 0.001²), which is rounded to 0.15 eV.

Against the pure elements, with E_F = 0, E_f = 1.454 + (0.196) + (−2.857) − (−5.676) + (+1)(−0.726) = 3.74 ± 0.15 eV. It becomes 3.74 + (−2.22) − (−0.20) = 1.72 eV when F-rich and 3.74 + (−2.46) − (−0.61) = 1.90 eV when F-poor.

##### Charge +1, another start, with two parallel spins

VASP printed this energy after each step of the relaxation, in eV, and then these last iterations.

```
   1 F= -.90190645E+03 E0= -.90190229E+03  d E =-.833012E-02  mag=     2.0000
   1 F= -.90194694E+03 E0= -.90194282E+03  d E =-.901947E+03  mag=     2.0000
   2 F= -.90195748E+03 E0= -.90195343E+03  d E =-.901957E+03  mag=     2.0000
   3 F= -.90195969E+03 E0= -.90195602E+03  d E =-.901960E+03  mag=     2.0000
   4 F= -.90196725E+03 E0= -.90196351E+03  d E =-.901967E+03  mag=     2.0000
   5 F= -.90195895E+03 E0= -.90195504E+03  d E =-.901959E+03  mag=     2.0000
   6 F= -.90197105E+03 E0= -.90196733E+03  d E =-.901971E+03  mag=     2.0000
   7 F= -.90196319E+03 E0= -.90195966E+03  d E =-.901963E+03  mag=     2.0000
   8 F= -.90197223E+03 E0= -.90196854E+03  d E =-.901972E+03  mag=     2.0000
   9 F= -.90194380E+03 E0= -.90193986E+03  d E =-.901944E+03  mag=     2.0000
  10 F= -.90197211E+03 E0= -.90196833E+03  d E =-.901972E+03  mag=     2.0000
  11 F= -.90197323E+03 E0= -.90196947E+03  d E =-.901973E+03  mag=     2.0000
   1 F= -.90197307E+03 E0= -.90196934E+03  d E =-.747214E-02  mag=     2.0000

       N       E                     dE             d eps       ncg     rms          rms(c)
DAV:   1    -0.901973340750E+03   -0.90197E+03   -0.32133E-03  1080   0.721E-02    0.382E-01
DAV:   2    -0.901972984517E+03    0.35623E-03   -0.30904E-03   810   0.766E-02    0.108E-01
DAV:   3    -0.901973090125E+03   -0.10561E-03   -0.24591E-04   795   0.348E-02    0.955E-02
DAV:   4    -0.901973074639E+03    0.15486E-04   -0.16560E-04   630   0.207E-02
   1 F= -.90197307E+03 E0= -.90196934E+03  d E =-.747214E-02  mag=     2.0000

  free  energy   TOTEN  =      -901.97307464 eV
  energy  without entropy=     -901.96560250  energy(sigma->0) =     -901.96933857
```

It started from the neutral state's atoms. In 13 steps F fell by 0.07 eV, E0 ended at −901.9693 eV, and the largest force ended at 0.014 eV/Å. The cell's moment was held at 2.00 μB. The relaxation and the second sampling of k took 27 min of wall time on 60 CPU cores.

Its atoms are O 1, F 2 to 20, Br 21 to 30, Rb 31 to 40, Ag 41 to 50 and Cs 51 to 60. These are the relaxed atoms nearest to the defect, and any others that moved far or hold much spin, with the moments that VASP found in their spheres.

| Atom | From the defect (Å) | Offset x, y, z (Å) | Moved (Å) | Moment (μB) |
|---|---|---|---|---|
| O1 (the defect's) | 0.00 | 0.00 0.00 0.00 | 0.12 | 0.76 |
| Ag41 | 2.04 | −0.01 1.32 −1.55 | 0.27 | 0.27 |
| Rb31 | 2.88 | −0.01 −1.73 2.30 | 0.03 | 0.00 |
| Rb32 | 2.96 | 2.20 1.63 1.12 | 0.08 | 0.00 |
| Rb38 | 2.98 | −2.22 1.63 1.12 | 0.08 | 0.00 |
| Cs52 | 3.10 | 2.21 −1.79 −1.22 | 0.11 | 0.00 |
| Cs58 | 3.12 | −2.24 −1.79 −1.22 | 0.11 | 0.00 |
| F6 | 3.13 | −0.01 3.13 0.04 | 0.10 | 0.02 |
| F2 | 3.42 | −0.02 −3.41 0.11 | 0.03 | 0.00 |
| F4 | 3.91 | 2.16 −0.11 3.26 | 0.02 | 0.00 |
| F16 | 3.92 | −2.18 −0.11 3.25 | 0.02 | 0.00 |
| Br28 | 4.05 | −2.12 1.71 −3.00 | 0.14 | 0.06 |
| Br22 | 4.05 | 2.09 1.71 −3.01 | 0.14 | 0.06 |
| F9 | 4.29 | 4.29 −0.02 0.08 | 0.06 | 0.00 |

VASP's levels round the last filled one were these, in eV.

```
 spin component 1
 k-point     1 :       0.2300    0.2700   -0.2500
  band No.  band energies     occupation
    235      -0.6898      1.00000
    236      -0.6354      1.00000
    237      -0.6230      1.00000
    238      -0.5182      1.00000
    239      -0.4402      1.00000
    240      -0.4007      1.00000
    241       3.2847      0.00000
    242       3.9982      0.00000
    243       4.0632      0.00000
    244       4.1193      0.00000
    245       4.3536      0.00000
    246       4.5386      0.00000
 spin component 2
 k-point     1 :       0.2300    0.2700   -0.2500
  band No.  band energies     occupation
    233      -0.6799      1.00000
    234      -0.6436      1.00000
    235      -0.6108      1.00000
    236      -0.4660      1.00000
    237      -0.3809      0.99999
    238      -0.3325      0.81807
    239      -0.3068      0.18194
    240       0.4224      0.00000
    241       3.3093      0.00000
    242       4.0187      0.00000
    243       4.0889      0.00000
    244       4.1385      0.00000
```

The mean potential at the atoms differs from the perfect cell's so that +0.023 eV is added to each, and the perfect cell's highest filled level, −0.271 eV, is taken away. The shares are from VASP's projections on the atoms.

| Spin | Band | Level (eV) | Filling | Atoms spanned | Largest shares |
|---|---|---|---|---|---|
| up | 240 | −0.11 | 1.00 | 14.5 | Ag46 14%, Ag42 10%, Ag50 10% |
| up | 241 | 3.58 | 0.00 | 34.3 | Ag45 5%, Ag47 5%, Ag43 5% |
| down | 238 | −0.04 | 0.82 | 14.6 | Ag46 14%, Ag50 11%, Ag42 9% |
| down | 239 | −0.01 | 0.18 | 11.8 | Ag41 20%, O1 14%, Ag48 6% |
| down | 240 | 0.72 | 0.00 | 2.1 | O1 65%, Ag41 19%, Br22 3% |

The orbital that holds the hole, or part of it, spans 14.6 atoms and lies near the valence band's edge, so the hole has gone to the band. Another start for this charge left no carrier in a band, and that one counts as the defect's own state. Its cell's energy is 0.37 eV higher than this, so in this functional it is only metastable.

##### Charge 0

VASP printed this energy after each step of the relaxation, in eV, and then these last iterations.

```
   1 F= -.90206373E+03 E0= -.90206373E+03  d E =-.294501E-13  mag=     1.0000
   1 F= -.90219190E+03 E0= -.90219190E+03  d E =-.902192E+03  mag=     1.0000
   2 F= -.90222766E+03 E0= -.90222766E+03  d E =-.902228E+03  mag=     1.0000
   3 F= -.90223729E+03 E0= -.90223729E+03  d E =-.902237E+03  mag=     1.0000
   4 F= -.90224004E+03 E0= -.90224004E+03  d E =-.902240E+03  mag=     1.0000
   5 F= -.90224129E+03 E0= -.90224129E+03  d E =-.902241E+03  mag=     1.0000
   1 F= -.90224113E+03 E0= -.90224113E+03  d E =-.160429E-13  mag=     1.0000

       N       E                     dE             d eps       ncg     rms          rms(c)
DAV:   1    -0.902241126782E+03   -0.90224E+03   -0.60832E-05   615   0.162E-02    0.128E-02
DAV:   2    -0.902241125519E+03    0.12633E-05   -0.46739E-06   600   0.510E-03    0.117E-02
DAV:   3    -0.902241126071E+03   -0.55203E-06   -0.16653E-06   600   0.311E-03    0.113E-02
DAV:   4    -0.902241126724E+03   -0.65368E-06   -0.20011E-06   600   0.302E-03
   1 F= -.90224113E+03 E0= -.90224113E+03  d E =-.160429E-13  mag=     1.0000

  free  energy   TOTEN  =      -902.24112672 eV
  energy  without entropy=     -902.24112672  energy(sigma->0) =     -902.24112672
```

It has 1 hole more than the nominal charges would give. It started from PET-MAD's structure, with the bonds round one or two ions bent to hold the extra charge, slightly shaken. In 7 steps F fell by 0.18 eV, E0 ended at −902.2411 eV, and the largest force ended at 0.035 eV/Å. The cell's moment is 1.00 μB. The relaxation and the second sampling of k took 6 min of wall time on 60 CPU cores.

Its atoms are O 1, F 2 to 20, Br 21 to 30, Rb 31 to 40, Ag 41 to 50 and Cs 51 to 60. These are the relaxed atoms nearest to the defect, and any others that moved far or hold much spin, with the moments that VASP found in their spheres.

| Atom | From the defect (Å) | Offset x, y, z (Å) | Moved (Å) | Moment (μB) |
|---|---|---|---|---|
| O1 (the defect's) | 0.00 | 0.00 0.00 0.00 | 0.05 | 0.64 |
| Ag41 | 2.07 | −0.02 1.26 −1.64 | 0.38 | 0.12 |
| Rb31 | 2.81 | −0.01 −1.69 2.25 | 0.06 | 0.00 |
| Rb32 | 2.91 | 2.16 1.68 1.01 | 0.05 | 0.00 |
| Rb38 | 2.93 | −2.18 1.68 1.00 | 0.05 | 0.00 |
| Cs52 | 3.07 | 2.19 −1.72 −1.29 | 0.08 | 0.00 |
| Cs58 | 3.09 | −2.22 −1.72 −1.28 | 0.08 | 0.00 |
| F6 | 3.26 | −0.01 3.26 0.01 | 0.02 | 0.00 |
| F2 | 3.38 | −0.02 −3.38 0.05 | 0.06 | 0.00 |
| F4 | 3.84 | 2.18 −0.05 3.16 | 0.01 | 0.00 |
| F16 | 3.84 | −2.19 −0.05 3.16 | 0.01 | 0.00 |
| Br22 | 4.14 | 2.07 1.77 −3.12 | 0.16 | 0.02 |
| Br28 | 4.16 | −2.09 1.78 −3.12 | 0.17 | 0.02 |
| F9 | 4.30 | 4.30 0.03 0.00 | 0.05 | 0.00 |

VASP's levels round the last filled one were these, in eV.

```
 spin component 1
 k-point     1 :       0.2300    0.2700   -0.2500
  band No.  band energies     occupation
    235      -0.5756      1.00000
    236      -0.4924      1.00000
    237      -0.4669      1.00000
    238      -0.3748      1.00000
    239      -0.3347      1.00000
    240      -0.2922      1.00000
    241       3.2810      0.00000
    242       3.9916      0.00000
    243       4.0687      0.00000
    244       4.1191      0.00000
    245       4.3356      0.00000
    246       4.5170      0.00000
 spin component 2
 k-point     1 :       0.2300    0.2700   -0.2500
  band No.  band energies     occupation
    234      -0.5555      1.00000
    235      -0.5025      1.00000
    236      -0.4327      1.00000
    237      -0.3496      1.00000
    238      -0.3027      1.00000
    239      -0.2069      1.00000
    240       0.8684      0.00000
    241       3.2891      0.00000
    242       3.9940      0.00000
    243       4.0740      0.00000
    244       4.1244      0.00000
    245       4.3468      0.00000
```

The mean potential at the atoms differs from the perfect cell's so that −0.005 eV is added to each, and the perfect cell's highest filled level, −0.271 eV, is taken away. The shares are from VASP's projections on the atoms.

| Spin | Band | Level (eV) | Filling | Atoms spanned | Largest shares |
|---|---|---|---|---|---|
| up | 240 | −0.03 | 1.00 | 16.9 | Ag48 12%, Ag44 9%, Ag42 8% |
| up | 241 | 3.55 | 0.00 | 34.5 | Ag46 5%, Ag49 5%, Ag45 5% |
| down | 239 | 0.06 | 1.00 | 4.6 | Ag41 38%, O1 25%, Br28 6% |
| down | 240 | 1.13 | 0.00 | 2.1 | O1 67%, Ag41 19%, Br22 3% |

E_defect − E_perfect = −902.2411 − (−903.0530) = 0.812 eV.

With the second sampling of k the same atoms gave this.

```
   1 F= -.90223273E+03 E0= -.90223273E+03  d E =-.208948E-12  mag=     1.0000
```

There the difference is −902.2327 − (−903.0437) = 0.811 eV. The error bar is √(0.001² + 0.001²), which is rounded to 0.01 eV.

Against the pure elements, with E_F = 0, E_f = 0.812 + (−2.857) − (−5.676) = 3.63 ± 0.01 eV. It becomes 3.63 + (−2.22) − (−0.20) = 1.61 eV when F-rich and 3.63 + (−2.46) − (−0.61) = 1.79 eV when F-poor.

##### Charge −1

VASP printed this energy after each step of the relaxation, in eV, and then these last iterations.

```
   1 F= -.90062321E+03 E0= -.90062321E+03  d E =-.236912E-30
   1 F= -.90101738E+03 E0= -.90101738E+03  d E =-.901017E+03
   2 F= -.90113651E+03 E0= -.90113651E+03  d E =-.901137E+03
   3 F= -.90117289E+03 E0= -.90117289E+03  d E =-.901173E+03
   4 F= -.90118976E+03 E0= -.90118976E+03  d E =-.901190E+03
   5 F= -.90120166E+03 E0= -.90120166E+03  d E =-.901202E+03
   6 F= -.90120774E+03 E0= -.90120774E+03  d E =-.901208E+03
   7 F= -.90121226E+03 E0= -.90121226E+03  d E =-.901212E+03
   8 F= -.90121494E+03 E0= -.90121494E+03  d E =-.901215E+03
   1 F= -.90121583E+03 E0= -.90121583E+03  d E =-.112734E-29

       N       E                     dE             d eps       ncg     rms          rms(c)
...
DAV:   4    -0.901217206989E+03   -0.42216E-02   -0.14481E-01   528   0.852E-01    0.416E-01
DAV:   5    -0.901216592595E+03    0.61439E-03   -0.10396E-02   528   0.273E-01    0.279E-01
DAV:   6    -0.901216311810E+03    0.28078E-03   -0.79055E-03   528   0.272E-01    0.148E-01
DAV:   7    -0.901216032827E+03    0.27898E-03   -0.94410E-04   528   0.104E-01    0.110E-01
DAV:   8    -0.901215832560E+03    0.20027E-03   -0.28503E-03   568   0.198E-01    0.518E-02
DAV:   9    -0.901215834836E+03   -0.22763E-05   -0.62853E-04   448   0.613E-02
   1 F= -.90121583E+03 E0= -.90121583E+03  d E =-.112734E-29

  free  energy   TOTEN  =      -901.21583484 eV
  energy  without entropy=     -901.21583484  energy(sigma->0) =     -901.21583484
```

At this charge every ion could keep its nominal one. It started from the perfect crystal's positions, slightly shaken. In 10 steps F fell by 0.59 eV, E0 ended at −901.2158 eV, and the largest force ended at 0.023 eV/Å. Its electrons are even in number, and this run had no unpaired spins. The relaxation and the second sampling of k took 13 min of wall time on 16 CPU cores.

Its atoms are O 1, F 2 to 20, Br 21 to 30, Rb 31 to 40, Ag 41 to 50 and Cs 51 to 60. These are the relaxed atoms nearest to the defect, and any others that moved far.

| Atom | From the defect (Å) | Offset x, y, z (Å) | Moved (Å) |
|---|---|---|---|
| O1 (the defect's) | 0.00 | 0.00 0.00 0.00 | 0.13 |
| Ag41 | 2.09 | −0.01 1.23 −1.68 | 0.50 |
| Rb31 | 2.65 | 0.00 −1.54 2.15 | 0.02 |
| Rb32 | 2.83 | 2.07 1.70 0.93 | 0.12 |
| Rb38 | 2.84 | −2.07 1.70 0.93 | 0.10 |
| Cs52 | 2.92 | 2.09 −1.57 −1.29 | 0.11 |
| Cs58 | 2.92 | −2.10 −1.58 −1.28 | 0.10 |
| F2 | 3.40 | 0.00 −3.40 0.06 | 0.18 |
| F6 | 3.45 | 0.00 3.45 0.01 | 0.13 |
| F4 | 3.89 | 2.23 0.04 3.18 | 0.09 |
| F16 | 3.89 | −2.24 0.05 3.18 | 0.11 |
| Br22 | 4.31 | 2.07 1.87 −3.29 | 0.22 |
| Br28 | 4.33 | −2.07 1.90 −3.29 | 0.24 |
| F9 | 4.33 | 4.33 0.12 −0.08 | 0.06 |

VASP's levels round the last filled one were these, in eV.

```
 k-point     1 :       0.2300    0.2700   -0.2500
  band No.  band energies     occupation
    235      -0.4441      2.00000
    236      -0.4132      2.00000
    237      -0.3596      2.00000
    238       0.9204      2.00000
    239       1.2303      2.00000
    240       1.3034      2.00000
    241       3.2306      0.00000
    242       3.9130      0.00000
    243       4.0094      0.00000
    244       4.1041      0.00000
    245       4.2827      0.00000
    246       4.4384      0.00000
```

The mean potential at the atoms differs from the perfect cell's so that +0.011 eV is added to each, and the perfect cell's highest filled level, −0.271 eV, is taken away. The shares are from VASP's projections on the atoms.

| Band | Level (eV) | Filling | Atoms spanned | Largest shares |
|---|---|---|---|---|
| 238 | 1.20 | 1.00 | 2.8 | O1 43%, Ag41 41%, Rb31 5% |
| 239 | 1.51 | 1.00 | 1.7 | O1 76%, Ag41 14%, Rb32 3% |
| 240 | 1.58 | 1.00 | 2 | O1 68%, Ag41 19%, Rb38 3% |
| 241 | 3.51 | 0.00 | 32.8 | Ag44 6%, Ag46 5%, Ag49 5% |

VASP's potentials at the atoms were these, in eV.

```
       1 -74.6147       2 -81.5999       3 -81.8122       4 -81.6367       5 -81.7142
       6 -80.9839       7 -81.7582       8 -81.8318       9 -81.6731      10 -81.7382
      11 -81.8181      12 -81.8227      13 -81.6979      14 -81.5895      15 -81.7950
      16 -81.6222      17 -81.7258      18 -81.6159      19 -81.7297      20 -81.8330
      21 -69.5262      22 -69.3122      23 -69.6393      24 -69.5352      25 -69.5887
      26 -69.5369      27 -69.6000      28 -69.3170      29 -69.5825      30 -69.6308
      31 -15.5044      32 -15.4468      33 -15.8391      34 -15.8888      35 -15.9108
      36 -15.8588      37 -15.9107      38 -15.4586      39 -15.9679      40 -15.8883
      41 -81.0476      42 -81.6599      43 -81.7196      44 -81.7599      45 -81.5975
      46 -81.7441      47 -81.5988      48 -81.6573      49 -81.7123      50 -81.7287
      51 -55.3323      52 -54.9148      53 -55.3679      54 -55.1475      55 -55.2787
      56 -55.2991      57 -55.3416      58 -54.8866      59 -55.3318      60 -55.1815
```

The point-charge model gives +0.261 eV for the images. Beyond 5.45 Å the 30 far atoms' potentials differ from the model's by +0.010 V, with a scatter of 0.042 V. So E_corr = 0.261 − (−1)(0.010) = +0.271 eV.

E_defect − E_perfect = −901.2158 − (−903.0530) = 1.837 eV.

With the second sampling of k the same atoms gave this.

```
   1 F= -.90120092E+03 E0= -.90120092E+03  d E =-.122253E-24
```

There the difference is −901.2009 − (−903.0437) = 1.843 eV. The error bar is √(0.006² + 0.042² + 0.001²), which is rounded to 0.04 eV.

Against the pure elements, with E_F = 0, E_f = 1.837 + (0.271) + (−2.857) − (−5.676) + (−1)(−0.726) = 5.65 ± 0.04 eV. It becomes 5.65 + (−2.22) − (−0.20) = 3.63 eV when F-rich and 5.65 + (−2.46) − (−0.61) = 3.81 eV when F-poor.

##### Its transition levels

Its lowest states cross where E_F = (5.65 − (3.63))/1 = 2.02 eV, from 0 to −1.

#### The Ba-on-Rb substitute, on site Rb1

##### Charge +1

VASP printed this energy after each step of the relaxation, in eV, and then these last iterations.

```
   1 F= -.91893584E+03 E0= -.91893584E+03  d E =-.131371E-16
   1 F= -.91954037E+03 E0= -.91954037E+03  d E =-.919540E+03
   2 F= -.91966545E+03 E0= -.91966545E+03  d E =-.919665E+03
   3 F= -.91968801E+03 E0= -.91968801E+03  d E =-.919688E+03
   4 F= -.91969367E+03 E0= -.91969367E+03  d E =-.919694E+03
   5 F= -.91969506E+03 E0= -.91969506E+03  d E =-.919695E+03
   6 F= -.91969548E+03 E0= -.91969548E+03  d E =-.919695E+03
   1 F= -.91969603E+03 E0= -.91969603E+03  d E =-.779373E-19

       N       E                     dE             d eps       ncg     rms          rms(c)
...
DAV:   2    -0.919716179135E+03    0.44651E-01   -0.20060E-01   520   0.106E+00    0.823E-01
DAV:   3    -0.919695713017E+03    0.20466E-01   -0.61992E-02   560   0.629E-01    0.272E-01
DAV:   4    -0.919696358057E+03   -0.64504E-03   -0.27622E-02   544   0.397E-01    0.198E-01
DAV:   5    -0.919696174426E+03    0.18363E-03   -0.23219E-03   576   0.132E-01    0.143E-01
DAV:   6    -0.919696099087E+03    0.75339E-04   -0.28520E-03   488   0.172E-01    0.822E-02
DAV:   7    -0.919696026056E+03    0.73031E-04   -0.31024E-04   336   0.572E-02
   1 F= -.91969603E+03 E0= -.91969603E+03  d E =-.779373E-19

  free  energy   TOTEN  =      -919.69602606 eV
  energy  without entropy=     -919.69602606  energy(sigma->0) =     -919.69602606
```

At this charge every ion could keep its nominal one. It started from the perfect crystal's positions, slightly shaken. In 8 steps F fell by 0.76 eV, E0 ended at −919.6960 eV, and the largest force ended at 0.024 eV/Å. Its electrons are even in number, and this run had no unpaired spins. The relaxation and the second sampling of k took 12 min of wall time on 16 CPU cores.

Its atoms are F 1 to 20, Br 21 to 30, Rb 31 to 39, Ag 40 to 49, Cs 50 to 59 and Ba 60. These are the relaxed atoms nearest to the defect, and any others that moved far.

| Atom | From the defect (Å) | Offset x, y, z (Å) | Moved (Å) |
|---|---|---|---|
| Ba60 (the defect's) | 0.00 | 0.00 0.00 0.00 | 0.02 |
| F2 | 2.58 | 0.00 −1.62 −2.01 | 0.16 |
| F1 | 2.58 | −0.01 1.61 −2.02 | 0.16 |
| F3 | 2.63 | 1.98 −1.50 0.86 | 0.25 |
| F16 | 2.64 | −1.98 1.51 0.87 | 0.24 |
| F15 | 2.64 | −1.99 −1.50 0.87 | 0.24 |
| F4 | 2.64 | 1.99 1.51 0.87 | 0.24 |
| Ag41 | 3.51 | 2.23 0.00 2.71 | 0.05 |
| Ag47 | 3.52 | −2.24 0.01 2.71 | 0.07 |
| Br21 | 4.01 | 0.00 0.00 4.01 | 0.09 |
| Cs58 | 4.12 | 0.01 −3.39 2.35 | 0.11 |
| Cs50 | 4.12 | −0.01 3.39 2.34 | 0.12 |
| Cs51 | 4.17 | 2.25 −0.01 −3.51 | 0.08 |
| Cs57 | 4.17 | −2.24 0.00 −3.52 | 0.09 |

VASP's levels round the last filled one were these, in eV.

```
 k-point     1 :       0.2300    0.2700   -0.2500
  band No.  band energies     occupation
    236      -0.4638      2.00000
    237      -0.3962      2.00000
    238      -0.3071      2.00000
    239      -0.2231      2.00000
    240      -0.1747      2.00000
    241      -0.1198      2.00000
    242       3.3827      0.00000
    243       4.0599      0.00000
    244       4.1723      0.00000
    245       4.2169      0.00000
    246       4.4154      0.00000
    247       4.5670      0.00000
```

The mean potential at the atoms differs from the perfect cell's so that −0.100 eV is added to each, and the perfect cell's highest filled level, −0.271 eV, is taken away. The shares are from VASP's projections on the atoms.

| Band | Level (eV) | Filling | Atoms spanned | Largest shares |
|---|---|---|---|---|
| 241 | 0.05 | 1.00 | 16.5 | Ag49 11%, Ag42 10%, Ag46 9% |
| 242 | 3.55 | 0.00 | 32.7 | Ag47 7%, Ag41 6%, Ag40 5% |

VASP's potentials at the atoms were these, in eV.

```
       1 -81.9887       2 -82.0008       3 -81.9793       4 -81.9598       5 -81.4405
       6 -81.5005       7 -81.5280       8 -81.4843       9 -81.5082      10 -81.4672
      11 -81.4849      12 -81.5223      13 -81.4433      14 -81.4813      15 -81.9901
      16 -81.9786      17 -81.5142      18 -81.4379      19 -81.4944      20 -81.4911
      21 -69.4220      22 -69.3236      23 -69.2957      24 -69.2936      25 -69.4259
      26 -69.3135      27 -69.4213      28 -69.3143      29 -69.3081      30 -69.3079
      31 -15.6538      32 -15.6269      33 -15.5374      34 -15.7560      35 -15.6720
      36 -15.7562      37 -15.6373      38 -15.6215      39 -15.6476      40 -81.5164
      41 -81.7124      42 -81.3859      43 -81.4111      44 -81.4145      45 -81.4224
      46 -81.3690      47 -81.7171      48 -81.5063      49 -81.3917      50 -55.0490
      51 -55.0735      52 -55.1147      53 -55.0036      54 -55.2524      55 -54.9849
      56 -55.1131      57 -55.0677      58 -55.0562      59 -54.9914      60 -42.8107
```

The point-charge model gives +0.261 eV for the images. Beyond 5.45 Å the 32 far atoms' potentials differ from the model's by −0.084 V, with a scatter of 0.051 V. So E_corr = 0.261 − (+1)(−0.084) = +0.345 eV.

E_defect − E_perfect = −919.6960 − (−903.0530) = −16.643 eV.

With the second sampling of k the same atoms gave this.

```
   1 F= -.91969007E+03 E0= -.91969007E+03  d E =-.758821E-21
```

There the difference is −919.6901 − (−903.0437) = −16.646 eV. The error bar is √(0.003² + 0.051² + 0.001²), which is rounded to 0.05 eV.

Against the pure elements, with E_F = 0, E_f = −16.643 + (0.345) + (−13.638) − (−26.195) + (+1)(−0.726) = −4.47 ± 0.05 eV. It becomes −4.47 + (−3.48) − (−7.99) = 0.05 eV when F-rich and −4.47 + (−3.24) − (−7.51) = −0.19 eV when F-poor.

##### Charge 0

VASP printed this energy after each step of the relaxation, in eV, and then these last iterations.

```
   1 F= -.91610247E+03 E0= -.91610214E+03  d E =-.662185E-03  mag=     0.9833
   1 F= -.91632617E+03 E0= -.91632591E+03  d E =-.916326E+03  mag=     0.9870
   2 F= -.91635096E+03 E0= -.91635069E+03  d E =-.916351E+03  mag=     0.9866
   3 F= -.91635647E+03 E0= -.91635620E+03  d E =-.916356E+03  mag=     0.9860
   4 F= -.91635852E+03 E0= -.91635823E+03  d E =-.916359E+03  mag=     0.9852
   1 F= -.91635899E+03 E0= -.91635871E+03  d E =-.576699E-03  mag=     0.9853

       N       E                     dE             d eps       ncg     rms          rms(c)
DAV:   1    -0.916358992944E+03   -0.91636E+03   -0.34403E-05   630   0.155E-02    0.799E-03
DAV:   2    -0.916358993584E+03   -0.64071E-06   -0.40303E-06   600   0.495E-03    0.529E-03
DAV:   3    -0.916358993646E+03   -0.61402E-07   -0.74563E-07   600   0.230E-03    0.464E-03
DAV:   4    -0.916358993459E+03    0.18712E-06   -0.22217E-06   570   0.937E-03
   1 F= -.91635899E+03 E0= -.91635871E+03  d E =-.576699E-03  mag=     0.9853

  free  energy   TOTEN  =      -916.35899346 eV
  energy  without entropy=     -916.35841676  energy(sigma->0) =     -916.35870511
```

It started from PET-MAD's structure, with the bonds round one or two ions bent to hold the extra charge, slightly shaken. In 6 steps F fell by 0.26 eV, E0 ended at −916.3587 eV, and the largest force ended at 0.018 eV/Å. The cell's moment is 0.98 μB. The relaxation and the second sampling of k took 13 min of wall time on 60 CPU cores.

Its atoms are F 1 to 20, Br 21 to 30, Rb 31 to 39, Ag 40 to 49, Cs 50 to 59 and Ba 60. These are the relaxed atoms nearest to the defect, and any others that moved far or hold much spin, with the moments that VASP found in their spheres.

| Atom | From the defect (Å) | Offset x, y, z (Å) | Moved (Å) | Moment (μB) |
|---|---|---|---|---|
| Ba60 (the defect's) | 0.00 | 0.00 0.00 0.00 | 0.01 | 0.01 |
| F1 | 2.58 | −0.02 1.61 −2.02 | 0.17 | 0.00 |
| F2 | 2.58 | −0.01 −1.61 −2.01 | 0.17 | 0.00 |
| F3 | 2.63 | 1.98 −1.52 0.83 | 0.25 | 0.00 |
| F16 | 2.63 | −1.98 1.52 0.83 | 0.25 | 0.00 |
| F15 | 2.63 | −1.99 −1.51 0.83 | 0.25 | 0.00 |
| F4 | 2.63 | 1.99 1.52 0.83 | 0.24 | 0.00 |
| Ag41 | 3.49 | 2.20 0.00 2.71 | 0.04 | 0.03 |
| Ag47 | 3.50 | −2.21 0.02 2.71 | 0.06 | 0.03 |
| Br21 | 4.07 | 0.00 −0.01 4.07 | 0.02 | 0.01 |
| Cs58 | 4.11 | 0.00 −3.38 2.33 | 0.11 | 0.00 |
| Cs50 | 4.11 | −0.01 3.38 2.33 | 0.11 | 0.00 |
| Cs57 | 4.17 | −2.24 0.00 −3.52 | 0.08 | 0.00 |
| Cs51 | 4.18 | 2.24 −0.01 −3.52 | 0.08 | 0.00 |

VASP's levels round the last filled one were these, in eV.

```
 spin component 1
 k-point     1 :       0.2300    0.2700   -0.2500
  band No.  band energies     occupation
    237      -0.4238      1.00000
    238      -0.3103      1.00000
    239      -0.2298      1.00000
    240      -0.1877      1.00000
    241      -0.1304      1.00000
    242       3.2892      0.99263
    243       3.9504      0.00000
    244       4.0800      0.00000
    245       4.1238      0.00000
    246       4.3007      0.00000
    247       4.4447      0.00000
    248       4.6299      0.00000
 spin component 2
 k-point     1 :       0.2300    0.2700   -0.2500
  band No.  band energies     occupation
    236      -0.4843      1.00000
    237      -0.4089      1.00000
    238      -0.2920      1.00000
    239      -0.2138      1.00000
    240      -0.1731      1.00000
    241      -0.1147      1.00000
    242       3.3582      0.00737
    243       4.0325      0.00000
    244       4.1431      0.00000
    245       4.1930      0.00000
    246       4.3612      0.00000
    247       4.5088      0.00000
```

The mean potential at the atoms differs from the perfect cell's so that −0.098 eV is added to each, and the perfect cell's highest filled level, −0.271 eV, is taken away. The shares are from VASP's projections on the atoms.

| Spin | Band | Level (eV) | Filling | Atoms spanned | Largest shares |
|---|---|---|---|---|---|
| up | 242 | 3.46 | 0.99 | 32 | Ag47 7%, Ag41 7%, Ag40 5% |
| up | 243 | 4.12 | 0.00 | 18.9 | Ag47 14%, Ag41 12%, Br21 6% |
| down | 241 | 0.06 | 1.00 | 17.3 | Ag49 11%, Ag43 8%, Ag42 8% |
| down | 242 | 3.53 | 0.01 | 32.5 | Ag47 7%, Ag41 6%, Ag40 5% |

The orbital that holds the electron, or part of it, spans 32 atoms and lies near the conduction band's edge, so the electron has gone to the band. From this start the defect doesn't localise that carrier, so this isn't counted as a charge state of its own. The carrier is taken as free, which leaves out any weaker binding.

##### Its transition levels

Only charge +1 counts as a state of its own, so no level is found.

#### The H interstitial, from void 7

##### Charge +1

VASP printed this energy after each step of the relaxation, in eV, and then these last iterations.

```
   1 F= -.90744694E+03 E0= -.90744694E+03  d E =-.554813E-17
   1 F= -.90750363E+03 E0= -.90750363E+03  d E =-.907504E+03
   2 F= -.90751960E+03 E0= -.90751960E+03  d E =-.907520E+03
   3 F= -.90752742E+03 E0= -.90752742E+03  d E =-.907527E+03
   4 F= -.90753072E+03 E0= -.90753072E+03  d E =-.907531E+03
   5 F= -.90753207E+03 E0= -.90753207E+03  d E =-.907532E+03
   1 F= -.90753266E+03 E0= -.90753266E+03  d E =-.205197E-13

       N       E                     dE             d eps       ncg     rms          rms(c)
...
DAV:   6    -0.907533532787E+03    0.81756E-03   -0.11203E-02   520   0.304E-01    0.151E-01
DAV:   7    -0.907533102856E+03    0.42993E-03   -0.10959E-03   536   0.120E-01    0.113E-01
DAV:   8    -0.907532754573E+03    0.34828E-03   -0.38001E-03   600   0.260E-01    0.685E-02
DAV:   9    -0.907532823020E+03   -0.68447E-04   -0.13463E-03   512   0.928E-02    0.958E-02
DAV:  10    -0.907532673133E+03    0.14989E-03   -0.62985E-04   400   0.861E-02    0.304E-02
DAV:  11    -0.907532655849E+03    0.17285E-04   -0.22671E-04   304   0.393E-02
   1 F= -.90753266E+03 E0= -.90753266E+03  d E =-.205197E-13

  free  energy   TOTEN  =      -907.53265585 eV
  energy  without entropy=     -907.53265585  energy(sigma->0) =     -907.53265585
```

At this charge every ion could keep its nominal one. It started from PET-MAD's structure, slightly shaken. In 7 steps F fell by 0.09 eV, E0 ended at −907.5327 eV, and the largest force ended at 0.048 eV/Å. Its electrons are even in number, and this run had no unpaired spins. The relaxation and the second sampling of k took 14 min of wall time on 16 CPU cores.

Its atoms are H 1, F 2 to 21, Br 22 to 31, Rb 32 to 41, Ag 42 to 51 and Cs 52 to 61. These are the relaxed atoms nearest to the defect, and any others that moved far.

| Atom | From the defect (Å) | Offset x, y, z (Å) | Moved (Å) |
|---|---|---|---|
| H1 (the defect's) | 0.00 | 0.00 0.00 0.00 |  |
| F2 | 1.09 | 0.00 −1.08 0.14 | 0.44 |
| F7 | 1.21 | 0.00 1.21 −0.01 | 0.49 |
| Rb39 | 2.70 | −2.44 0.10 1.15 | 0.27 |
| Rb33 | 2.71 | 2.44 0.08 1.16 | 0.29 |
| Ag42 | 2.79 | −0.01 1.14 −2.55 | 1.43 |
| Br29 | 3.66 | −2.22 −0.08 −2.91 | 0.19 |
| Br23 | 3.67 | 2.21 −0.09 −2.93 | 0.19 |
| Rb32 | 3.88 | 0.01 −3.14 2.28 | 0.07 |
| Rb34 | 4.03 | 0.00 3.33 2.28 | 0.06 |
| Cs59 | 4.07 | −2.17 −3.22 −1.23 | 0.04 |
| Cs53 | 4.13 | 2.24 −3.25 −1.24 | 0.10 |
| F17 | 4.22 | −2.14 −1.59 3.27 | 0.04 |
| F5 | 4.24 | 2.16 −1.62 3.27 | 0.02 |

VASP's levels round the last filled one were these, in eV.

```
 k-point     1 :       0.2300    0.2700   -0.2500
  band No.  band energies     occupation
    235      -0.5555      2.00000
    236      -0.4697      2.00000
    237      -0.4306      2.00000
    238      -0.3000      2.00000
    239      -0.2618      2.00000
    240      -0.1707      2.00000
    241       3.2114      0.00000
    242       3.9425      0.00000
    243       4.1092      0.00000
    244       4.1378      0.00000
    245       4.3229      0.00000
    246       4.4651      0.00000
```

The mean potential at the atoms differs from the perfect cell's so that +0.029 eV is added to each, and the perfect cell's highest filled level, −0.271 eV, is taken away. The shares are from VASP's projections on the atoms.

| Band | Level (eV) | Filling | Atoms spanned | Largest shares |
|---|---|---|---|---|
| 240 | 0.13 | 1.00 | 13.3 | Ag51 16%, Ag45 11%, Ag47 10% |
| 241 | 3.51 | 0.00 | 24.1 | Ag42 13%, Ag43 6%, Ag49 6% |

VASP's potentials at the atoms were these, in eV.

```
       1 -40.8775       2 -83.7839       3 -81.6878       4 -81.6045       5 -81.6371
       6 -81.6498       7 -83.4417       8 -81.5727       9 -81.5333      10 -81.5826
      11 -81.5688      12 -81.4938      13 -81.5312      14 -81.6350      15 -81.7455
      16 -81.5991      17 -81.6619      18 -81.6017      19 -81.7628      20 -81.5786
      21 -81.5411      22 -69.9750      23 -69.4584      24 -69.3321      25 -69.3932
      26 -69.3974      27 -69.3711      28 -69.3922      29 -69.4972      30 -69.3145
      31 -69.3572      32 -15.9179      33 -15.9376      34 -15.9286      35 -15.6844
      36 -15.7072      37 -15.6979      38 -15.7561      39 -15.9376      40 -15.6930
      41 -15.7010      42 -82.1990      43 -81.5738      44 -81.4768      45 -81.4452
      46 -81.5576      47 -81.4424      48 -81.5994      49 -81.5857      50 -81.5039
      51 -81.4359      52 -55.0952      53 -55.1805      54 -55.0240      55 -55.3077
      56 -55.0886      57 -55.0166      58 -55.0822      59 -55.2117      60 -55.1800
      61 -55.3339
```

The point-charge model gives +0.261 eV for the images. Beyond 5.45 Å the 32 far atoms' potentials differ from the model's by −0.019 V, with a scatter of 0.038 V. So E_corr = 0.261 − (+1)(−0.019) = +0.280 eV.

E_defect − E_perfect = −907.5327 − (−903.0530) = −4.480 eV.

With the second sampling of k the same atoms gave this.

```
   1 F= -.90752596E+03 E0= -.90752596E+03  d E =-.185107E-28
```

There the difference is −907.5260 − (−903.0437) = −4.482 eV. The error bar is √(0.003² + 0.038² + 0.001²), which is rounded to 0.04 eV.

Against the pure elements, with E_F = 0, E_f = −4.480 + (0.280) − (−3.410) + (+1)(−0.726) = −1.52 ± 0.04 eV. It becomes −1.52 − (−1.05) = −0.46 eV when F-rich and −1.52 − (−0.81) = −0.70 eV when F-poor.

##### Charge 0

VASP printed this energy after each step of the relaxation, in eV, and then these last iterations.

```
   1 F= -.90403311E+03 E0= -.90403303E+03  d E =-.158100E-03  mag=     0.9966
   1 F= -.90430943E+03 E0= -.90430942E+03  d E =-.904309E+03  mag=     0.9994
   2 F= -.90432018E+03 E0= -.90432018E+03  d E =-.904320E+03  mag=     0.9999
   3 F= -.90436619E+03 E0= -.90436619E+03  d E =-.904366E+03  mag=     0.9999
   4 F= -.90437447E+03 E0= -.90437446E+03  d E =-.904374E+03  mag=     1.0000
   5 F= -.90438448E+03 E0= -.90438448E+03  d E =-.904384E+03  mag=     1.0000
   6 F= -.90439092E+03 E0= -.90439092E+03  d E =-.904391E+03  mag=     1.0000
   7 F= -.90439485E+03 E0= -.90439485E+03  d E =-.904395E+03  mag=     1.0000
   8 F= -.90439863E+03 E0= -.90439863E+03  d E =-.904399E+03  mag=     1.0000
   9 F= -.90440449E+03 E0= -.90440449E+03  d E =-.904404E+03  mag=     1.0000
  10 F= -.90442551E+03 E0= -.90442551E+03  d E =-.904426E+03  mag=     1.0000
  11 F= -.90443566E+03 E0= -.90443566E+03  d E =-.904436E+03  mag=     1.0000
  12 F= -.90446275E+03 E0= -.90446275E+03  d E =-.904463E+03  mag=     1.0000
  13 F= -.90452313E+03 E0= -.90452313E+03  d E =-.904523E+03  mag=     1.0000
  14 F= -.90455647E+03 E0= -.90455647E+03  d E =-.904556E+03  mag=     1.0000
  15 F= -.90459535E+03 E0= -.90459535E+03  d E =-.904595E+03  mag=     1.0000
  16 F= -.90462204E+03 E0= -.90462204E+03  d E =-.904622E+03  mag=     1.0000
  17 F= -.90467907E+03 E0= -.90467907E+03  d E =-.904679E+03  mag=     1.0000
  18 F= -.90471466E+03 E0= -.90471466E+03  d E =-.904715E+03  mag=     1.0000
  19 F= -.90474530E+03 E0= -.90474530E+03  d E =-.904745E+03  mag=     1.0000
  20 F= -.90476627E+03 E0= -.90476627E+03  d E =-.904766E+03  mag=     1.0000
  21 F= -.90477837E+03 E0= -.90477837E+03  d E =-.904778E+03  mag=     1.0000
  22 F= -.90478759E+03 E0= -.90478759E+03  d E =-.904788E+03  mag=     1.0000
  23 F= -.90479493E+03 E0= -.90479493E+03  d E =-.904795E+03  mag=     1.0000
  24 F= -.90479926E+03 E0= -.90479926E+03  d E =-.904799E+03  mag=     1.0000
   1 F= -.90480132E+03 E0= -.90480132E+03  d E =-.484467E-38  mag=     1.0000

       N       E                     dE             d eps       ncg     rms          rms(c)
DAV:   1    -0.904801319635E+03   -0.90480E+03   -0.27034E-05   600   0.125E-02    0.285E-03
DAV:   2    -0.904801320019E+03   -0.38349E-06   -0.25023E-06   600   0.362E-03    0.255E-03
DAV:   3    -0.904801319961E+03    0.57706E-07   -0.37540E-07   600   0.141E-03    0.246E-03
DAV:   4    -0.904801319784E+03    0.17667E-06   -0.20459E-07   600   0.196E-03
   1 F= -.90480132E+03 E0= -.90480132E+03  d E =-.484467E-38  mag=     1.0000

  free  energy   TOTEN  =      -904.80131978 eV
  energy  without entropy=     -904.80131978  energy(sigma->0) =     -904.80131978
```

It has 1 electron more than the nominal charges would give. It started from PET-MAD's structure, with the bonds round one or two ions bent to hold the extra charge, slightly shaken. In 26 steps F fell by 0.77 eV, E0 ended at −904.8013 eV, and the largest force ended at 0.068 eV/Å. The cell's moment is 1.00 μB. The relaxation and the second sampling of k took 16 min of wall time on 60 CPU cores.

Its atoms are H 1, F 2 to 21, Br 22 to 31, Rb 32 to 41, Ag 42 to 51 and Cs 52 to 61. These are the relaxed atoms nearest to the defect, and any others that moved far or hold much spin, with the moments that VASP found in their spheres.

| Atom | From the defect (Å) | Offset x, y, z (Å) | Moved (Å) | Moment (μB) |
|---|---|---|---|---|
| H1 (the defect's) | 0.00 | 0.00 0.00 0.00 |  | 0.00 |
| F7 | 1.13 | 0.00 0.81 0.79 | 2.28 | 0.01 |
| F2 | 1.15 | 0.00 −0.86 −0.76 | 0.13 | 0.01 |
| Rb39 | 2.72 | −2.60 0.79 0.17 | 0.41 | 0.02 |
| Rb33 | 2.72 | 2.61 0.76 0.19 | 0.48 | 0.02 |
| Ag42 | 2.80 | −0.02 1.61 −2.29 | 0.91 | 0.24 |
| Rb32 | 2.92 | 0.00 −2.53 1.45 | 0.16 | 0.00 |
| F17 | 3.36 | −2.27 −0.96 2.28 | 0.09 | 0.00 |
| F5 | 3.38 | 2.29 −0.99 2.29 | 0.16 | 0.00 |
| Cs52 | 3.70 | −0.01 0.77 3.62 | 0.06 | 0.00 |
| Cs59 | 3.97 | −2.15 −2.49 −2.22 | 0.07 | 0.00 |
| Cs53 | 3.97 | 2.19 −2.50 −2.18 | 0.06 | 0.00 |
| Rb34 | 3.98 | −0.03 3.80 1.17 | 0.27 | 0.02 |
| F8 | 4.06 | 2.28 2.45 2.28 | 0.14 | 0.00 |

VASP's levels round the last filled one were these, in eV.

```
 spin component 1
 k-point     1 :       0.2300    0.2700   -0.2500
  band No.  band energies     occupation
    236      -0.5401      1.00000
    237      -0.4698      1.00000
    238      -0.3987      1.00000
    239      -0.3360      1.00000
    240      -0.2444      1.00000
    241       1.7173      1.00000
    242       3.4159      0.00000
    243       4.0298      0.00000
    244       4.0994      0.00000
    245       4.1850      0.00000
    246       4.3896      0.00000
    247       4.5912      0.00000
 spin component 2
 k-point     1 :       0.2300    0.2700   -0.2500
  band No.  band energies     occupation
    235      -0.5925      1.00000
    236      -0.5366      1.00000
    237      -0.4235      1.00000
    238      -0.3681      1.00000
    239      -0.3295      1.00000
    240      -0.2404      1.00000
    241       2.8167      0.00000
    242       3.5098      0.00000
    243       4.0365      0.00000
    244       4.1072      0.00000
    245       4.2074      0.00000
    246       4.4240      0.00000
```

The mean potential at the atoms differs from the perfect cell's so that +0.028 eV is added to each, and the perfect cell's highest filled level, −0.271 eV, is taken away. The shares are from VASP's projections on the atoms.

| Spin | Band | Level (eV) | Filling | Atoms spanned | Largest shares |
|---|---|---|---|---|---|
| up | 241 | 2.02 | 1.00 | 3.1 | Ag42 55%, Br29 8%, Br23 8% |
| up | 242 | 3.71 | 0.00 | 32.5 | Ag44 6%, Ag50 6%, Ag45 5% |
| down | 240 | 0.06 | 1.00 | 9.5 | Ag51 21%, Ag45 16%, Br24 10% |
| down | 241 | 3.12 | 0.00 | 4.4 | Ag42 46%, Br29 7%, Br23 6% |

E_defect − E_perfect = −904.8013 − (−903.0530) = −1.748 eV.

With the second sampling of k the same atoms gave this.

```
   1 F= -.90479523E+03 E0= -.90479523E+03  d E =-.438133E-20  mag=     1.0000
```

There the difference is −904.7952 − (−903.0437) = −1.752 eV. The error bar is √(0.003² + 0.001²), which is rounded to 0.01 eV.

Against the pure elements, with E_F = 0, E_f = −1.748 − (−3.410) = 1.66 ± 0.01 eV. It becomes 1.66 − (−1.05) = 2.71 eV when F-rich and 1.66 − (−0.81) = 2.47 eV when F-poor.

##### Charge −1, started in void 1, away from the host's anions

VASP printed this energy after each step of the relaxation, in eV, and then these last iterations.

```
   1 F= -.90178660E+03 E0= -.90178660E+03  d E =-.513801E-36
   1 F= -.90239010E+03 E0= -.90239010E+03  d E =-.902390E+03
   2 F= -.90247868E+03 E0= -.90247868E+03  d E =-.902479E+03
   3 F= -.90254576E+03 E0= -.90254576E+03  d E =-.902546E+03
   4 F= -.90258057E+03 E0= -.90258057E+03  d E =-.902581E+03
   5 F= -.90258766E+03 E0= -.90258766E+03  d E =-.902588E+03
   6 F= -.90259507E+03 E0= -.90259507E+03  d E =-.902595E+03
   7 F= -.90259758E+03 E0= -.90259758E+03  d E =-.902598E+03
   1 F= -.90259871E+03 E0= -.90259871E+03  d E =-.249540E-15

       N       E                     dE             d eps       ncg     rms          rms(c)
...
DAV:   4    -0.902599710661E+03   -0.17336E-02   -0.71406E-02   536   0.635E-01    0.297E-01
DAV:   5    -0.902599243161E+03    0.46750E-03   -0.50146E-03   544   0.197E-01    0.209E-01
DAV:   6    -0.902599054454E+03    0.18871E-03   -0.68373E-03   536   0.257E-01    0.137E-01
DAV:   7    -0.902598896495E+03    0.15796E-03   -0.73946E-04   520   0.848E-02    0.114E-01
DAV:   8    -0.902598657909E+03    0.23859E-03   -0.20734E-03   512   0.166E-01    0.367E-02
DAV:   9    -0.902598712170E+03   -0.54261E-04   -0.72522E-04   472   0.780E-02
   1 F= -.90259871E+03 E0= -.90259871E+03  d E =-.249540E-15

  free  energy   TOTEN  =      -902.59871217 eV
  energy  without entropy=     -902.59871217  energy(sigma->0) =     -902.59871217
```

It has 2 electrons more than the nominal charges would give. It started from the perfect crystal's positions, slightly shaken. In 9 steps F fell by 0.81 eV, E0 ended at −902.5987 eV, and the largest force ended at 0.027 eV/Å. Its electrons are even in number, and this run had no unpaired spins. The relaxation and the second sampling of k took 13 min of wall time on 16 CPU cores.

Its atoms are H 1, F 2 to 21, Br 22 to 31, Rb 32 to 41, Ag 42 to 51 and Cs 52 to 61. These are the relaxed atoms nearest to the defect, and any others that moved far.

| Atom | From the defect (Å) | Offset x, y, z (Å) | Moved (Å) |
|---|---|---|---|
| H1 (the defect's) | 0.00 | 0.00 0.00 0.00 |  |
| Rb35 | 2.48 | 2.16 −0.04 −1.21 | 0.01 |
| Rb41 | 2.49 | −2.18 −0.03 −1.20 | 0.01 |
| Cs54 | 2.55 | −0.03 −0.05 2.55 | 0.26 |
| Rb36 | 2.94 | −0.01 2.94 −0.01 | 0.31 |
| F11 | 3.01 | −0.02 1.70 −2.48 | 0.35 |
| Rb34 | 3.01 | −0.02 −3.01 0.00 | 0.31 |
| F6 | 3.02 | −0.01 −1.76 −2.46 | 0.32 |
| F12 | 3.08 | 2.36 1.69 1.02 | 0.21 |
| F21 | 3.12 | −2.37 −1.74 1.05 | 0.20 |
| F4 | 3.12 | −2.41 1.70 1.03 | 0.23 |
| F9 | 3.12 | 2.37 −1.77 1.01 | 0.22 |
| Ag44 | 4.01 | 0.02 −0.04 −4.01 | 0.14 |
| Ag47 | 4.74 | 2.16 3.26 2.69 | 0.00 |

VASP's levels round the last filled one were these, in eV.

```
 k-point     1 :       0.2300    0.2700   -0.2500
  band No.  band energies     occupation
    236      -0.5628      2.00000
    237      -0.5055      2.00000
    238      -0.4293      2.00000
    239      -0.3809      2.00000
    240      -0.3222      2.00000
    241       1.5961      2.00000
    242       3.2450      0.00000
    243       3.9297      0.00000
    244       4.0099      0.00000
    245       4.0750      0.00000
    246       4.2810      0.00000
    247       4.4541      0.00000
```

The mean potential at the atoms differs from the perfect cell's so that +0.005 eV is added to each, and the perfect cell's highest filled level, −0.271 eV, is taken away. The shares are from VASP's projections on the atoms.

| Band | Level (eV) | Filling | Atoms spanned | Largest shares |
|---|---|---|---|---|
| 241 | 1.87 | 1.00 | 3.2 | H1 52%, Rb35 13%, Rb41 13% |
| 242 | 3.52 | 0.00 | 34 | Ag46 5%, Ag49 5%, Ag42 5% |

VASP's potentials at the atoms were these, in eV.

```
       1 -32.4666       2 -81.7888       3 -81.7692       4 -81.4971       5 -81.6865
       6 -81.4881       7 -81.6812       8 -81.6714       9 -81.5175      10 -81.6497
      11 -81.4722      12 -81.5090      13 -81.6752      14 -81.7697      15 -81.7436
      16 -81.7739      17 -81.8034      18 -81.7562      19 -81.7582      20 -81.6730
      21 -81.5209      22 -69.5604      23 -69.6430      24 -69.6262      25 -69.5259
      26 -69.6286      27 -69.6021      28 -69.5463      29 -69.6056      30 -69.5187
      31 -69.5428      32 -15.7971      33 -15.8765      34 -15.7295      35 -15.4259
      36 -15.7255      37 -15.8898      38 -15.8076      39 -15.8832      40 -15.6896
      41 -15.4317      42 -81.7510      43 -81.6382      44 -81.4254      45 -81.6470
      46 -81.7632      47 -81.6219      48 -81.6875      49 -81.7257      50 -81.7038
      51 -81.6174      52 -55.2969      53 -55.2321      54 -54.7491      55 -55.2499
      56 -55.3045      57 -55.1938      58 -55.1195      59 -55.2851      60 -55.1355
      61 -55.1963
```

The point-charge model gives +0.261 eV for the images. Beyond 5.45 Å the 25 far atoms' potentials differ from the model's by −0.002 V, with a scatter of 0.039 V. So E_corr = 0.261 − (−1)(−0.002) = +0.258 eV.

E_defect − E_perfect = −902.5987 − (−903.0530) = 0.454 eV.

With the second sampling of k the same atoms gave this.

```
   1 F= -.90258596E+03 E0= -.90258596E+03  d E =-.546002E-19
```

There the difference is −902.5860 − (−903.0437) = 0.458 eV. The error bar is √(0.003² + 0.039² + 0.001²), which is rounded to 0.04 eV.

Against the pure elements, with E_F = 0, E_f = 0.454 + (0.258) − (−3.410) + (−1)(−0.726) = 4.85 ± 0.04 eV. It becomes 4.85 − (−1.05) = 5.90 eV when F-rich and 4.85 − (−0.81) = 5.66 eV when F-poor.

##### Charge −1, another start

VASP printed this energy after each step of the relaxation, in eV, and then these last iterations.

```
   1 F= -.90098065E+03 E0= -.90098065E+03  d E =-.140854E-37
   1 F= -.90113751E+03 E0= -.90113751E+03  d E =-.901138E+03
   2 F= -.90119256E+03 E0= -.90119256E+03  d E =-.901193E+03
   3 F= -.90122864E+03 E0= -.90122864E+03  d E =-.901229E+03
   4 F= -.90125874E+03 E0= -.90125874E+03  d E =-.901259E+03
   5 F= -.90128225E+03 E0= -.90128225E+03  d E =-.901282E+03
   6 F= -.90132280E+03 E0= -.90132280E+03  d E =-.901323E+03
   7 F= -.90138708E+03 E0= -.90138708E+03  d E =-.901387E+03
   8 F= -.90145185E+03 E0= -.90145185E+03  d E =-.901452E+03
   9 F= -.90150953E+03 E0= -.90150953E+03  d E =-.901510E+03
  10 F= -.90163079E+03 E0= -.90163079E+03  d E =-.901631E+03
  11 F= -.90184681E+03 E0= -.90184681E+03  d E =-.901847E+03
  12 F= -.90197003E+03 E0= -.90197003E+03  d E =-.901970E+03
  13 F= -.90215978E+03 E0= -.90215978E+03  d E =-.902160E+03
  14 F= -.90216103E+03 E0= -.90216103E+03  d E =-.902161E+03
  15 F= -.90229506E+03 E0= -.90229506E+03  d E =-.902295E+03
  16 F= -.90232440E+03 E0= -.90232440E+03  d E =-.902324E+03
  17 F= -.90235022E+03 E0= -.90235022E+03  d E =-.902350E+03
  18 F= -.90237417E+03 E0= -.90237417E+03  d E =-.902374E+03
  19 F= -.90239019E+03 E0= -.90239019E+03  d E =-.902390E+03
  20 F= -.90239940E+03 E0= -.90239940E+03  d E =-.902399E+03
  21 F= -.90240489E+03 E0= -.90240489E+03  d E =-.902405E+03
  22 F= -.90240922E+03 E0= -.90240922E+03  d E =-.902409E+03
  23 F= -.90241241E+03 E0= -.90241241E+03  d E =-.902412E+03
   1 F= -.90241501E+03 E0= -.90241501E+03  d E =-.660478E-21

       N       E                     dE             d eps       ncg     rms          rms(c)
...
DAV:   4    -0.902417535262E+03    0.30453E-02   -0.12122E-01   544   0.844E-01    0.394E-01
DAV:   5    -0.902416602386E+03    0.93288E-03   -0.11180E-02   544   0.266E-01    0.305E-01
DAV:   6    -0.902415578898E+03    0.10235E-02   -0.82329E-03   536   0.303E-01    0.139E-01
DAV:   7    -0.902415202574E+03    0.37632E-03   -0.14113E-03   528   0.120E-01    0.916E-02
DAV:   8    -0.902415038501E+03    0.16407E-03   -0.28624E-03   616   0.189E-01    0.629E-02
DAV:   9    -0.902415010751E+03    0.27750E-04   -0.51441E-04   424   0.580E-02
   1 F= -.90241501E+03 E0= -.90241501E+03  d E =-.660478E-21

  free  energy   TOTEN  =      -902.41501075 eV
  energy  without entropy=     -902.41501075  energy(sigma->0) =     -902.41501075
```

It has 2 electrons more than the nominal charges would give. It started from PET-MAD's structure, slightly shaken. In 25 steps F fell by 1.43 eV, E0 ended at −902.4150 eV, and the largest force ended at 0.038 eV/Å. Its electrons are even in number, and this run had no unpaired spins. The relaxation and the second sampling of k took 17 min of wall time on 16 CPU cores.

Its atoms are H 1, F 2 to 21, Br 22 to 31, Rb 32 to 41, Ag 42 to 51 and Cs 52 to 61. These are the relaxed atoms nearest to the defect, and any others that moved far.

| Atom | From the defect (Å) | Offset x, y, z (Å) | Moved (Å) |
|---|---|---|---|
| H1 (the defect's) | 0.00 | 0.00 0.00 0.00 |  |
| F2 | 1.13 | 0.11 −0.96 −0.58 | 0.25 |
| F7 | 1.15 | −0.03 0.93 0.68 | 2.01 |
| Rb33 | 2.65 | 2.57 0.63 0.07 | 0.31 |
| Rb39 | 2.83 | −2.71 0.71 0.45 | 0.72 |
| Ag42 | 2.99 | −0.87 1.24 −2.58 | 1.14 |
| Rb32 | 3.08 | 0.10 −2.67 1.53 | 0.19 |
| F5 | 3.42 | 2.33 −1.08 2.26 | 0.08 |
| F17 | 3.43 | −2.14 −1.10 2.45 | 0.17 |
| Cs52 | 3.68 | 0.10 0.69 3.61 | 0.05 |
| Cs59 | 3.87 | −2.10 −2.46 −2.12 | 0.18 |
| Br23 | 3.95 | 1.75 0.62 −3.48 | 0.70 |
| Rb34 | 3.95 | −0.04 3.76 1.22 | 0.26 |
| F8 | 3.95 | 2.26 2.43 2.14 | 0.19 |
| Ag48 | 4.54 | −3.53 1.08 −2.65 | 0.85 |
| F19 | 5.17 | −4.48 2.49 −0.66 | 0.38 |
| Ag46 | 5.18 | 4.26 0.80 −2.84 | 0.38 |
| Br29 | 5.33 | −2.24 −0.31 −4.83 | 1.30 |
| Cs61 | 5.42 | −2.34 4.36 −2.20 | 0.51 |
| Br30 | 5.82 | 0.11 −2.98 −5.00 | 0.34 |
| Br25 | 7.16 | −6.07 0.64 −3.75 | 0.41 |
| Br26 | 7.28 | 4.33 3.26 −4.86 | 0.71 |

These pairs are much closer than any of their kind in the perfect crystal: Ag–Ag at 2.66 Å.

VASP's levels round the last filled one were these, in eV.

```
 k-point     1 :       0.2300    0.2700   -0.2500
  band No.  band energies     occupation
    236      -0.5030      2.00000
    237      -0.3881      2.00000
    238      -0.3677      2.00000
    239      -0.1360      2.00000
    240       0.0624      2.00000
    241       1.8742      2.00000
    242       3.2769      0.00000
    243       3.8307      0.00000
    244       3.9377      0.00000
    245       4.0516      0.00000
    246       4.2127      0.00000
    247       4.4101      0.00000
```

The mean potential at the atoms differs from the perfect cell's so that +0.016 eV is added to each, and the perfect cell's highest filled level, −0.271 eV, is taken away. The shares are from VASP's projections on the atoms.

| Band | Level (eV) | Filling | Atoms spanned | Largest shares |
|---|---|---|---|---|
| 239 | 0.15 | 1.00 | 7.4 | Ag48 24%, Br29 18%, Ag42 18% |
| 240 | 0.35 | 1.00 | 5.2 | Ag47 39%, Br29 15%, Br30 7% |
| 241 | 2.16 | 1.00 | 5.5 | Ag42 32%, Ag48 24%, Br29 12% |
| 242 | 3.56 | 0.00 | 28.6 | Ag45 7%, Ag48 6%, Ag50 6% |

VASP's potentials at the atoms were these, in eV.

```
       1 -40.4612       2 -83.2293       3 -81.8422       4 -81.6739       5 -81.9491
       6 -81.7663       7 -83.0980       8 -81.8578       9 -81.8194      10 -81.4331
      11 -81.7307      12 -81.5793      13 -81.3404      14 -81.1062      15 -81.6558
      16 -81.7550      17 -81.5839      18 -81.6180      19 -81.1985      20 -81.5826
      21 -81.8732      22 -69.5400      23 -69.1960      24 -69.6788      25 -69.2752
      26 -69.3367      27 -69.5392      28 -69.6431      29 -68.5533      30 -69.1531
      31 -69.6361      32 -15.9120      33 -15.9574      34 -16.2177      35 -15.7548
      36 -15.8323      37 -15.6918      38 -15.9107      39 -15.5198      40 -15.6940
      41 -15.9592      42 -81.0663      43 -81.7469      44 -81.7595      45 -81.8534
      46 -81.6725      47 -81.3095      48 -81.1040      49 -81.6921      50 -81.8410
      51 -81.6432      52 -55.2011      53 -55.2295      54 -55.2534      55 -55.2128
      56 -55.1096      57 -54.9933      58 -55.2780      59 -55.1132      60 -55.3405
      61 -55.1044
```

The point-charge model gives +0.261 eV for the images. Beyond 5.45 Å the 29 far atoms' potentials differ from the model's by −0.081 V, with a scatter of 0.173 V. So E_corr = 0.261 − (−1)(−0.081) = +0.180 eV.

E_defect − E_perfect = −902.4150 − (−903.0530) = 0.638 eV.

With the second sampling of k the same atoms gave this.

```
   1 F= -.90238755E+03 E0= -.90238755E+03  d E =-.542587E-22
```

There the difference is −902.3876 − (−903.0437) = 0.656 eV. The error bar is √(0.018² + 0.173² + 0.002²), which is rounded to 0.18 eV.

Against the pure elements, with E_F = 0, E_f = 0.638 + (0.180) − (−3.410) + (−1)(−0.726) = 4.95 ± 0.18 eV. It becomes 4.95 − (−1.05) = 6.00 eV when F-rich and 4.95 − (−0.81) = 5.77 eV when F-poor. The first start shown for this charge has a formation energy lower by 0.105 eV, and that one counts.

##### Its transition levels

Its lowest states cross where E_F = (1.66 − (−1.52))/1 = 3.18 eV, from +1 to 0 and E_F = (4.85 − (1.66))/1 = 3.19 eV, from 0 to −1.

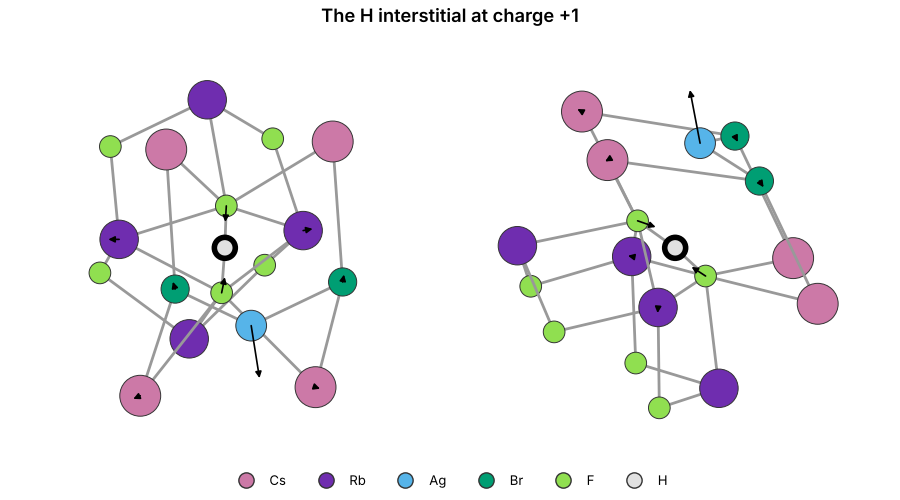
The relaxed atoms within 4.4 Å of the H interstitial at charge +1, in two views. The defect's own atom has a thick black ring. An arrow starts at an atom's new place and shows the move that brought it there, at true scale, where that is over 0.1 Å.

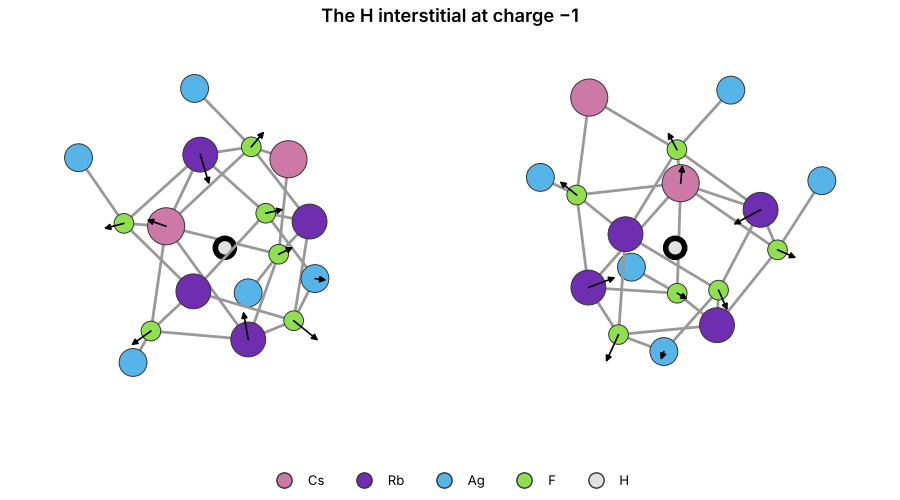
The relaxed atoms within 4.9 Å of the H interstitial at charge −1, in two views. The defect's own atom has a thick black ring. An arrow starts at an atom's new place and shows the move that brought it there, 3 times enlarged, where that is over 0.1 Å.

### All the dopants' energies

| Dopant | Charge | F-rich (eV) | F-poor (eV) | Error bar (eV) |
|---|---|---|---|---|
| Se-on-Br substitute | +1 | 0.58 | 0.67 | 0.09 |
| Se-on-Br substitute | 0 | 1.12 | 1.21 | 0.01 |
| Se-on-Br substitute | −1 | 2.38 | 2.47 | 0.20 |
| Sr-on-Ag substitute | +1 | 1.85 | 1.61 | 0.06 |
| Sr-on-Ag substitute | 0 | 5.29 | 5.05 | 0.02 |
| Sr-on-Ag substitute | −1 | 8.76 | 8.52 | 0.32 |
| O-on-F substitute | +1 | 1.72 | 1.90 | 0.15 |
| O-on-F substitute | 0 | 1.61 | 1.79 | 0.01 |
| O-on-F substitute | −1 | 3.63 | 3.81 | 0.04 |
| Ba-on-Rb substitute | +1 | 0.05 | −0.19 | 0.05 |
| H interstitial | +1 | −0.46 | −0.70 | 0.04 |
| H interstitial | 0 | 2.71 | 2.47 | 0.01 |
| H interstitial | −1 | 5.90 | 5.66 | 0.04 |

These are for a Fermi level at the valence band's top. A value that stays negative at the crystal's own Fermi level means that the dopant would alloy with it, or form a compound that wasn't counted.

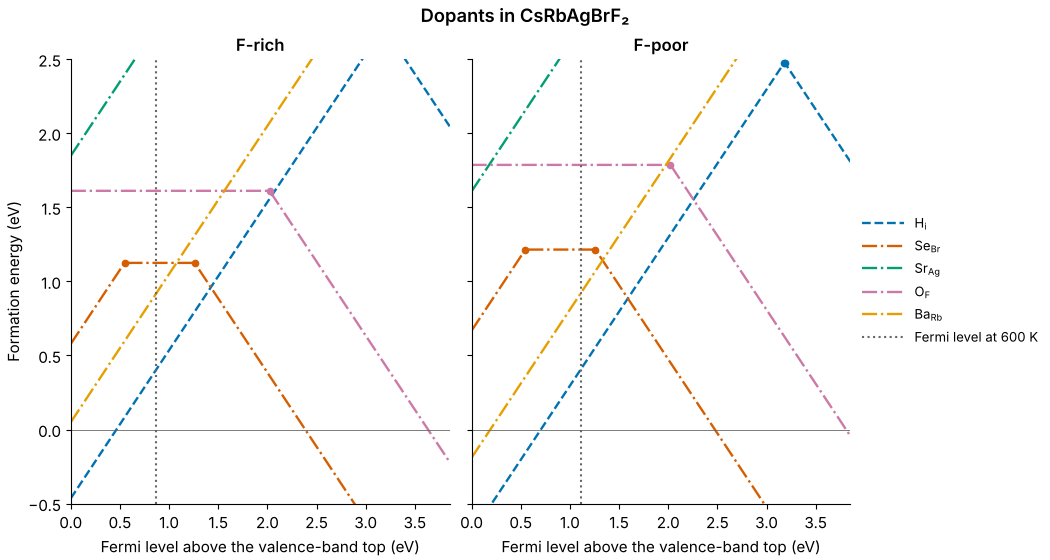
Each dopant's formation energy against the Fermi level, in the lowest of the charge states that gave an energy, under F-rich and F-poor conditions. A line's slope is the charge, and a dot is a transition level. Each dopant is as rich as its element and the binaries that were calculated allow, and its subscript is the site that it takes, or i between the sites. The dotted line is the Fermi level at which the undoped crystal is neutral at 600 K. Lines above 2.5 eV or below −0.5 eV are cut off.

| Dopant | Transition levels (eV above the valence band's top) |
|---|---|
| Se-on-Br substitute | (+1/0) at 0.55 ± 0.09; (0/−1) at 1.26 ± 0.20 |
| Sr-on-Ag substitute | (+1/0) at 3.44 ± 0.06; (0/−1) at 3.48 ± 0.32 |
| O-on-F substitute | (0/−1) at 2.02 ± 0.04 |
| Ba-on-Rb substitute | +1 throughout, of the charges tried |
| H interstitial | (+1/0) at 3.18 ± 0.04; (0/−1) at 3.19 ± 0.04; at 0 the electron is mainly on a host Ag |

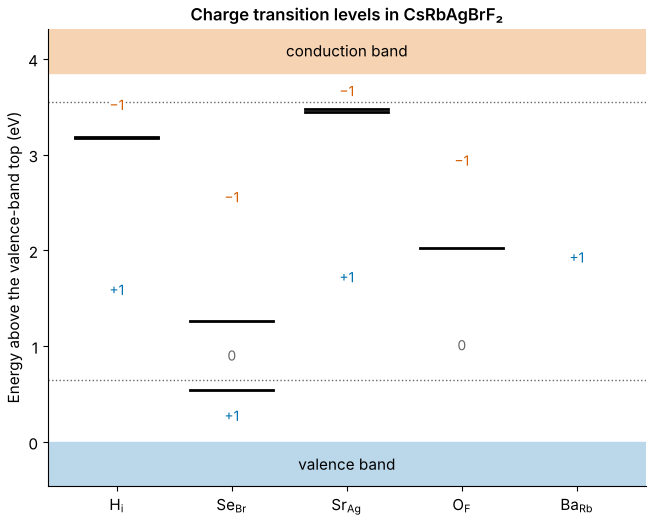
Each dopant's transition levels in the gap, as black bars, with the charge that it takes for a Fermi level between them. Only some charges were tried, so a level can be missing, most of all for a dear defect. One without a bar keeps one of those charges across the gap, and a range too narrow for a label has none. The band edges are HSE06's, and the dotted lines are those of r²SCAN+rVV10.

### What doping would give

For each dopant the neutrality of the crystal was solved again, with 1.0×10¹⁸ of its atoms per cm³ put in whether or not they would dissolve. The native defects reach equilibrium with them at 600 K, and all are then frozen and cooled to 300 K. Where native defects are cheap they take up a dopant's charge, and the carriers stay near the undoped crystal's, which has 3.1×10⁵ holes and under 1 electrons per cm³ when F-rich and 2.8×10³ holes and under 1 electrons per cm³ when F-poor.

| Dopant | Condition | Fermi level at 600 K (eV) | Commonest native defect (cm⁻³) | Fermi level at 300 K (eV) | Free holes (cm⁻³) | Free electrons (cm⁻³) | Self-trapped carriers (cm⁻³) | The sought free carrier, middle 68% of 150 draws from the error bars |
|---|---|---|---|---|---|---|---|---|
| Se-on-Br substitute | F-rich | 0.87 | Cs-on-Rb antisite, 3.4×10²¹ | 0.72 | 7.9×10⁷ | under 1 | under 1 | holes, 5.8×10³ to 1.5×10⁸ |
| Se-on-Br substitute | F-poor | 1.07 | Cs-on-Rb antisite, 3.4×10²¹ | 1.17 | 2.8×10⁰ | under 1 | under 1 | holes, under 1 to 2.4×10³ |
| Sr-on-Ag substitute | F-rich | 1.08 | Cs-on-Rb antisite, 3.4×10²¹ | 0.97 | 5.1×10³ | under 1 | under 1 | electrons, under 1 |
| Sr-on-Ag substitute | F-poor | 1.32 | Cs-on-Rb antisite, 3.4×10²¹ | 1.09 | 5.0×10¹ | under 1 | under 1 | electrons, under 1 |
| O-on-F substitute | F-rich | 0.87 | Cs-on-Rb antisite, 3.4×10²¹ | 0.87 | 3.1×10⁵ | under 1 | under 1 | holes, 1.3×10⁵ to 2.0×10⁶ |
| O-on-F substitute | F-poor | 1.11 | Cs-on-Rb antisite, 3.4×10²¹ | 0.99 | 2.8×10³ | under 1 | under 1 | holes, 8.6×10² to 1.2×10⁴ |
| Ba-on-Rb substitute | F-rich | 1.08 | Cs-on-Rb antisite, 3.4×10²¹ | 0.97 | 5.1×10³ | under 1 | under 1 | electrons, under 1 |
| Ba-on-Rb substitute | F-poor | 1.32 | Cs-on-Rb antisite, 3.4×10²¹ | 1.09 | 5.0×10¹ | under 1 | under 1 | electrons, under 1 |
| H interstitial | F-rich | 1.08 | Cs-on-Rb antisite, 3.4×10²¹ | 0.97 | 5.1×10³ | under 1 | under 1 | electrons, under 1 |
| H interstitial | F-poor | 1.32 | Cs-on-Rb antisite, 3.4×10²¹ | 1.09 | 5.0×10¹ | under 1 | under 1 | electrons, under 1 |

### Limits

Each dopant was tried on one site, from one start for each charge, or from two spin states for a second carrier on an anion or in a d shell, and all of hydrogen's charges started from its neutral structure, and −1 was also started in the void furthest from the anions, where it may have bonded to a cation. One that would rather sit elsewhere, or pair with a native defect, could compensate itself, and that wasn't tested. The error bars leave out the cell's size and the functional.

For the Sr-on-Ag substitute at −1 the last electron's orbital lies largely on two host Ag, 5.6 and 5.6 Å away, so the host may be trapping it rather than the defect; a level that involves such a charge is doubtful, as the charge correction puts the carrier at the defect.

